# Simulated properties of TaBi6SbF40, polymorph F3

The nominal charges in TaBi6SbF40 are Ta +5, Bi +5, Sb +5 and F -1. A structure search gave the polymorphs and their orderings their names. “The learned potential” is the interatomic potential of that search. Our DFT code, like VASP, is a plane-wave DFT code. These logs supplement a report on the compound, whose other calculations supply the inputs that aren't derived here.

F3-4, an ordering of polymorph F3, as relaxed in r²SCAN+rVV10 with no U, in fractional coordinates:
P1; a 7.640, b 9.825, c 10.303, α 66.6, β 77.4, γ 70.5
Ta 0.268 0.760 0.003
Bi 0.683 0.394 0.246
Bi 0.729 0.915 0.756
Bi 0.200 0.407 0.494
Bi 0.263 0.264 0.000
Bi 0.734 0.417 0.753
Bi 0.199 0.908 0.497
Sb 0.668 0.895 0.247
F 0.321 0.134 0.884
F 0.666 0.287 0.125
F 0.283 0.366 0.123
F 0.618 0.016 0.359
F 0.084 0.677 0.119
F 0.117 0.449 0.864
F 0.908 0.741 0.878
F 0.434 0.324 0.363
F 0.880 0.481 0.118
F 0.825 0.208 0.385
F 0.502 0.833 0.885
F 0.029 0.422 0.368
F 0.472 0.581 0.123
F 0.222 0.615 0.375
F 0.762 0.297 0.633
F 0.363 0.392 0.626
F 0.716 0.036 0.872
F 0.172 0.201 0.616
F 0.965 0.992 0.627
F 0.561 0.093 0.628
F 0.334 0.637 0.892
F 0.662 0.788 0.135
F 0.289 0.862 0.116
F 0.619 0.517 0.368
F 0.070 0.171 0.130
F 0.123 0.930 0.878
F 0.917 0.245 0.875
F 0.440 0.828 0.361
F 0.859 0.975 0.129
F 0.814 0.723 0.375
F 0.511 0.328 0.885
F 0.035 0.918 0.369
F 0.478 0.071 0.126
F 0.223 0.116 0.377
F 0.760 0.796 0.632
F 0.365 0.893 0.626
F 0.716 0.537 0.873
F 0.179 0.699 0.616
F 0.963 0.498 0.620
F 0.563 0.593 0.627
Ta has 6 F at 1.83–2.09 Å; Bi has 6 F at 1.96–2.21 Å; Sb has 6 F at 1.86–2.03 Å.
By those neighbours, no two Ta share an anion; the Bi polyhedra share corners with one another and form isolated groups; no two Sb share an anion. All the bonds between cations and anions together form chains.

F3-9, an ordering of polymorph F3, as relaxed in r²SCAN+rVV10 with no U, in fractional coordinates:
P1; a 7.638, b 9.816, c 10.287, α 66.8, β 77.6, γ 70.8
Ta 0.267 0.261 0.002
Bi 0.680 0.394 0.249
Bi 0.732 0.915 0.756
Bi 0.195 0.408 0.497
Bi 0.680 0.896 0.246
Bi 0.727 0.415 0.756
Bi 0.199 0.906 0.497
Sb 0.276 0.760 0.002
F 0.330 0.138 0.891
F 0.666 0.286 0.129
F 0.294 0.360 0.116
F 0.617 0.022 0.367
F 0.088 0.677 0.121
F 0.124 0.431 0.877
F 0.906 0.739 0.880
F 0.433 0.327 0.365
F 0.876 0.484 0.120
F 0.825 0.210 0.387
F 0.503 0.827 0.888
F 0.030 0.419 0.367
F 0.468 0.584 0.120
F 0.218 0.617 0.379
F 0.759 0.297 0.631
F 0.362 0.393 0.626
F 0.716 0.035 0.875
F 0.172 0.200 0.617
F 0.964 0.994 0.627
F 0.557 0.091 0.633
F 0.322 0.640 0.889
F 0.666 0.784 0.129
F 0.286 0.865 0.115
F 0.615 0.523 0.367
F 0.080 0.181 0.120
F 0.128 0.931 0.875
F 0.907 0.242 0.878
F 0.434 0.825 0.365
F 0.875 0.987 0.119
F 0.825 0.711 0.385
F 0.502 0.331 0.885
F 0.032 0.919 0.369
F 0.469 0.080 0.123
F 0.218 0.116 0.377
F 0.761 0.798 0.631
F 0.366 0.894 0.625
F 0.716 0.536 0.873
F 0.173 0.700 0.619
F 0.961 0.494 0.626
F 0.558 0.592 0.630
Ta has 6 F at 1.83–2.09 Å; Bi has 6 F at 1.96–2.20 Å; Sb has 6 F at 1.86–2.02 Å.
By those neighbours, no two Ta share an anion; the Bi polyhedra share corners with one another and form isolated groups; no two Sb share an anion. All the bonds between cations and anions together form chains.

F3-1, one ordering of polymorph F3, as relaxed in r²SCAN+rVV10 with no U, in fractional coordinates:
P1; a 7.647, b 9.822, c 10.302, α 66.7, β 77.5, γ 70.6
Ta 0.272 0.260 0.002
Bi 0.682 0.392 0.249
Bi 0.263 0.763 0.001
Bi 0.733 0.916 0.755
Bi 0.198 0.406 0.496
Bi 0.731 0.415 0.755
Bi 0.200 0.908 0.496
Sb 0.667 0.897 0.245
F 0.336 0.134 0.893
F 0.671 0.283 0.129
F 0.300 0.355 0.118
F 0.618 0.015 0.359
F 0.070 0.669 0.129
F 0.126 0.430 0.879
F 0.913 0.742 0.878
F 0.435 0.323 0.367
F 0.879 0.480 0.122
F 0.829 0.206 0.386
F 0.510 0.829 0.884
F 0.028 0.419 0.371
F 0.473 0.577 0.124
F 0.219 0.615 0.377
F 0.760 0.296 0.633
F 0.360 0.393 0.628
F 0.717 0.036 0.873
F 0.174 0.199 0.618
F 0.967 0.994 0.625
F 0.563 0.093 0.628
F 0.319 0.636 0.883
F 0.657 0.790 0.134
F 0.276 0.870 0.123
F 0.618 0.517 0.370
F 0.087 0.178 0.119
F 0.117 0.949 0.864
F 0.911 0.242 0.878
F 0.439 0.829 0.359
F 0.857 0.977 0.127
F 0.813 0.724 0.373
F 0.506 0.329 0.885
F 0.036 0.922 0.366
F 0.475 0.073 0.126
F 0.224 0.117 0.377
F 0.765 0.798 0.631
F 0.369 0.891 0.624
F 0.713 0.536 0.874
F 0.177 0.700 0.614
F 0.963 0.494 0.625
F 0.562 0.592 0.628
Ta has 6 F at 1.83–2.13 Å; Bi has 6 F at 1.96–2.17 Å; Sb has 6 F at 1.86–2.03 Å.
By those neighbours, no two Ta share an anion; the Bi polyhedra share corners with one another and form isolated groups; no two Sb share an anion. All the bonds between cations and anions together form chains.

A calculation below may use another cell or other axes, or relax the structure again.

## Charges and bonding of TaBi6SbF40 in polymorph F3

Values are weighted means over 2 orderings of this polymorph, ordering F3-4 (P1) (57%) and ordering F3-9 (P1) (33%), which together stand for 90% of its weight at 300 K. Each one's share includes the orderings that it stands for, which have no DFT of their own.

Bader's analysis divides space at the surfaces across which the electron density has no gradient, so that each nucleus has a basin. The basins were found in the density of all electrons, rebuilt from the projector-augmented waves, with the weights of Yu and Trinkle in critic2. The smooth valence density was then added up in them, since a grid can't resolve the cusps at the nuclei.

### Ordering F3-4 (P1)

The cell has 48 atoms, and these vectors in Å, which fix the axes x, y and z and all fractional coordinates: a₁ = (7.6396, -0.0387, -0.0443); a₂ = (3.3216, 9.2466, -0.0601); a₃ = (2.3149, 3.5688, 9.3843). The density is that of r²SCAN+rVV10 in VASP at 600 eV, on a 3×2×2 mesh of k-points, and is tabulated on a grid of 120×144×150 points.

```
       N       E                     dE             d eps       ncg     rms          rms(c)
DAV:   1    -0.641721560040E+03   -0.64172E+03   -0.71749E+00  6800   0.281E+01    0.387E+01
DAV:   2    -0.641553538823E+03    0.16802E+00   -0.10413E+00  7944   0.113E+01    0.274E+01
DAV:   3    -0.641583202243E+03   -0.29663E-01   -0.31304E-01  7976   0.699E+00    0.525E+00
DAV:   4    -0.641563817807E+03    0.19384E-01   -0.10664E-01  8048   0.450E+00    0.961E-01
DAV:   5    -0.641564983812E+03   -0.11660E-02   -0.18099E-02  7928   0.905E-01    0.407E-01
DAV:   6    -0.641565013143E+03   -0.29332E-04   -0.24709E-03  7200   0.638E-01    0.189E-01
DAV:   7    -0.641564974207E+03    0.38937E-04   -0.27841E-04  7120   0.255E-01    0.830E-02
DAV:   8    -0.641564961661E+03    0.12546E-04   -0.11361E-04  4904   0.100E-01
   1 F= -.64156496E+03 E0= -.64156496E+03  d E =-.667376E-36
```

This is critic2's table, with the atoms in order of atomic number. Volumes are in bohr³, each of 0.14818 Å³. The last column has the valence electrons in each basin, and the columns cp, ncp and mult, which label the sites, aren't used. Nor are Pop and Lap, the sums of the whole density and its Laplacian, which the cusps spoil.

```
* Integrated atomic properties
# Integrable properties 1 to 4
# Id   cp   ncp   Name  Z   mult     Volume            Pop             Lap          electrons
  1    1    1      F    9   --   9.72871441E+01  9.50901995E+00  2.70438640E+00  7.55968882E+00
  2    2    2      F    9   --   9.59412905E+01  9.63788122E+00  1.64489528E+01  7.57097699E+00
  3    3    3      F    9   --   9.63944268E+01  9.53580138E+00  6.58937501E+00  7.55886062E+00
  4    4    4      F    9   --   9.96390157E+01  9.67709473E+00  2.43438963E+00  7.65681909E+00
  5    5    5      F    9   --   9.80777847E+01  9.58547074E+00 -3.24724574E-01  7.58934885E+00
  6    6    6      F    9   --   1.00050695E+02  9.54830197E+00 -3.73616269E+00  7.57556502E+00
  7    7    7      F    9   --   1.00499225E+02  9.56656793E+00 -2.15048482E-01  7.57054716E+00
  8    8    8      F    9   --   9.01324210E+01  9.62887734E+00 -4.18467265E-01  7.66223749E+00
  9    9    9      F    9   --   1.00382596E+02  9.55447242E+00  4.27646957E-02  7.57859138E+00
  10   10   10     F    9   --   1.00290149E+02  9.66197326E+00  6.37040673E-01  7.58551767E+00
  11   11   11     F    9   --   8.88976085E+01  9.75064639E+00  7.49294567E-01  7.70697915E+00
  12   12   12     F    9   --   1.00792153E+02  9.56189814E+00 -7.31218333E-01  7.57905904E+00
  13   13   13     F    9   --   8.74810617E+01  9.65470497E+00  4.30115790E-02  7.70396287E+00
  14   14   14     F    9   --   9.80930741E+01  9.54246834E+00  7.86999314E-01  7.58145177E+00
  15   15   15     F    9   --   1.00268101E+02  9.57223862E+00  1.34737852E+02  7.57602678E+00
  16   16   16     F    9   --   9.83444001E+01  9.54861530E+00  2.65322965E+00  7.58120947E+00
  17   17   17     F    9   --   9.75219641E+01  9.68985416E+00 -1.52714814E+01  7.58436933E+00
  18   18   18     F    9   --   1.01100538E+02  9.54059199E+00  6.86099436E-01  7.57267715E+00
  19   19   19     F    9   --   9.08277091E+01  9.74181828E+00 -1.10916328E-01  7.67243971E+00
  20   20   20     F    9   --   1.00284070E+02  9.53215878E+00  4.18654814E-01  7.56782557E+00
  21   21   21     F    9   --   9.81452703E+01  9.62015337E+00 -6.12146555E-01  7.63723910E+00
  22   22   22     F    9   --   9.67674457E+01  9.61403816E+00  1.89271827E+01  7.66179212E+00
  23   23   23     F    9   --   9.74780153E+01  9.62092687E+00 -4.45655176E+00  7.63073286E+00
  24   24   24     F    9   --   9.89552760E+01  9.53719477E+00 -1.08125836E+00  7.56183988E+00
  25   25   25     F    9   --   9.97075901E+01  9.51738850E+00  4.73337809E-02  7.57728495E+00
  26   26   26     F    9   --   1.00471419E+02  9.56747566E+00 -8.94873966E-02  7.59178297E+00
  27   27   27     F    9   --   1.01696789E+02  9.59495505E+00 -1.03013970E+00  7.57437178E+00
  28   28   28     F    9   --   8.90829450E+01  9.73630434E+00  2.86861506E-01  7.69787595E+00
  29   29   29     F    9   --   1.02851797E+02  9.62424705E+00 -2.43884942E-01  7.65905819E+00
  30   30   30     F    9   --   1.01309581E+02  9.66151949E+00 -4.19608103E-01  7.66358091E+00
  31   31   31     F    9   --   9.00392411E+01  9.65735985E+00 -8.56887889E-01  7.67953700E+00
  32   32   32     F    9   --   1.00653188E+02  9.54099288E+00  7.94920163E-01  7.56205853E+00
  33   33   33     F    9   --   8.72281876E+01  9.72919324E+00 -4.10874705E-01  7.71248212E+00
  34   34   34     F    9   --   9.64272517E+01  9.54081320E+00 -8.55395313E-01  7.58037171E+00
  35   35   35     F    9   --   1.01168645E+02  9.58296013E+00 -1.93446639E+01  7.57720054E+00
  36   36   36     F    9   --   9.87147043E+01  9.55943348E+00 -2.71496579E-01  7.57853890E+00
  37   37   37     F    9   --   9.53015813E+01  9.66706579E+00  1.22703418E+02  7.58248949E+00
  38   38   38     F    9   --   1.01112754E+02  9.50964356E+00 -6.37246139E-01  7.56768646E+00
  39   39   39     F    9   --   9.04750479E+01  9.64842469E+00  5.65380988E+00  7.67005079E+00
  40   40   40     F    9   --   1.00035538E+02  9.53290365E+00 -1.38860010E+00  7.56511068E+00
  41   41   41     Sb   51  --   5.75454816E+01  5.56674269E+01 -2.14331625E+01  1.16590849E+01
  42   42   42     Ta   73  --   6.13303921E+01  6.58842132E+01  5.24056983E+00  9.80464717E+00
  43   43   43     Bi   83  --   8.15359856E+01  7.83394457E+01 -4.68295915E+00  1.40278623E+01
  44   44   44     Bi   83  --   8.07309942E+01  7.45609609E+01  1.28812265E+01  1.40229388E+01
  45   45   45     Bi   83  --   8.08982093E+01  7.83738728E+01 -1.82692456E-01  1.40304263E+01
  46   46   46     Bi   83  --   8.15395502E+01  8.01602226E+01 -9.55564313E+00  1.40292980E+01
  47   47   47     Bi   83  --   8.07135426E+01  1.62929844E+02 -2.46486657E+02  1.40251502E+01
  48   48   48     Bi   83  --   8.14138435E+01  7.52284127E+01 -6.19997817E-01  1.40353517E+01
------------------------------------------------------------------------------------------------
  Sum                            4.49563569E+03  1.05524785E+03 -1.94455563E-10  4.09999998E+02
```

critic2 took 7.8 s, reading the grids included, with 16 threads (AMD EPYC).

The basins hold 410.000 of the cell's 410 valence electrons, and fill 666.18 of its 666.18 Å³. An atom's charge is the valence count that the calculation gives it, less the electrons N in its basin. Its radius is that of a sphere of the basin's volume.

| Site | Atoms | Fractional position | Valence | N | Charge (e) | Volume (Å³) | Radius (Å) |
| --- | --- | --- | --- | --- | --- | --- | --- |
| Ta | 1 | 0.268 0.760 0.003 | 13 | 9.805 | +3.195 | 9.09 | 1.29 |
| Bi1 | 1 | 0.683 0.394 0.246 | 17 | 14.028 | +2.972 | 12.08 | 1.42 |
| Bi2 | 1 | 0.729 0.915 0.756 | 17 | 14.023 | +2.977 | 11.96 | 1.42 |
| Bi3 | 1 | 0.200 0.407 0.494 | 17 | 14.030 | +2.970 | 11.99 | 1.42 |
| Bi4 | 1 | 0.263 0.264 0.000 | 17 | 14.029 | +2.971 | 12.08 | 1.42 |
| Bi5 | 1 | 0.734 0.417 0.753 | 17 | 14.025 | +2.975 | 11.96 | 1.42 |
| Bi6 | 1 | 0.199 0.908 0.497 | 17 | 14.035 | +2.965 | 12.06 | 1.42 |
| Sb | 1 | 0.668 0.895 0.247 | 15 | 11.659 | +3.341 | 8.53 | 1.27 |
| F1 | 1 | 0.321 0.134 0.884 | 7 | 7.560 | -0.560 | 14.42 | 1.51 |
| F2 | 1 | 0.666 0.287 0.125 | 7 | 7.571 | -0.571 | 14.22 | 1.50 |
| F3 | 1 | 0.283 0.366 0.123 | 7 | 7.559 | -0.559 | 14.28 | 1.51 |
| F4 | 1 | 0.618 0.016 0.359 | 7 | 7.657 | -0.657 | 14.76 | 1.52 |
| F5 | 1 | 0.084 0.677 0.119 | 7 | 7.589 | -0.589 | 14.53 | 1.51 |
| F6 | 1 | 0.117 0.450 0.864 | 7 | 7.576 | -0.576 | 14.83 | 1.52 |
| F7 | 1 | 0.908 0.741 0.878 | 7 | 7.571 | -0.571 | 14.89 | 1.53 |
| F8 | 1 | 0.434 0.324 0.363 | 7 | 7.662 | -0.662 | 13.36 | 1.47 |
| F9 | 1 | 0.880 0.481 0.118 | 7 | 7.579 | -0.579 | 14.88 | 1.53 |
| F10 | 1 | 0.825 0.208 0.385 | 7 | 7.585 | -0.585 | 14.86 | 1.53 |
| F11 | 1 | 0.502 0.833 0.885 | 7 | 7.707 | -0.707 | 13.17 | 1.47 |
| F12 | 1 | 0.029 0.422 0.368 | 7 | 7.579 | -0.579 | 14.94 | 1.53 |
| F13 | 1 | 0.472 0.581 0.123 | 7 | 7.704 | -0.704 | 12.96 | 1.46 |
| F14 | 1 | 0.222 0.616 0.375 | 7 | 7.582 | -0.582 | 14.54 | 1.51 |
| F15 | 1 | 0.762 0.297 0.633 | 7 | 7.576 | -0.576 | 14.86 | 1.53 |
| F16 | 1 | 0.363 0.392 0.626 | 7 | 7.581 | -0.581 | 14.57 | 1.52 |
| F17 | 1 | 0.716 0.036 0.872 | 7 | 7.584 | -0.584 | 14.45 | 1.51 |
| F18 | 1 | 0.172 0.201 0.616 | 7 | 7.573 | -0.573 | 14.98 | 1.53 |
| F19 | 1 | 0.965 0.992 0.627 | 7 | 7.672 | -0.672 | 13.46 | 1.48 |
| F20 | 1 | 0.561 0.093 0.628 | 7 | 7.568 | -0.568 | 14.86 | 1.53 |
| F21 | 1 | 0.334 0.637 0.892 | 7 | 7.637 | -0.637 | 14.54 | 1.51 |
| F22 | 1 | 0.662 0.788 0.135 | 7 | 7.662 | -0.662 | 14.34 | 1.51 |
| F23 | 1 | 0.289 0.862 0.116 | 7 | 7.631 | -0.631 | 14.44 | 1.51 |
| F24 | 1 | 0.619 0.517 0.368 | 7 | 7.562 | -0.562 | 14.66 | 1.52 |
| F25 | 1 | 0.070 0.171 0.130 | 7 | 7.577 | -0.577 | 14.78 | 1.52 |
| F26 | 1 | 0.123 0.930 0.878 | 7 | 7.592 | -0.592 | 14.89 | 1.53 |
| F27 | 1 | 0.917 0.245 0.875 | 7 | 7.574 | -0.574 | 15.07 | 1.53 |
| F28 | 1 | 0.440 0.828 0.361 | 7 | 7.698 | -0.698 | 13.20 | 1.47 |
| F29 | 1 | 0.859 0.975 0.129 | 7 | 7.659 | -0.659 | 15.24 | 1.54 |
| F30 | 1 | 0.814 0.723 0.375 | 7 | 7.664 | -0.664 | 15.01 | 1.53 |
| F31 | 1 | 0.511 0.328 0.885 | 7 | 7.679 | -0.679 | 13.34 | 1.47 |
| F32 | 1 | 0.035 0.918 0.369 | 7 | 7.562 | -0.562 | 14.92 | 1.53 |
| F33 | 1 | 0.478 0.071 0.126 | 7 | 7.713 | -0.713 | 12.93 | 1.46 |
| F34 | 1 | 0.223 0.116 0.377 | 7 | 7.580 | -0.580 | 14.29 | 1.51 |
| F35 | 1 | 0.760 0.796 0.632 | 7 | 7.577 | -0.577 | 14.99 | 1.53 |
| F36 | 1 | 0.365 0.893 0.626 | 7 | 7.579 | -0.579 | 14.63 | 1.52 |
| F37 | 1 | 0.716 0.537 0.873 | 7 | 7.582 | -0.582 | 14.12 | 1.50 |
| F38 | 1 | 0.179 0.699 0.616 | 7 | 7.568 | -0.568 | 14.98 | 1.53 |
| F39 | 1 | 0.963 0.498 0.620 | 7 | 7.670 | -0.670 | 13.41 | 1.47 |
| F40 | 1 | 0.563 0.593 0.627 | 7 | 7.565 | -0.565 | 14.82 | 1.52 |

For an error bar the charges were found again in r²SCAN with lighter settings: 500 eV, a 2×2×2 mesh, a grid of 90×120×128 points and no rVV10.

```
* Integrated atomic properties
# Integrable properties 1 to 4
# Id   cp   ncp   Name  Z   mult     Volume            Pop             Lap          electrons
  1    1    1      F    9   --   9.74346392E+01  9.83838313E+00  1.41305219E+00  7.56004491E+00
  2    2    2      F    9   --   9.60957230E+01  9.59513885E+00 -1.53647285E+00  7.57144088E+00
  3    3    3      F    9   --   9.65048410E+01  9.49310270E+00 -3.42247082E+00  7.55913266E+00
  4    4    4      F    9   --   9.99771114E+01  9.65415163E+00  5.65020111E+00  7.65835578E+00
  5    5    5      F    9   --   9.78943179E+01  9.51743317E+00 -2.81309324E-01  7.58689133E+00
  6    6    6      F    9   --   9.99455991E+01  9.47081386E+00 -3.18783717E+00  7.57485613E+00
  7    7    7      F    9   --   1.00521085E+02  9.52908938E+00 -4.92102549E-01  7.56991238E+00
  8    8    8      F    9   --   8.99496831E+01  9.65260090E+00 -7.00229219E-01  7.66117096E+00
  9    9    9      F    9   --   1.00171346E+02  9.70917884E+00 -1.12363237E+00  7.57696360E+00
  10   10   10     F    9   --   1.00160942E+02  9.58632695E+00 -6.09006709E-01  7.58479308E+00
  11   11   11     F    9   --   8.85113475E+01  9.73684406E+00 -1.03584012E+00  7.70536167E+00
  12   12   12     F    9   --   1.00649303E+02  9.49906273E+00  5.36247635E+00  7.57752916E+00
  13   13   13     F    9   --   8.74857190E+01  9.61646051E+00 -3.93656620E-01  7.70433442E+00
  14   14   14     F    9   --   9.81319142E+01  9.94690915E+00  7.01525371E+00  7.58149104E+00
  15   15   15     F    9   --   1.00507545E+02  9.49339263E+00 -9.41380007E-01  7.57682379E+00
  16   16   16     F    9   --   9.81910814E+01  9.65988271E+00  7.01807272E+00  7.57979995E+00
  17   17   17     F    9   --   9.76786695E+01  9.47396122E+00 -3.45660620E+00  7.58469184E+00
  18   18   18     F    9   --   1.01203762E+02  9.53227905E+00  5.39346821E+00  7.57312203E+00
  19   19   19     F    9   --   9.04248699E+01  9.81696328E+00 -9.87802120E-01  7.67070417E+00
  20   20   20     F    9   --   1.00072667E+02  9.46807763E+00  7.29541773E-02  7.56659317E+00
  21   21   21     F    9   --   9.83478865E+01  9.64746609E+00  1.27798293E+00  7.63728103E+00
  22   22   22     F    9   --   9.69460546E+01  9.54915716E+00  2.42986376E+00  7.66238484E+00
  23   23   23     F    9   --   9.76851952E+01  9.64055431E+00  2.41284991E+00  7.63077125E+00
  24   24   24     F    9   --   9.92054938E+01  9.64792156E+00 -1.42758225E-01  7.56272268E+00
  25   25   25     F    9   --   9.95117122E+01  9.46735671E+00  2.82399864E-01  7.57567675E+00
  26   26   26     F    9   --   1.00444588E+02  9.59860133E+00  2.47056458E-01  7.59028650E+00
  27   27   27     F    9   --   1.01601165E+02  9.50530281E+00 -9.36924298E-01  7.57337000E+00
  28   28   28     F    9   --   8.88400196E+01  9.61655964E+00 -2.90709935E-01  7.69648558E+00
  29   29   29     F    9   --   1.02557454E+02  9.57822534E+00 -7.66089603E-01  7.65715442E+00
  30   30   30     F    9   --   1.01351868E+02  9.78447291E+00  6.60727397E-02  7.66310073E+00
  31   31   31     F    9   --   8.96284281E+01  9.64952865E+00 -1.32472483E+00  7.67758759E+00
  32   32   32     F    9   --   1.00568756E+02  9.62504747E+00 -8.37428706E-01  7.56082195E+00
  33   33   33     F    9   --   8.72320657E+01  9.70420604E+00 -1.12696716E-01  7.71281147E+00
  34   34   34     F    9   --   9.65340637E+01  9.83535281E+00 -5.85911382E+00  7.58059528E+00
  35   35   35     F    9   --   1.01281930E+02  9.50465043E+00 -2.92451659E+00  7.57779311E+00
  36   36   36     F    9   --   9.84942473E+01  9.80429196E+00  4.86494792E-01  7.57674436E+00
  37   37   37     F    9   --   9.54697276E+01  9.47949042E+00  1.07913573E+00  7.58301021E+00
  38   38   38     F    9   --   1.01209560E+02  9.87371124E+00 -5.12742831E+00  7.56816560E+00
  39   39   39     F    9   --   9.01254707E+01  9.59051458E+00 -5.68963803E-01  7.66840643E+00
  40   40   40     F    9   --   9.98861218E+01  9.50760006E+00 -4.67144236E-01  7.56385760E+00
  41   41   41     Sb   51  --   5.77321980E+01  4.58734944E+01 -5.11045807E+00  1.16613739E+01
  42   42   42     Ta   73  --   6.15348671E+01  6.45551923E+01 -1.76428430E+00  9.80935824E+00
  43   43   43     Bi   83  --   8.16345776E+01  7.28331778E+01  3.15303210E+00  1.40295162E+01
  44   44   44     Bi   83  --   8.09070575E+01  7.28800744E+01  3.07441454E+00  1.40254417E+01
  45   45   45     Bi   83  --   8.11400782E+01  9.13009926E+01 -6.25972450E+00  1.40336598E+01
  46   46   46     Bi   83  --   8.16623724E+01  7.33788221E+01  1.23145558E+00  1.40311091E+01
  47   47   47     Bi   83  --   8.09267736E+01  7.57406368E+01  3.49833149E+00  1.40278921E+01
  48   48   48     Bi   83  --   8.16637947E+01  7.48906457E+01 -5.03256337E-01  1.40386109E+01
------------------------------------------------------------------------------------------------
  Sum                            4.49563569E+03  9.56353100E+02 -1.59539049E-11  4.10000002E+02
```

critic2 took 5.4 s, reading the grids included, with 16 threads (Intel(R) Xeon(R) Processor).

Then they were found with those settings in the hybrid HSE06.

```
       N       E                     dE             d eps       ncg     rms          rms(c)
DAV:   1    -0.276567161186E+03   -0.27657E+03   -0.47333E+00  6020   0.121E+01    0.564E+01
DAV:   2    -0.276672333008E+03   -0.10517E+00   -0.86164E-01  6908   0.688E+00    0.785E+01
DAV:   3    -0.276677068768E+03   -0.47358E-02   -0.11954E-01  5752   0.198E+00    0.778E+01
DAV:   4    -0.276677115089E+03   -0.46321E-04   -0.29702E-02  5184   0.127E+00    0.687E+01
DAV:   5    -0.276676881425E+03    0.23366E-03   -0.85277E-03  4132   0.683E-01    0.575E+01
DAV:   6    -0.276676757913E+03    0.12351E-03   -0.22138E-03  2176   0.556E-01    0.450E+01
DAV:   7    -0.276676771838E+03   -0.13925E-04   -0.12986E-03  2008   0.497E-01    0.351E+01
DAV:   8    -0.276676862024E+03   -0.90187E-04   -0.10356E-03  1952   0.509E-01    0.273E+01
DAV:   9    -0.276676982171E+03   -0.12015E-03   -0.99938E-04  1932   0.489E-01    0.212E+01
DAV:  10    -0.276677097946E+03   -0.11577E-03   -0.81496E-04  1844   0.501E-01    0.164E+01
DAV:  11    -0.276677203460E+03   -0.10551E-03   -0.74436E-04  1760   0.467E-01    0.126E+01
DAV:  12    -0.276677296814E+03   -0.93354E-04   -0.68960E-04  1744   0.480E-01    0.974E+00
DAV:  13    -0.276677380904E+03   -0.84090E-04   -0.65741E-04  1744   0.436E-01    0.761E+00
DAV:  14    -0.276677454958E+03   -0.74054E-04   -0.60243E-04  1740   0.446E-01
   1 F= -.27667745E+03 E0= -.27667745E+03  d E =-.567262-126
```

```
* Integrated atomic properties
# Integrable properties 1 to 4
# Id   cp   ncp   Name  Z   mult     Volume            Pop             Lap          electrons
  1    1    1      F    9   --   9.75633805E+01  9.84455360E+00  1.25949353E+00  7.56633249E+00
  2    2    2      F    9   --   9.62518417E+01  9.60134032E+00 -1.42963174E+00  7.57767206E+00
  3    3    3      F    9   --   9.65969385E+01  9.49947443E+00 -2.89821969E+00  7.56548747E+00
  4    4    4      F    9   --   1.00091921E+02  9.65815580E+00  5.46195078E+00  7.66205819E+00
  5    5    5      F    9   --   9.82145332E+01  9.53201069E+00 -3.08333354E-01  7.60140404E+00
  6    6    6      F    9   --   1.00116931E+02  9.47911391E+00 -3.09089457E+00  7.58308691E+00
  7    7    7      F    9   --   1.00605175E+02  9.53663550E+00 -5.18086227E-01  7.57729620E+00
  8    8    8      F    9   --   9.01340270E+01  9.66370100E+00 -7.49368168E-01  7.67217730E+00
  9    9    9      F    9   --   1.00342999E+02  9.71740997E+00 -1.12708092E+00  7.58518375E+00
  10   10   10     F    9   --   1.00345333E+02  9.59514882E+00 -6.84177966E-01  7.59350778E+00
  11   11   11     F    9   --   8.85678056E+01  9.74606575E+00 -1.04214748E+00  7.71454210E+00
  12   12   12     F    9   --   1.00815319E+02  9.50709765E+00  4.82124471E+00  7.58545206E+00
  13   13   13     F    9   --   8.75644502E+01  9.62653417E+00 -3.94465495E-01  7.71434402E+00
  14   14   14     F    9   --   9.82731575E+01  9.95438883E+00  7.42161853E+00  7.58899533E+00
  15   15   15     F    9   --   1.00701031E+02  9.50140113E+00 -6.74429311E-01  7.58474536E+00
  16   16   16     F    9   --   9.83727658E+01  9.66780811E+00  7.07221161E+00  7.58771084E+00
  17   17   17     F    9   --   9.78501545E+01  9.48172970E+00 -3.32923612E+00  7.59231575E+00
  18   18   18     F    9   --   1.01376321E+02  9.54013923E+00  5.64296815E+00  7.58089830E+00
  19   19   19     F    9   --   9.05792796E+01  9.82668802E+00 -9.85846511E-01  7.68036553E+00
  20   20   20     F    9   --   1.00227632E+02  9.47601292E+00  3.82827885E-02  7.57437584E+00
  21   21   21     F    9   --   9.86413236E+01  9.66097682E+00  1.26249305E+00  7.65087554E+00
  22   22   22     F    9   --   9.70338660E+01  9.55352674E+00  2.03464866E+00  7.66642793E+00
  23   23   23     F    9   --   9.79249389E+01  9.65421398E+00  2.34775587E+00  7.64439752E+00
  24   24   24     F    9   --   9.93628518E+01  9.65364793E+00 -1.92047453E-01  7.56847543E+00
  25   25   25     F    9   --   9.97290432E+01  9.47607846E+00  2.95312502E-01  7.58429600E+00
  26   26   26     F    9   --   1.00738384E+02  9.61323970E+00  2.68378513E-01  7.60489534E+00
  27   27   27     F    9   --   1.01775284E+02  9.51351391E+00 -9.59301660E-01  7.58148510E+00
  28   28   28     F    9   --   8.89691336E+01  9.62421362E+00 -3.08935665E-01  7.70387791E+00
  29   29   29     F    9   --   1.02587632E+02  9.58331107E+00 -7.91356132E-01  7.66179801E+00
  30   30   30     F    9   --   1.01425295E+02  9.78908128E+00  9.22849364E-02  7.66737948E+00
  31   31   31     F    9   --   8.97445582E+01  9.65839230E+00 -1.31508184E+00  7.68644013E+00
  32   32   32     F    9   --   1.00703617E+02  9.63268697E+00 -1.04846908E+00  7.56827505E+00
  33   33   33     F    9   --   8.73150393E+01  9.71053056E+00 -9.87798642E-02  7.71900109E+00
  34   34   34     F    9   --   9.67369232E+01  9.84330446E+00 -5.97771063E+00  7.58848092E+00
  35   35   35     F    9   --   1.01474411E+02  9.51231043E+00 -2.87628934E+00  7.58530368E+00
  36   36   36     F    9   --   9.86239788E+01  9.81208097E+00  4.87316421E-01  7.58445346E+00
  37   37   37     F    9   --   9.56464835E+01  9.48778270E+00  1.01825059E+00  7.59121276E+00
  38   38   38     F    9   --   1.01378902E+02  9.88166437E+00 -5.55456043E+00  7.57602212E+00
  39   39   39     F    9   --   9.03006670E+01  9.60035903E+00 -6.28351784E-01  7.67814089E+00
  40   40   40     F    9   --   1.00043598E+02  9.51569165E+00 -5.53336800E-01  7.57181451E+00
  41   41   41     Sb   51  --   5.73236722E+01  4.58548779E+01 -4.60977990E+00  1.16430662E+01
  42   42   42     Ta   73  --   6.09267932E+01  6.44926136E+01 -1.69808164E+00  9.74732423E+00
  43   43   43     Bi   83  --   8.07410187E+01  7.27909482E+01  3.28204626E+00  1.39878339E+01
  44   44   44     Bi   83  --   8.00362851E+01  7.28387384E+01  2.92439390E+00  1.39845693E+01
  45   45   45     Bi   83  --   8.02568390E+01  9.12591436E+01 -5.91294964E+00  1.39923732E+01
  46   46   46     Bi   83  --   8.07836829E+01  7.33371129E+01  1.23259146E+00  1.39898805E+01
  47   47   47     Bi   83  --   8.00546103E+01  7.56992559E+01  3.26819149E+00  1.39870318E+01
  48   48   48     Bi   83  --   8.07658644E+01  7.48485799E+01 -4.74484312E-01  1.39969188E+01
------------------------------------------------------------------------------------------------
  Sum                            4.49563569E+03  9.56353287E+02  9.37472322E-13  4.10000002E+02
```

The error bar is the root of the sum of the squares of the two changes in each element's mean. It covers the settings and the choice between these two functionals, and not the choice of how to divide space.

| Element | First run (e) | Lighter settings (e) | HSE06 (e) | ± |
| --- | --- | --- | --- | --- |
| Ta | +3.195 | +3.191 | +3.253 | 0.062 |
| Bi | +2.971 | +2.969 | +3.010 | 0.041 |
| Sb | +3.341 | +3.339 | +3.357 | 0.018 |
| F | -0.609 | -0.609 | -0.617 | 0.008 |

Hirshfeld's rule divides space otherwise. It shares the density at each point among the atoms in proportion to their free, neutral densities, and usually gives smaller charges. Here it was applied to the smooth valence density of the first run.

```
* Integrated atomic properties
# Integrable properties 1 to 4
# Id   cp   ncp   Name  Z   mult     Volume            Pop             Lap          electrons
  1    1    1      F    9   --   7.48368332E+01  9.11379388E+00 -1.59294365E+00  7.15984784E+00
  2    2    2      F    9   --   7.39036785E+01  9.24283752E+00 -1.59614231E+00  7.17137299E+00
  3    3    3      F    9   --   7.44033571E+01  9.14444635E+00 -1.57218647E+00  7.16286786E+00
  4    4    4      F    9   --   7.61421250E+01  9.20932459E+00 -1.73955254E+00  7.18408876E+00
  5    5    5      F    9   --   7.43069031E+01  9.14884936E+00 -1.70023116E+00  7.14521267E+00
  6    6    6      F    9   --   7.73617766E+01  9.15373629E+00 -1.55006877E+00  7.17643892E+00
  7    7    7      F    9   --   7.71374940E+01  9.17320491E+00 -1.57053203E+00  7.17268588E+00
  8    8    8      F    9   --   6.52094633E+01  9.12522204E+00 -2.12103147E+00  7.15435313E+00
  9    9    9      F    9   --   7.67515547E+01  9.15468977E+00 -1.57417529E+00  7.17430315E+00
  10   10   10     F    9   --   7.65227242E+01  9.26527371E+00 -1.58699194E+00  7.18431032E+00
  11   11   11     F    9   --   6.17919137E+01  9.20974135E+00 -2.29339366E+00  7.16116175E+00
  12   12   12     F    9   --   7.70921637E+01  9.16749080E+00 -1.57117533E+00  7.18020337E+00
  13   13   13     F    9   --   6.16939076E+01  9.12508565E+00 -2.24944846E+00  7.16968830E+00
  14   14   14     F    9   --   7.50257884E+01  9.14390444E+00 -1.60294816E+00  7.17847642E+00
  15   15   15     F    9   --   7.73368990E+01  9.18089759E+00 -1.57244532E+00  7.18025292E+00
  16   16   16     F    9   --   7.55337784E+01  9.15427002E+00 -1.57259563E+00  7.18241910E+00
  17   17   17     F    9   --   7.46593509E+01  9.29273536E+00 -1.60434799E+00  7.18282657E+00
  18   18   18     F    9   --   7.84812395E+01  9.15166978E+00 -1.54606051E+00  7.17931430E+00
  19   19   19     F    9   --   6.51785417E+01  9.22728517E+00 -2.16797923E+00  7.15351754E+00
  20   20   20     F    9   --   7.74795648E+01  9.14548954E+00 -1.54478659E+00  7.17659355E+00
  21   21   21     F    9   --   7.36005804E+01  9.18396799E+00 -1.71798743E+00  7.19469740E+00
  22   22   22     F    9   --   7.27349115E+01  9.13950904E+00 -1.78457419E+00  7.18233849E+00
  23   23   23     F    9   --   7.34405854E+01  9.18900513E+00 -1.69647599E+00  7.19230635E+00
  24   24   24     F    9   --   7.68340462E+01  9.14692901E+00 -1.55489274E+00  7.16698583E+00
  25   25   25     F    9   --   7.63654746E+01  9.11766724E+00 -1.57686208E+00  7.17305625E+00
  26   26   26     F    9   --   7.62931001E+01  9.13334434E+00 -1.69187180E+00  7.15023275E+00
  27   27   27     F    9   --   7.84362829E+01  9.20258129E+00 -1.57998329E+00  7.17759698E+00
  28   28   28     F    9   --   6.39580651E+01  9.18402889E+00 -2.26450728E+00  7.14102092E+00
  29   29   29     F    9   --   7.74434489E+01  9.14810377E+00 -1.75259863E+00  7.17796879E+00
  30   30   30     F    9   --   7.65294486E+01  9.19108415E+00 -1.74755229E+00  7.18820891E+00
  31   31   31     F    9   --   6.35765366E+01  9.14494584E+00 -2.19256696E+00  7.16260548E+00
  32   32   32     F    9   --   7.79351711E+01  9.15409933E+00 -1.52986265E+00  7.17059015E+00
  33   33   33     F    9   --   6.21215810E+01  9.18070804E+00 -2.28464477E+00  7.15942166E+00
  34   34   34     F    9   --   7.44408479E+01  9.14696724E+00 -1.58368018E+00  7.18212636E+00
  35   35   35     F    9   --   7.76972005E+01  9.18993563E+00 -1.56409565E+00  7.17972200E+00
  36   36   36     F    9   --   7.52369906E+01  9.16163103E+00 -1.59276325E+00  7.17625344E+00
  37   37   37     F    9   --   7.28558160E+01  9.26716127E+00 -1.63564870E+00  7.17817334E+00
  38   38   38     F    9   --   7.83951190E+01  9.12280666E+00 -1.53353614E+00  7.17635624E+00
  39   39   39     F    9   --   6.51373384E+01  9.13391794E+00 -2.16427208E+00  7.15111151E+00
  40   40   40     F    9   --   7.73154490E+01  9.14682971E+00 -1.55419294E+00  7.17446335E+00
  41   41   41     Sb   51  --   1.76692561E+02  5.81585855E+01  9.39461232E+00  1.41755657E+01
  42   42   42     Ta   73  --   1.94044509E+02  6.82437623E+01  9.48250689E+00  1.21971169E+01
  43   43   43     Bi   83  --   1.97503387E+02  8.04100215E+01  8.39228381E+00  1.61205822E+01
  44   44   44     Bi   83  --   1.98108424E+02  7.66389787E+01  8.43054805E+00  1.61233594E+01
  45   45   45     Bi   83  --   1.96546070E+02  8.04532177E+01  8.38924352E+00  1.61320641E+01
  46   46   46     Bi   83  --   1.96630362E+02  8.22240151E+01  8.38119156E+00  1.61152576E+01
  47   47   47     Bi   83  --   1.97548566E+02  1.65009020E+02  8.49927616E+00  1.61266919E+01
  48   48   48     Bi   83  --   1.97364762E+02  7.72950761E+01  8.36194320E+00  1.61241888E+01
------------------------------------------------------------------------------------------------
  Sum                            4.49563569E+03  1.05524785E+03 -4.36152447E-09  4.09999998E+02
```

critic2 took 9.8 s, reading the grids included, with 16 threads (AMD EPYC).

| Element | Valence | Mean N | Hirshfeld charge (e) | Bader charge (e) |
| --- | --- | --- | --- | --- |
| Ta | 13 | 12.197 | +0.803 | +3.195 |
| Bi | 17 | 16.124 | +0.876 | +2.971 |
| Sb | 15 | 14.176 | +0.824 | +3.341 |
| F | 7 | 7.172 | -0.172 | -0.609 |

The nominal charges are oxidation states that were assumed with the composition, and not calculated, so they need not be this structure's. Against them the mean Bader charges are Ta +3.20 for +5 (64%), Bi +2.97 for +5 (59%), Sb +3.34 for +5 (67%) and F -0.61 for -1 (61%).

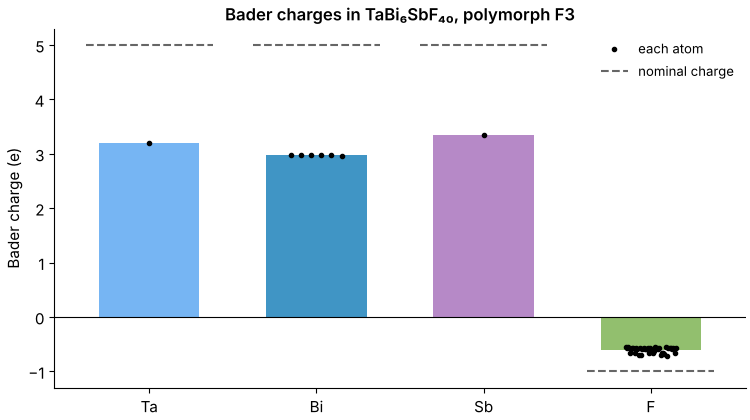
Ordering F3-4 (P1). The Bader charge of each atom (dots) and each element's mean (bars), with the assumed nominal charges (dashed).

Neighbours are pairs with no third atom in the sphere that they span, and within 1.2 times either atom's nearest distance, with each distance scaled by the two covalent radii. A contact with under a fifth of the density of the densest one between the same elements is left out, as is one whose line dips twice. Along each pair's straight line the density of all electrons was interpolated, and its least value found. That lies close to the bond critical point of an unbent bond. It is low where closed shells touch, and higher where electrons are shared. Its place divides the distance into two radii.

| Pair | Distance (Å) | In the cell | Least density (e/Å³) | First radius (Å) | Second radius (Å) |
| --- | --- | --- | --- | --- | --- |
| Ta–F5 | 1.830 | 1 | 1.209 | 0.97 | 0.86 |
| Ta–F26 | 1.833 | 1 | 1.200 | 0.97 | 0.86 |
| Ta–F23 | 1.866 | 1 | 1.100 | 0.99 | 0.88 |
| Ta–F21 | 1.871 | 1 | 1.087 | 0.99 | 0.88 |
| Ta–F13 | 2.082 | 1 | 0.581 | 1.10 | 0.98 |
| Ta–F11 | 2.095 | 1 | 0.559 | 1.11 | 0.98 |
| Sb–F30 | 1.859 | 1 | 1.019 | 0.95 | 0.91 |
| Sb–F29 | 1.860 | 1 | 1.019 | 0.95 | 0.91 |
| Sb–F4 | 1.863 | 1 | 1.019 | 0.97 | 0.89 |
| Sb–F22 | 1.865 | 1 | 1.009 | 0.97 | 0.90 |
| Sb–F33 | 2.015 | 1 | 0.653 | 1.05 | 0.97 |
| Sb–F28 | 2.029 | 1 | 0.640 | 1.03 | 0.99 |
| Bi4–F3 | 1.960 | 1 | 0.938 | 1.06 | 0.90 |
| Bi4–F1 | 1.961 | 1 | 0.936 | 1.06 | 0.90 |
| Bi1–F24 | 1.962 | 1 | 0.936 | 1.06 | 0.90 |
| Bi4–F6 | 1.962 | 1 | 0.926 | 1.06 | 0.90 |
| Bi5–F40 | 1.962 | 1 | 0.934 | 1.06 | 0.90 |
| Bi6–F32 | 1.962 | 1 | 0.936 | 1.06 | 0.90 |
| Bi2–F20 | 1.963 | 1 | 0.932 | 1.06 | 0.90 |
| Bi1–F2 | 1.964 | 1 | 0.930 | 1.06 | 0.90 |
| Bi1–F10 | 1.965 | 1 | 0.918 | 1.06 | 0.90 |
| Bi4–F25 | 1.965 | 1 | 0.920 | 1.06 | 0.90 |
| Bi1–F9 | 1.966 | 1 | 0.918 | 1.06 | 0.90 |
| Bi2–F7 | 1.967 | 1 | 0.927 | 1.06 | 0.90 |
| Bi6–F36 | 1.968 | 1 | 0.923 | 1.06 | 0.91 |
| Bi6–F38 | 1.968 | 1 | 0.925 | 1.06 | 0.91 |
| Bi2–F35 | 1.969 | 1 | 0.921 | 1.06 | 0.91 |
| Bi3–F16 | 1.969 | 1 | 0.919 | 1.06 | 0.91 |
| Bi3–F18 | 1.969 | 1 | 0.921 | 1.06 | 0.91 |
| Bi3–F12 | 1.969 | 1 | 0.919 | 1.06 | 0.91 |
| Bi5–F15 | 1.969 | 1 | 0.921 | 1.06 | 0.91 |
| Bi2–F17 | 1.971 | 1 | 0.915 | 1.06 | 0.91 |
| Bi5–F27 | 1.971 | 1 | 0.917 | 1.06 | 0.91 |
| Bi3–F14 | 1.972 | 1 | 0.915 | 1.06 | 0.91 |
| Bi5–F37 | 1.972 | 1 | 0.914 | 1.06 | 0.91 |
| Bi6–F34 | 1.973 | 1 | 0.912 | 1.07 | 0.91 |
| Bi2–F11 | 2.119 | 1 | 0.603 | 1.12 | 1.00 |
| Bi6–F19 | 2.129 | 1 | 0.598 | 1.13 | 1.00 |
| Bi5–F31 | 2.130 | 1 | 0.582 | 1.15 | 0.98 |
| Bi3–F8 | 2.132 | 1 | 0.596 | 1.13 | 1.00 |
| Bi3–F39 | 2.139 | 1 | 0.584 | 1.13 | 1.01 |
| Bi5–F39 | 2.144 | 1 | 0.575 | 1.14 | 1.01 |
| Bi4–F31 | 2.151 | 1 | 0.557 | 1.16 | 0.99 |
| Bi1–F13 | 2.155 | 1 | 0.556 | 1.14 | 1.01 |
| Bi2–F19 | 2.161 | 1 | 0.550 | 1.15 | 1.02 |
| Bi1–F8 | 2.177 | 1 | 0.535 | 1.15 | 1.02 |
| Bi6–F28 | 2.180 | 1 | 0.525 | 1.16 | 1.02 |
| Bi4–F33 | 2.206 | 1 | 0.480 | 1.19 | 1.01 |

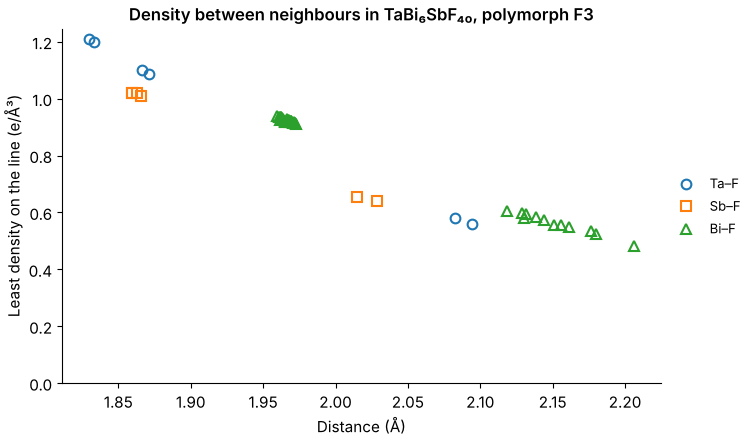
Ordering F3-4 (P1). The least electron density on the straight line between each pair of neighbours, against their distance.

This is the density in e/Å³ along the densest contact of each pair of elements, against the share of the way from the first atom to the second.

| Share | Ta–F, 1.83 Å | Sb–F, 1.86 Å | Bi–F, 1.96 Å |
| --- | --- | --- | --- |
| 0.15 | 128 | 42.6 | 80.5 |
| 0.20 | 39.6 | 27.3 | 28.3 |
| 0.25 | 15.5 | 16.2 | 15.5 |
| 0.30 | 8.02 | 8.12 | 8.14 |
| 0.35 | 4.54 | 3.91 | 4.16 |
| 0.40 | 2.66 | 2.03 | 2.22 |
| 0.45 | 1.69 | 1.27 | 1.35 |
| 0.50 | 1.27 | 1.03 | 1 |
| 0.55 | 1.23 | 1.07 | 0.945 |
| 0.60 | 1.49 | 1.35 | 1.11 |
| 0.65 | 2.05 | 1.88 | 1.52 |
| 0.70 | 3.04 | 2.77 | 2.27 |
| 0.75 | 4.65 | 4.21 | 3.57 |
| 0.80 | 7.08 | 6.41 | 5.64 |
| 0.85 | 10.3 | 9.34 | 8.53 |

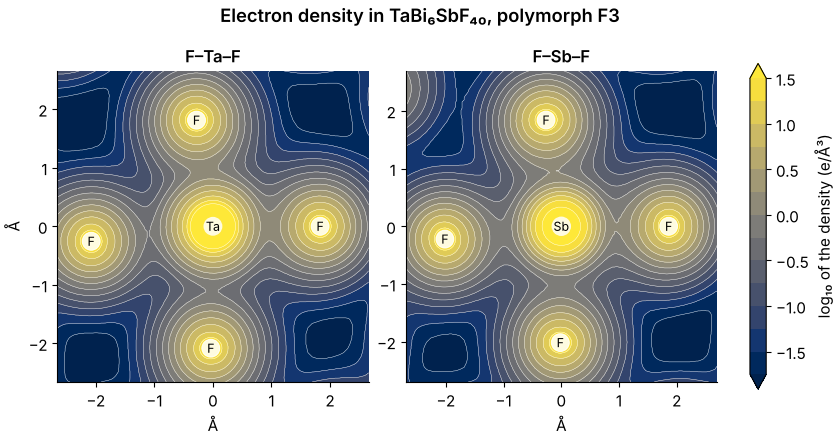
Ordering F3-4 (P1). The density of all electrons in planes through F–Ta–F and F–Sb–F, with contours a quarter of a decade apart. Atoms within 0.35 Å of a plane are labelled.

The electron localisation function, ELF, is near 1 where electrons pair, 0.5 in a uniform gas, and near 0 between closed shells. It was found from the smooth valence orbitals on a grid of 48×60×64 points, so it is only qualitative near a nucleus, and means nothing inside the cores. These are its values along the same lines.

| Share | Ta–F | Sb–F | Bi–F |
| --- | --- | --- | --- |
| 0.25 | 0.85 | 0.03 | 0.23 |
| 0.30 | 0.82 | 0.09 | 0.17 |
| 0.35 | 0.74 | 0.17 | 0.22 |
| 0.40 | 0.55 | 0.24 | 0.29 |
| 0.45 | 0.34 | 0.29 | 0.32 |
| 0.50 | 0.23 | 0.34 | 0.31 |
| 0.55 | 0.31 | 0.45 | 0.34 |
| 0.60 | 0.52 | 0.62 | 0.48 |
| 0.65 | 0.72 | 0.74 | 0.65 |
| 0.70 | 0.79 | 0.77 | 0.74 |
| 0.75 | 0.78 | 0.75 | 0.74 |

| Pair | Mean ELF where the density is least |
| --- | --- |
| Ta–F | 0.21 |
| Sb–F | 0.33 |
| Bi–F | 0.27 |

Its maxima above 0.6 that lie over 0.45 Å from every nucleus mark bonding pairs, lone pairs, or the closed outer shell of an anion or a cation. One this close to a heavy atom can lie inside its core. In a void with almost no density the function is unreliable. Those over 0.5 Å beyond the nearest atom's covalent radius aren't listed. This is the highest beside each site.

| Nearest site | ELF | Fractional position | Distance (Å) | Next nearest | Its distance (Å) |
| --- | --- | --- | --- | --- | --- |
| Ta | 0.87 | 0.312 0.783 0.969 | 0.47 | F11 | 1.64 |
| F38 | 0.87 | 0.229 0.683 0.656 | 0.56 | Bi6 | 2.14 |
| F35 | 0.87 | 0.708 0.833 0.594 | 0.55 | Bi2 | 2.17 |
| F40 | 0.86 | 0.542 0.633 0.656 | 0.55 | Bi5 | 2.13 |
| F1 | 0.86 | 0.271 0.167 0.844 | 0.55 | Bi4 | 2.16 |
| F15 | 0.86 | 0.708 0.333 0.594 | 0.56 | Bi5 | 2.18 |
| F20 | 0.86 | 0.542 0.133 0.656 | 0.55 | Bi2 | 2.13 |
| F3 | 0.86 | 0.250 0.333 0.172 | 0.54 | Bi4 | 2.11 |
| F24 | 0.86 | 0.688 0.500 0.391 | 0.57 | Bi1 | 2.15 |
| F12 | 0.86 | 0.021 0.483 0.328 | 0.57 | Bi3 | 2.16 |
| F17 | 0.86 | 0.771 0.000 0.906 | 0.54 | Bi2 | 2.15 |
| F36 | 0.86 | 0.375 0.950 0.609 | 0.54 | Bi6 | 2.18 |
| F37 | 0.86 | 0.771 0.500 0.906 | 0.53 | Bi5 | 2.14 |
| F34 | 0.86 | 0.167 0.133 0.344 | 0.55 | Bi6 | 2.12 |
| F9 | 0.86 | 0.896 0.517 0.141 | 0.54 | Bi1 | 2.19 |
| F27 | 0.86 | 0.917 0.200 0.859 | 0.52 | Bi5 | 2.13 |
| F28 | 0.86 | 0.458 0.767 0.375 | 0.53 | Sb | 2.24 |
| F14 | 0.86 | 0.188 0.633 0.328 | 0.54 | Bi3 | 2.19 |
| F16 | 0.86 | 0.375 0.450 0.609 | 0.56 | Bi3 | 2.20 |
| F25 | 0.86 | 0.083 0.117 0.125 | 0.53 | Bi4 | 2.17 |
| F32 | 0.86 | 0.062 0.950 0.312 | 0.57 | Bi6 | 2.19 |
| F8 | 0.86 | 0.417 0.300 0.328 | 0.56 | F3 | 2.31 |
| F2 | 0.86 | 0.729 0.233 0.141 | 0.58 | Bi1 | 2.14 |
| F7 | 0.86 | 0.938 0.767 0.906 | 0.56 | Bi2 | 2.19 |
| F18 | 0.86 | 0.146 0.183 0.578 | 0.58 | Bi3 | 2.16 |
| F39 | 0.86 | 0.979 0.533 0.641 | 0.53 | Bi5 | 2.37 |
| F6 | 0.86 | 0.167 0.483 0.844 | 0.54 | Bi4 | 2.12 |
| F10 | 0.86 | 0.833 0.233 0.422 | 0.55 | Bi1 | 2.13 |
| F19 | 0.86 | 0.938 0.050 0.594 | 0.53 | F10 | 2.24 |
| F29 | 0.86 | 0.854 0.033 0.125 | 0.55 | Sb | 2.14 |
| F4 | 0.86 | 0.646 0.067 0.328 | 0.56 | Sb | 2.10 |
| F22 | 0.86 | 0.646 0.733 0.172 | 0.55 | Sb | 2.10 |
| F30 | 0.86 | 0.833 0.750 0.406 | 0.56 | Sb | 2.04 |
| F31 | 0.86 | 0.562 0.283 0.922 | 0.56 | Bi5 | 2.19 |
| F21 | 0.86 | 0.375 0.600 0.859 | 0.56 | Ta | 2.41 |
| F23 | 0.86 | 0.333 0.850 0.156 | 0.54 | Ta | 2.29 |
| F26 | 0.86 | 0.083 0.983 0.844 | 0.53 | Ta | 2.36 |
| F5 | 0.86 | 0.021 0.667 0.156 | 0.56 | Ta | 2.37 |
| F33 | 0.86 | 0.458 0.033 0.109 | 0.53 | Sb | 2.11 |
| F13 | 0.85 | 0.458 0.617 0.156 | 0.55 | Ta | 2.11 |
| F11 | 0.85 | 0.521 0.850 0.922 | 0.53 | Bi2 | 2.12 |

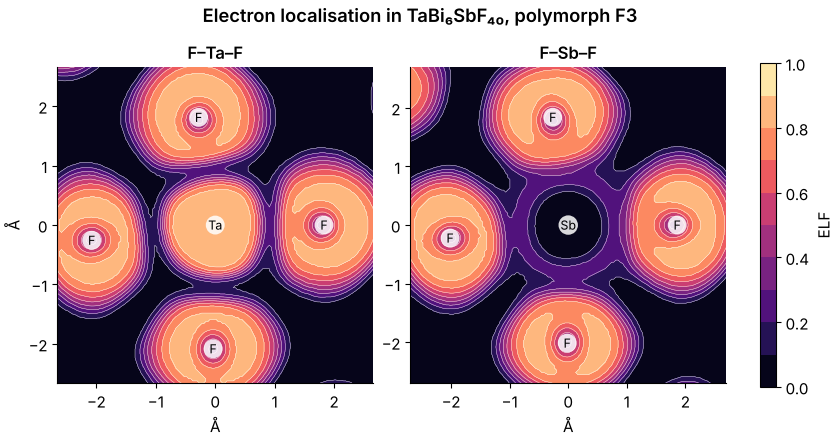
Ordering F3-4 (P1). The electron localisation function of the valence electrons in planes through F–Ta–F and F–Sb–F. Atoms within 0.35 Å of a plane are labelled, and values inside their cores mean nothing. Any specks or ragged edges where the density is low are numerical noise.

VASP averages an electron's electrostatic energy in the smooth density over a small sphere round each nucleus. Between atoms of one element, a lower energy tends to bind the core electrons more tightly. It isn't a core level, which also feels exchange and correlation, and the true shape of the atom's own shells inside its sphere. So calculated core levels can split by more or less. These are VASP's values in eV, with the atoms in order of atomic number.

```
 average (electrostatic) potential at core
       1-121.7619       2-121.6391       3-121.7429       4-121.3553       5-121.9228
       6-121.4387       7-121.3573       8-122.4742       9-121.4451      10-121.3387
      11-122.3684      12-121.3649      13-122.2629      14-121.4238      15-121.3876
      16-121.3821      17-121.4205      18-121.3851      19-122.4655      20-121.3985
      21-121.2948      22-121.4191      23-121.3110      24-121.5994      25-121.4929
      26-121.8973      27-121.4125      28-122.6562      29-121.2525      30-121.2052
      31-122.4830      32-121.3728      33-122.5084      34-121.4620      35-121.3692
      36-121.4280      37-121.4737      38-121.3808      39-122.4812      40-121.4139
      41 -92.8625      42-101.3483      43 -66.8999      44 -66.8312      45 -66.8411
      46 -67.0244      47 -66.8744      48 -66.8871
```

| Site | Energy at the core (eV) | Below the element's mean (eV) | Madelung potential of the Bader charges (V) | Of the nominal charges (V) |
| --- | --- | --- | --- | --- |
| Ta | -101.348 | 0.00 | -28.70 | -45.22 |
| Bi1 | -66.900 | +0.01 | -25.73 | -42.98 |
| Bi2 | -66.831 | -0.06 | -25.90 | -43.18 |
| Bi3 | -66.841 | -0.05 | -25.65 | -42.90 |
| Bi4 | -67.024 | +0.13 | -25.67 | -43.00 |
| Bi5 | -66.874 | -0.02 | -25.80 | -43.04 |
| Bi6 | -66.887 | -0.01 | -25.57 | -42.92 |
| Sb | -92.862 | 0.00 | -30.08 | -45.31 |
| F1 | -121.762 | +0.11 | +6.98 | +12.34 |
| F2 | -121.639 | -0.02 | +7.09 | +12.57 |
| F3 | -121.743 | +0.09 | +6.84 | +12.20 |
| F4 | -121.355 | -0.30 | +8.82 | +13.01 |
| F5 | -121.923 | +0.27 | +8.08 | +12.52 |
| F6 | -121.439 | -0.22 | +6.57 | +11.26 |
| F7 | -121.357 | -0.30 | +6.48 | +11.10 |
| F8 | -122.474 | +0.82 | +9.86 | +16.05 |
| F9 | -121.445 | -0.21 | +6.54 | +11.07 |
| F10 | -121.339 | -0.32 | +6.74 | +11.50 |
| F11 | -122.368 | +0.71 | +10.86 | +16.67 |
| F12 | -121.365 | -0.29 | +6.72 | +11.49 |
| F13 | -122.263 | +0.61 | +10.97 | +17.03 |
| F14 | -121.424 | -0.23 | +7.02 | +12.15 |
| F15 | -121.388 | -0.27 | +6.84 | +11.87 |
| F16 | -121.382 | -0.27 | +6.92 | +11.93 |
| F17 | -121.421 | -0.24 | +7.05 | +12.21 |
| F18 | -121.385 | -0.27 | +6.66 | +11.55 |
| F19 | -122.466 | +0.81 | +9.98 | +15.85 |
| F20 | -121.398 | -0.26 | +6.46 | +11.38 |
| F21 | -121.295 | -0.36 | +8.50 | +13.19 |
| F22 | -121.419 | -0.24 | +8.95 | +13.29 |
| F23 | -121.311 | -0.35 | +8.26 | +12.93 |
| F24 | -121.599 | -0.06 | +6.88 | +12.19 |
| F25 | -121.493 | -0.16 | +6.82 | +11.57 |
| F26 | -121.897 | +0.24 | +7.97 | +12.47 |
| F27 | -121.412 | -0.24 | +6.71 | +11.52 |
| F28 | -122.656 | +1.00 | +11.10 | +16.69 |
| F29 | -121.252 | -0.40 | +8.23 | +11.53 |
| F30 | -121.205 | -0.45 | +8.45 | +12.06 |
| F31 | -122.483 | +0.83 | +10.20 | +16.45 |
| F32 | -121.373 | -0.28 | +6.35 | +11.05 |
| F33 | -122.508 | +0.85 | +11.46 | +17.27 |
| F34 | -121.462 | -0.19 | +7.16 | +12.42 |
| F35 | -121.369 | -0.29 | +6.81 | +11.83 |
| F36 | -121.428 | -0.23 | +6.91 | +11.94 |
| F37 | -121.474 | -0.18 | +7.15 | +12.49 |
| F38 | -121.381 | -0.28 | +6.49 | +11.34 |
| F39 | -122.481 | +0.82 | +10.00 | +15.99 |
| F40 | -121.414 | -0.24 | +6.44 | +11.36 |

The Madelung potentials are Ewald sums over point charges at the other nuclei. A higher one binds electrons more tightly, but it leaves out the atom's own charge and the shapes of its neighbours, so it need not follow small shifts. Their energy, E = ½ Σ qV, is -8.80 eV per atom with the Bader charges and -23.52 with the nominal ones.

### Ordering F3-9 (P1)

The cell has 48 atoms, and these vectors in Å, which fix the axes x, y and z and all fractional coordinates: a₁ = (7.6377, -0.0396, -0.0463); a₂ = (3.2764, 9.2529, -0.0657); a₃ = (2.2879, 3.5621, 9.3756). The density is that of r²SCAN+rVV10 in VASP at 600 eV, on a 3×2×2 mesh of k-points, and is tabulated on a grid of 120×144×150 points.

```
       N       E                     dE             d eps       ncg     rms          rms(c)
DAV:   1    -0.641701074124E+03   -0.64170E+03   -0.69973E+00  6760   0.280E+01    0.388E+01
DAV:   2    -0.641542431144E+03    0.15864E+00   -0.10124E+00  7968   0.108E+01    0.272E+01
DAV:   3    -0.641570790766E+03   -0.28360E-01   -0.30923E-01  7976   0.699E+00    0.485E+00
DAV:   4    -0.641551255529E+03    0.19535E-01   -0.10979E-01  8064   0.453E+00    0.935E-01
DAV:   5    -0.641552443606E+03   -0.11881E-02   -0.17670E-02  7880   0.861E-01    0.348E-01
DAV:   6    -0.641552447230E+03   -0.36239E-05   -0.24912E-03  7224   0.638E-01    0.182E-01
DAV:   7    -0.641552407802E+03    0.39428E-04   -0.23946E-04  6672   0.244E-01    0.799E-02
DAV:   8    -0.641552396767E+03    0.11035E-04   -0.11661E-04  4976   0.970E-02
   1 F= -.64155240E+03 E0= -.64155240E+03  d E =-.330360E-27
```

This is critic2's table, with the atoms in order of atomic number. Volumes are in bohr³, each of 0.14818 Å³. The last column has the valence electrons in each basin, and the columns cp, ncp and mult, which label the sites, aren't used. Nor are Pop and Lap, the sums of the whole density and its Laplacian, which the cusps spoil.

```
* Integrated atomic properties
# Integrable properties 1 to 4
# Id   cp   ncp   Name  Z   mult     Volume            Pop             Lap          electrons
  1    1    1      F    9   --   9.79698013E+01  9.58969557E+00 -6.50897258E-01  7.63173090E+00
  2    2    2      F    9   --   9.55518967E+01  9.57622978E+00  2.71574467E+00  7.56774027E+00
  3    3    3      F    9   --   9.72462742E+01  9.61302997E+00 -7.42765128E+00  7.62962270E+00
  4    4    4      F    9   --   9.90391230E+01  9.71480254E+00  1.25445515E+00  7.56800282E+00
  5    5    5      F    9   --   1.01202953E+02  9.62373025E+00 -3.73339854E-02  7.66424548E+00
  6    6    6      F    9   --   9.99934345E+01  9.58504710E+00  2.05457644E-01  7.59065607E+00
  7    7    7      F    9   --   1.00562656E+02  9.54429036E+00 -2.15349221E-01  7.55851192E+00
  8    8    8      F    9   --   9.08170357E+01  9.77754308E+00 -1.05096537E-01  7.66080952E+00
  9    9    9      F    9   --   1.00533468E+02  9.60078795E+00  7.26798123E-01  7.56858779E+00
  10   10   10     F    9   --   9.98915774E+01  9.67431162E+00 -4.81202740E-01  7.58636078E+00
  11   11   11     F    9   --   8.80768137E+01  9.70519457E+00  3.26381299E-01  7.71497898E+00
  12   12   12     F    9   --   1.00734634E+02  9.56140692E+00 -2.67200939E-01  7.57746623E+00
  13   13   13     F    9   --   8.72246988E+01  9.82170672E+00 -5.05126745E-01  7.71236656E+00
  14   14   14     F    9   --   9.67575882E+01  9.60710783E+00  9.58836971E-02  7.57726252E+00
  15   15   15     F    9   --   1.00466486E+02  9.57240080E+00  4.53101958E+00  7.58184790E+00
  16   16   16     F    9   --   9.84914788E+01  9.55883443E+00 -6.27953886E-01  7.58340184E+00
  17   17   17     F    9   --   9.64828997E+01  9.65291613E+00  1.29157972E+01  7.58102595E+00
  18   18   18     F    9   --   1.01743167E+02  9.52370562E+00 -7.29964244E-01  7.56798055E+00
  19   19   19     F    9   --   9.04324477E+01  9.73524512E+00  1.69636083E-01  7.67022709E+00
  20   20   20     F    9   --   9.98420346E+01  9.72581750E+00  6.22083933E-01  7.56114316E+00
  21   21   21     F    9   --   9.85615808E+01  9.62356040E+00  9.05806334E-01  7.65805047E+00
  22   22   22     F    9   --   9.60536993E+01  9.64700100E+00  6.79132852E+00  7.57583966E+00
  23   23   23     F    9   --   9.77393273E+01  9.63262437E+00  2.62892897E+00  7.65605745E+00
  24   24   24     F    9   --   9.83212761E+01  9.58827560E+00  6.00067437E-02  7.55749250E+00
  25   25   25     F    9   --   9.84116205E+01  9.64290704E+00 -4.19221929E-01  7.59612063E+00
  26   26   26     F    9   --   1.02483411E+02  9.63013271E+00  1.29903944E-02  7.66045735E+00
  27   27   27     F    9   --   1.00967212E+02  9.54108279E+00  2.36158216E-01  7.56944591E+00
  28   28   28     F    9   --   9.04090411E+01  9.72893730E+00  4.66875601E-01  7.66333643E+00
  29   29   29     F    9   --   1.00726638E+02  9.71467152E+00  3.98976821E-01  7.56976443E+00
  30   30   30     F    9   --   1.00283548E+02  9.58508901E+00 -2.22019184E-01  7.58699802E+00
  31   31   31     F    9   --   8.88292341E+01  9.67574595E+00  6.79314564E-01  7.70638074E+00
  32   32   32     F    9   --   1.00803828E+02  9.54814941E+00  4.42077677E-01  7.57706052E+00
  33   33   33     F    9   --   8.75199330E+01  9.66400692E+00 -2.67101970E-01  7.70385635E+00
  34   34   34     F    9   --   9.71356105E+01  9.54440926E+00  7.31041074E-01  7.58305853E+00
  35   35   35     F    9   --   1.00473379E+02  9.57586403E+00  1.01018956E+01  7.57615884E+00
  36   36   36     F    9   --   9.80989308E+01  9.56137242E+00  1.48441640E-01  7.57848696E+00
  37   37   37     F    9   --   9.67987496E+01  9.73805219E+00  3.66192719E+00  7.58768096E+00
  38   38   38     F    9   --   1.01519786E+02  9.56147115E+00 -3.80367869E-01  7.57035135E+00
  39   39   39     F    9   --   9.07581420E+01  9.69853710E+00 -1.08004534E-01  7.67124775E+00
  40   40   40     F    9   --   9.98374203E+01  9.53879082E+00  1.86096811E-01  7.56686931E+00
  41   41   41     Sb   51  --   5.73484469E+01  4.59979774E+01 -3.33543330E+00  1.16541378E+01
  42   42   42     Ta   73  --   6.13122825E+01  6.74703117E+01  8.07956111E+00  9.80462053E+00
  43   43   43     Bi   83  --   8.19384785E+01  7.46629881E+01 -2.58678859E+00  1.40330900E+01
  44   44   44     Bi   83  --   8.11599709E+01  7.85849321E+01 -1.74686422E+01  1.40288217E+01
  45   45   45     Bi   83  --   8.09903958E+01  7.40648266E+01 -2.39828547E-01  1.40315698E+01
  46   46   46     Bi   83  --   8.15614046E+01  8.08061506E+01 -1.25098329E+01  1.40268785E+01
  47   47   47     Bi   83  --   8.06083552E+01  7.66284635E+01 -9.71241543E+00  1.40216956E+01
  48   48   48     Bi   83  --   8.08582322E+01  7.51609829E+01 -7.97251315E-01  1.40305051E+01
------------------------------------------------------------------------------------------------
  Sum                            4.49457040E+03  9.58581118E+02 -2.48804310E-11  4.10000002E+02
```

critic2 took 14.4 s, reading the grids included, with 16 threads (AMD EPYC).

The basins hold 410.000 of the cell's 410 valence electrons, and fill 666.03 of its 666.03 Å³. An atom's charge is the valence count that the calculation gives it, less the electrons N in its basin. Its radius is that of a sphere of the basin's volume.

| Site | Atoms | Fractional position | Valence | N | Charge (e) | Volume (Å³) | Radius (Å) |
| --- | --- | --- | --- | --- | --- | --- | --- |
| Ta | 1 | 0.267 0.261 0.002 | 13 | 9.805 | +3.195 | 9.09 | 1.29 |
| Bi1 | 1 | 0.680 0.394 0.249 | 17 | 14.033 | +2.967 | 12.14 | 1.43 |
| Bi2 | 1 | 0.732 0.915 0.756 | 17 | 14.029 | +2.971 | 12.03 | 1.42 |
| Bi3 | 1 | 0.195 0.408 0.497 | 17 | 14.032 | +2.968 | 12.00 | 1.42 |
| Bi4 | 1 | 0.680 0.896 0.246 | 17 | 14.027 | +2.973 | 12.09 | 1.42 |
| Bi5 | 1 | 0.727 0.415 0.756 | 17 | 14.022 | +2.978 | 11.94 | 1.42 |
| Bi6 | 1 | 0.199 0.906 0.497 | 17 | 14.030 | +2.970 | 11.98 | 1.42 |
| Sb | 1 | 0.276 0.760 0.002 | 15 | 11.654 | +3.346 | 8.50 | 1.27 |
| F1 | 1 | 0.330 0.138 0.891 | 7 | 7.632 | -0.632 | 14.52 | 1.51 |
| F2 | 1 | 0.666 0.286 0.129 | 7 | 7.568 | -0.568 | 14.16 | 1.50 |
| F3 | 1 | 0.294 0.360 0.116 | 7 | 7.630 | -0.630 | 14.41 | 1.51 |
| F4 | 1 | 0.617 0.022 0.367 | 7 | 7.568 | -0.568 | 14.68 | 1.52 |
| F5 | 1 | 0.088 0.677 0.121 | 7 | 7.664 | -0.664 | 15.00 | 1.53 |
| F6 | 1 | 0.124 0.431 0.877 | 7 | 7.591 | -0.591 | 14.82 | 1.52 |
| F7 | 1 | 0.906 0.739 0.880 | 7 | 7.559 | -0.559 | 14.90 | 1.53 |
| F8 | 1 | 0.433 0.327 0.365 | 7 | 7.661 | -0.661 | 13.46 | 1.48 |
| F9 | 1 | 0.876 0.484 0.120 | 7 | 7.569 | -0.569 | 14.90 | 1.53 |
| F10 | 1 | 0.825 0.210 0.387 | 7 | 7.586 | -0.586 | 14.80 | 1.52 |
| F11 | 1 | 0.503 0.827 0.888 | 7 | 7.715 | -0.715 | 13.05 | 1.46 |
| F12 | 1 | 0.030 0.419 0.367 | 7 | 7.577 | -0.577 | 14.93 | 1.53 |
| F13 | 1 | 0.468 0.584 0.120 | 7 | 7.712 | -0.712 | 12.93 | 1.46 |
| F14 | 1 | 0.218 0.617 0.379 | 7 | 7.577 | -0.577 | 14.34 | 1.51 |
| F15 | 1 | 0.759 0.297 0.631 | 7 | 7.582 | -0.582 | 14.89 | 1.53 |
| F16 | 1 | 0.362 0.393 0.626 | 7 | 7.583 | -0.583 | 14.59 | 1.52 |
| F17 | 1 | 0.716 0.035 0.875 | 7 | 7.581 | -0.581 | 14.30 | 1.51 |
| F18 | 1 | 0.172 0.200 0.617 | 7 | 7.568 | -0.568 | 15.08 | 1.53 |
| F19 | 1 | 0.964 0.994 0.627 | 7 | 7.670 | -0.670 | 13.40 | 1.47 |
| F20 | 1 | 0.557 0.091 0.633 | 7 | 7.561 | -0.561 | 14.80 | 1.52 |
| F21 | 1 | 0.322 0.640 0.889 | 7 | 7.658 | -0.658 | 14.61 | 1.52 |
| F22 | 1 | 0.666 0.784 0.129 | 7 | 7.576 | -0.576 | 14.23 | 1.50 |
| F23 | 1 | 0.286 0.865 0.115 | 7 | 7.656 | -0.656 | 14.48 | 1.51 |
| F24 | 1 | 0.615 0.523 0.367 | 7 | 7.558 | -0.558 | 14.57 | 1.52 |
| F25 | 1 | 0.080 0.181 0.120 | 7 | 7.596 | -0.596 | 14.58 | 1.52 |
| F26 | 1 | 0.128 0.931 0.875 | 7 | 7.660 | -0.660 | 15.19 | 1.54 |
| F27 | 1 | 0.907 0.242 0.878 | 7 | 7.569 | -0.569 | 14.96 | 1.53 |
| F28 | 1 | 0.434 0.825 0.365 | 7 | 7.663 | -0.663 | 13.40 | 1.47 |
| F29 | 1 | 0.875 0.987 0.119 | 7 | 7.570 | -0.570 | 14.93 | 1.53 |
| F30 | 1 | 0.825 0.711 0.385 | 7 | 7.587 | -0.587 | 14.86 | 1.53 |
| F31 | 1 | 0.502 0.331 0.885 | 7 | 7.706 | -0.706 | 13.16 | 1.46 |
| F32 | 1 | 0.032 0.919 0.369 | 7 | 7.577 | -0.577 | 14.94 | 1.53 |
| F33 | 1 | 0.469 0.080 0.123 | 7 | 7.704 | -0.704 | 12.97 | 1.46 |
| F34 | 1 | 0.218 0.116 0.377 | 7 | 7.583 | -0.583 | 14.39 | 1.51 |
| F35 | 1 | 0.761 0.798 0.631 | 7 | 7.576 | -0.576 | 14.89 | 1.53 |
| F36 | 1 | 0.366 0.894 0.625 | 7 | 7.579 | -0.579 | 14.54 | 1.51 |
| F37 | 1 | 0.716 0.536 0.873 | 7 | 7.588 | -0.588 | 14.34 | 1.51 |
| F38 | 1 | 0.173 0.700 0.619 | 7 | 7.570 | -0.570 | 15.04 | 1.53 |
| F39 | 1 | 0.961 0.494 0.626 | 7 | 7.671 | -0.671 | 13.45 | 1.48 |
| F40 | 1 | 0.558 0.592 0.630 | 7 | 7.567 | -0.567 | 14.79 | 1.52 |

For an error bar the charges were found again in r²SCAN with lighter settings: 500 eV, a 2×2×2 mesh, a grid of 90×120×128 points and no rVV10.

```
* Integrated atomic properties
# Integrable properties 1 to 4
# Id   cp   ncp   Name  Z   mult     Volume            Pop             Lap          electrons
  1    1    1      F    9   --   9.82326170E+01  9.58382916E+00  7.27343547E-01  7.63194558E+00
  2    2    2      F    9   --   9.56901293E+01  9.53932640E+00 -6.32474715E+00  7.56805441E+00
  3    3    3      F    9   --   9.74627006E+01  9.57128787E+00  1.57728017E-01  7.62977191E+00
  4    4    4      F    9   --   9.92222831E+01  9.48737055E+00  3.61709158E-01  7.56877890E+00
  5    5    5      F    9   --   1.00972904E+02  9.65472689E+00  9.38399143E-01  7.66255880E+00
  6    6    6      F    9   --   9.98932410E+01  9.68912932E+00 -8.43363591E-02  7.58891543E+00
  7    7    7      F    9   --   1.00553439E+02  9.43851087E+00 -7.99164935E-01  7.55773794E+00
  8    8    8      F    9   --   9.05997685E+01  9.85142495E+00 -6.88254320E-01  7.65959344E+00
  9    9    9      F    9   --   1.00274600E+02  9.57718624E+00 -8.09848412E-01  7.56683595E+00
  10   10   10     F    9   --   9.97503696E+01  9.53467606E+00  5.57750352E-01  7.58563249E+00
  11   11   11     F    9   --   8.76439856E+01  9.66593160E+00 -8.32375369E-01  7.71276950E+00
  12   12   12     F    9   --   1.00653593E+02  9.61872506E+00  2.38646869E-01  7.57622462E+00
  13   13   13     F    9   --   8.72028236E+01  9.70734595E+00 -1.57033144E-01  7.71238700E+00
  14   14   14     F    9   --   9.67640933E+01  9.49171408E+00  7.22122945E-01  7.57717016E+00
  15   15   15     F    9   --   1.00649761E+02  9.52671401E+00 -1.79258066E+00  7.58240489E+00
  16   16   16     F    9   --   9.83051072E+01  9.55013557E+00  2.32361091E-01  7.58182872E+00
  17   17   17     F    9   --   9.66387596E+01  9.52475811E+00 -5.05839285E+00  7.58141083E+00
  18   18   18     F    9   --   1.01840804E+02  9.53598053E+00  4.19716291E-01  7.56827809E+00
  19   19   19     F    9   --   9.00849406E+01  9.68245034E+00 -4.98740257E-01  7.66864793E+00
  20   20   20     F    9   --   9.97665521E+01  9.91701783E+00 -1.15019941E+00  7.56016275E+00
  21   21   21     F    9   --   9.88601284E+01  9.73005953E+00  7.25797569E-01  7.65947946E+00
  22   22   22     F    9   --   9.62578185E+01  9.57796027E+00 -1.38918650E+00  7.57633477E+00
  23   23   23     F    9   --   9.79373365E+01  9.57963351E+00  1.26376965E+01  7.65695210E+00
  24   24   24     F    9   --   9.84585657E+01  9.57438894E+00  4.35639958E+00  7.55800592E+00
  25   25   25     F    9   --   9.81752053E+01  9.60484808E+00 -4.30471442E-01  7.59354492E+00
  26   26   26     F    9   --   1.02425989E+02  9.60428129E+00  9.11452064E-02  7.66007563E+00
  27   27   27     F    9   --   1.01002377E+02  9.49850210E+00 -5.83241490E-01  7.56877984E+00
  28   28   28     F    9   --   9.02020013E+01  9.93916542E+00 -8.90207590E-01  7.66217272E+00
  29   29   29     F    9   --   1.00468337E+02  9.53114572E+00 -2.53423515E-01  7.56795368E+00
  30   30   30     F    9   --   1.00134016E+02  9.51066441E+00  3.55759154E-01  7.58628904E+00
  31   31   31     F    9   --   8.84212774E+01  9.73772199E+00 -1.16616540E+00  7.70466549E+00
  32   32   32     F    9   --   1.00739797E+02  9.61395064E+00 -4.17781043E-01  7.57585981E+00
  33   33   33     F    9   --   8.75176766E+01  9.64316393E+00 -3.91737435E-01  7.70422987E+00
  34   34   34     F    9   --   9.71441811E+01  9.54478414E+00  2.22565468E-01  7.58307263E+00
  35   35   35     F    9   --   1.00682434E+02  9.50299778E+00  9.39036593E-01  7.57684611E+00
  36   36   36     F    9   --   9.78901709E+01  9.73795888E+00  5.88764911E-01  7.57677056E+00
  37   37   37     F    9   --   9.69293864E+01  9.49813577E+00 -6.12503316E+00  7.58791367E+00
  38   38   38     F    9   --   1.01665824E+02  9.54618572E+00 -1.80900206E-02  7.57088702E+00
  39   39   39     F    9   --   9.03945704E+01  9.59441588E+00 -4.91918789E-01  7.66962456E+00
  40   40   40     F    9   --   9.97634705E+01  9.57019320E+00 -3.90989288E-01  7.56588402E+00
  41   41   41     Sb   51  --   5.75120838E+01  4.81832878E+01 -1.05097223E+01  1.16562872E+01
  42   42   42     Ta   73  --   6.14880331E+01  6.54874763E+01 -5.79914963E-01  9.80922574E+00
  43   43   43     Bi   83  --   8.20759534E+01  7.84529242E+01  6.44576352E+00  1.40348576E+01
  44   44   44     Bi   83  --   8.13663938E+01  7.63718661E+01  3.25712816E+00  1.40314240E+01
  45   45   45     Bi   83  --   8.12274030E+01  7.29028035E+01 -5.06911130E-01  1.40348131E+01
  46   46   46     Bi   83  --   8.17054390E+01  7.32891362E+01  3.51498339E+00  1.40286317E+01
  47   47   47     Bi   83  --   8.08109487E+01  7.40842917E+01  5.05120639E+00  1.40244456E+01
  48   48   48     Bi   83  --   8.11111120E+01  7.35111673E+01 -2.01556902E-01  1.40338668E+01
------------------------------------------------------------------------------------------------
  Sum                            4.49457040E+03  9.46571352E+02  3.12991300E-12  4.10000003E+02
```

critic2 took 4.5 s, reading the grids included, with 16 threads (AMD EPYC).

Then they were found with those settings in the hybrid HSE06.

```
       N       E                     dE             d eps       ncg     rms          rms(c)
DAV:   1    -0.276543266657E+03   -0.27654E+03   -0.47050E+00  6004   0.121E+01    0.558E+01
DAV:   2    -0.276650712588E+03   -0.10745E+00   -0.88648E-01  6904   0.697E+00    0.768E+01
DAV:   3    -0.276655831921E+03   -0.51193E-02   -0.12328E-01  5764   0.207E+00    0.771E+01
DAV:   4    -0.276656074234E+03   -0.24231E-03   -0.31816E-02  5312   0.132E+00    0.688E+01
DAV:   5    -0.276655884002E+03    0.19023E-03   -0.87641E-03  4084   0.704E-01    0.578E+01
DAV:   6    -0.276655767552E+03    0.11645E-03   -0.22521E-03  2256   0.545E-01    0.455E+01
DAV:   7    -0.276655790921E+03   -0.23369E-04   -0.13310E-03  2036   0.492E-01    0.355E+01
DAV:   8    -0.276655882302E+03   -0.91381E-04   -0.10179E-03  1972   0.493E-01    0.276E+01
DAV:   9    -0.276656001475E+03   -0.11917E-03   -0.92659E-04  1956   0.486E-01    0.216E+01
DAV:  10    -0.276656119321E+03   -0.11785E-03   -0.80457E-04  1868   0.490E-01    0.166E+01
DAV:  11    -0.276656225947E+03   -0.10663E-03   -0.74162E-04  1800   0.468E-01    0.127E+01
DAV:  12    -0.276656319997E+03   -0.94050E-04   -0.68888E-04  1760   0.472E-01    0.982E+00
DAV:  13    -0.276656404175E+03   -0.84178E-04   -0.65303E-04  1732   0.435E-01    0.768E+00
DAV:  14    -0.276656478356E+03   -0.74181E-04   -0.59573E-04  1728   0.439E-01
   1 F= -.27665648E+03 E0= -.27665648E+03  d E =-.200822-131
```

```
* Integrated atomic properties
# Integrable properties 1 to 4
# Id   cp   ncp   Name  Z   mult     Volume            Pop             Lap          electrons
  1    1    1      F    9   --   9.85106492E+01  9.59749672E+00  6.43044926E-01  7.64558645E+00
  2    2    2      F    9   --   9.58288888E+01  9.54570900E+00 -5.66973708E+00  7.57443489E+00
  3    3    3      F    9   --   9.76987858E+01  9.58507595E+00  2.75244539E-02  7.64351816E+00
  4    4    4      F    9   --   9.93904502E+01  9.49351443E+00  1.84134937E-01  7.57495183E+00
  5    5    5      F    9   --   1.01103175E+02  9.65946881E+00  9.07143892E-01  7.66699159E+00
  6    6    6      F    9   --   1.00187137E+02  9.70376359E+00 -1.03480462E-01  7.60353614E+00
  7    7    7      F    9   --   1.00689350E+02  9.44609121E+00 -7.80278786E-01  7.56511145E+00
  8    8    8      F    9   --   9.07912537E+01  9.86239386E+00 -6.88080729E-01  7.67055859E+00
  9    9    9      F    9   --   1.00387215E+02  9.58564752E+00 -8.16908586E-01  7.57518511E+00
  10   10   10     F    9   --   9.99291074E+01  9.54332688E+00  5.10120827E-01  7.59423511E+00
  11   11   11     F    9   --   8.77139805E+01  9.67184008E+00 -8.35780280E-01  7.71852668E+00
  12   12   12     F    9   --   1.00812041E+02  9.62676041E+00  1.67066354E-01  7.58416309E+00
  13   13   13     F    9   --   8.72897097E+01  9.71365369E+00 -1.17098878E-01  7.71857521E+00
  14   14   14     F    9   --   9.69553655E+01  9.49950312E+00  7.96571217E-01  7.58482575E+00
  15   15   15     F    9   --   1.00853685E+02  9.53453079E+00 -1.83102411E+00  7.59016895E+00
  16   16   16     F    9   --   9.84349253E+01  9.55822439E+00  1.76561774E-01  7.58980497E+00
  17   17   17     F    9   --   9.68150914E+01  9.53303799E+00 -4.35251261E+00  7.58951349E+00
  18   18   18     F    9   --   1.02018208E+02  9.54392129E+00  4.69939190E-01  7.57607308E+00
  19   19   19     F    9   --   9.02577386E+01  9.69224220E+00 -4.61916195E-01  7.67834978E+00
  20   20   20     F    9   --   9.99281209E+01  9.92474455E+00 -1.14785135E+00  7.56791814E+00
  21   21   21     F    9   --   9.89389467E+01  9.73427294E+00  4.41393962E-01  7.66341787E+00
  22   22   22     F    9   --   9.64202754E+01  9.58429100E+00 -1.40357377E+00  7.58266426E+00
  23   23   23     F    9   --   9.79752052E+01  9.58404813E+00  1.23913672E+01  7.66104254E+00
  24   24   24     F    9   --   9.86327402E+01  9.58047750E+00  3.73874295E+00  7.56412087E+00
  25   25   25     F    9   --   9.85134478E+01  9.61935502E+00 -4.45239998E-01  7.60806759E+00
  26   26   26     F    9   --   1.02497104E+02  9.60873480E+00  8.35687353E-02  7.66415261E+00
  27   27   27     F    9   --   1.01096063E+02  9.50597752E+00 -6.25089607E-01  7.57610892E+00
  28   28   28     F    9   --   9.03828503E+01  9.94997585E+00 -8.96536664E-01  7.67301553E+00
  29   29   29     F    9   --   1.00615546E+02  9.53918509E+00 -2.70715728E-01  7.57589402E+00
  30   30   30     F    9   --   1.00316861E+02  9.51954003E+00  3.12368393E-01  7.59506683E+00
  31   31   31     F    9   --   8.84757336E+01  9.74677404E+00 -1.11472740E+00  7.71368856E+00
  32   32   32     F    9   --   1.00896403E+02  9.62197426E+00 -4.07907851E-01  7.58381311E+00
  33   33   33     F    9   --   8.75937027E+01  9.65313202E+00 -3.78747798E-01  7.71413649E+00
  34   34   34     F    9   --   9.72902960E+01  9.55265161E+00  2.33788130E-01  7.59084033E+00
  35   35   35     F    9   --   1.00890115E+02  9.51119435E+00  5.54156110E-01  7.58488137E+00
  36   36   36     F    9   --   9.80562595E+01  9.74573107E+00  5.17454979E-01  7.58448482E+00
  37   37   37     F    9   --   9.71057705E+01  9.50591752E+00 -5.88214946E+00  7.59559566E+00
  38   38   38     F    9   --   1.01842085E+02  9.55400394E+00 -5.32792600E-02  7.57855300E+00
  39   39   39     F    9   --   9.05562644E+01  9.60433195E+00 -4.81512710E-01  7.67942160E+00
  40   40   40     F    9   --   9.99154823E+01  9.57792134E+00 -4.20015252E-01  7.57352714E+00
  41   41   41     Sb   51  --   5.71145848E+01  4.81651052E+01 -9.76939511E+00  1.16382801E+01
  42   42   42     Ta   73  --   6.08825009E+01  6.54249359E+01 -5.93265896E-01  9.74720297E+00
  43   43   43     Bi   83  --   8.11685851E+01  7.84107214E+01  6.29465329E+00  1.39931217E+01
  44   44   44     Bi   83  --   8.04840456E+01  7.63304066E+01  3.06860270E+00  1.39903874E+01
  45   45   45     Bi   83  --   8.03371561E+01  7.28609149E+01 -4.75855818E-01  1.39933469E+01
  46   46   46     Bi   83  --   8.08057372E+01  7.32470734E+01  3.64256643E+00  1.39870030E+01
  47   47   47     Bi   83  --   7.99424197E+01  7.40429636E+01  5.02409694E+00  1.39835907E+01
  48   48   48     Bi   83  --   8.02293442E+01  7.34694317E+01 -1.62186018E-01  1.39925488E+01
------------------------------------------------------------------------------------------------
  Sum                            4.49457040E+03  9.46571989E+02 -1.40553402E-11  4.10000003E+02
```

The error bar is the root of the sum of the squares of the two changes in each element's mean. It covers the settings and the choice between these two functionals, and not the choice of how to divide space.

| Element | First run (e) | Lighter settings (e) | HSE06 (e) | ± |
| --- | --- | --- | --- | --- |
| Ta | +3.195 | +3.191 | +3.253 | 0.062 |
| Bi | +2.971 | +2.969 | +3.010 | 0.041 |
| Sb | +3.346 | +3.344 | +3.362 | 0.018 |
| F | -0.609 | -0.609 | -0.617 | 0.008 |

Hirshfeld's rule divides space otherwise. It shares the density at each point among the atoms in proportion to their free, neutral densities, and usually gives smaller charges. Here it was applied to the smooth valence density of the first run.

```
* Integrated atomic properties
# Integrable properties 1 to 4
# Id   cp   ncp   Name  Z   mult     Volume            Pop             Lap          electrons
  1    1    1      F    9   --   7.37629223E+01  9.15524488E+00 -1.70608882E+00  7.19081185E+00
  2    2    2      F    9   --   7.30303000E+01  9.17736503E+00 -1.61216287E+00  7.16429431E+00
  3    3    3      F    9   --   7.35379949E+01  9.18266584E+00 -1.68788649E+00  7.19274415E+00
  4    4    4      F    9   --   7.66635275E+01  9.32277532E+00 -1.57878775E+00  7.17143198E+00
  5    5    5      F    9   --   7.62110877E+01  9.14820473E+00 -1.75488173E+00  7.18380424E+00
  6    6    6      F    9   --   7.60867177E+01  9.15125917E+00 -1.69109249E+00  7.14942968E+00
  7    7    7      F    9   --   7.83987611E+01  9.16016027E+00 -1.52590601E+00  7.16982174E+00
  8    8    8      F    9   --   6.54959521E+01  9.27342803E+00 -2.14034805E+00  7.15244143E+00
  9    9    9      F    9   --   7.70606939E+01  9.20231766E+00 -1.57307665E+00  7.16555293E+00
  10   10   10     F    9   --   7.60942739E+01  9.27556467E+00 -1.59213755E+00  7.18305721E+00
  11   11   11     F    9   --   6.18458222E+01  9.14472945E+00 -2.32353211E+00  7.14965506E+00
  12   12   12     F    9   --   7.69990607E+01  9.16676265E+00 -1.57283350E+00  7.17836150E+00
  13   13   13     F    9   --   6.20683300E+01  9.27266486E+00 -2.29819600E+00  7.15872544E+00
  14   14   14     F    9   --   7.48556461E+01  9.21414346E+00 -1.58033517E+00  7.17984735E+00
  15   15   15     F    9   --   7.70167046E+01  9.17820682E+00 -1.56924551E+00  7.18325025E+00
  16   16   16     F    9   --   7.50372521E+01  9.16029029E+00 -1.59458631E+00  7.18042245E+00
  17   17   17     F    9   --   7.35074439E+01  9.25260192E+00 -1.62266469E+00  7.17627461E+00
  18   18   18     F    9   --   7.90414742E+01  9.13612053E+00 -1.53793621E+00  7.17591130E+00
  19   19   19     F    9   --   6.50160307E+01  9.22015840E+00 -2.17057677E+00  7.15070260E+00
  20   20   20     F    9   --   7.74278290E+01  9.34139548E+00 -1.55287222E+00  7.17212080E+00
  21   21   21     F    9   --   7.44660611E+01  9.15141846E+00 -1.77255881E+00  7.18097444E+00
  22   22   22     F    9   --   7.34994188E+01  9.24920897E+00 -1.61027989E+00  7.17351422E+00
  23   23   23     F    9   --   7.41503916E+01  9.16374475E+00 -1.75487600E+00  7.18220798E+00
  24   24   24     F    9   --   7.64075095E+01  9.19862136E+00 -1.56033833E+00  7.16321505E+00
  25   25   25     F    9   --   7.39869661E+01  9.20231862E+00 -1.72833067E+00  7.14814055E+00
  26   26   26     F    9   --   7.80346843E+01  9.15996572E+00 -1.73325576E+00  7.18535233E+00
  27   27   27     F    9   --   7.76664963E+01  9.14772663E+00 -1.56831432E+00  7.17159422E+00
  28   28   28     F    9   --   6.53243441E+01  9.22498094E+00 -2.13221973E+00  7.15514770E+00
  29   29   29     F    9   --   7.76552076E+01  9.32092075E+00 -1.55568905E+00  7.17141967E+00
  30   30   30     F    9   --   7.64211300E+01  9.18828356E+00 -1.58162730E+00  7.18569186E+00
  31   31   31     F    9   --   6.17141179E+01  9.13414682E+00 -2.28821084E+00  7.15981024E+00
  32   32   32     F    9   --   7.72379174E+01  9.15478875E+00 -1.56409565E+00  7.17924459E+00
  33   33   33     F    9   --   6.16969825E+01  9.13435245E+00 -2.25084278E+00  7.16953704E+00
  34   34   34     F    9   --   7.44656546E+01  9.14644330E+00 -1.60120269E+00  7.18069769E+00
  35   35   35     F    9   --   7.73600348E+01  9.18450658E+00 -1.55843511E+00  7.18038837E+00
  36   36   36     F    9   --   7.54304439E+01  9.16763503E+00 -1.56972589E+00  7.18025414E+00
  37   37   37     F    9   --   7.38701095E+01  9.33916786E+00 -1.61708160E+00  7.18439332E+00
  38   38   38     F    9   --   7.87884681E+01  9.17317401E+00 -1.54388773E+00  7.17757873E+00
  39   39   39     F    9   --   6.51754869E+01  9.18424344E+00 -2.16503949E+00  7.15255266E+00
  40   40   40     F    9   --   7.71659869E+01  9.15204594E+00 -1.54629513E+00  7.17554647E+00
  41   41   41     Sb   51  --   1.76055000E+02  4.84929739E+01  9.43852428E+00  1.41745694E+01
  42   42   42     Ta   73  --   1.93758240E+02  6.98296437E+01  9.48285915E+00  1.21969043E+01
  43   43   43     Bi   83  --   1.97823485E+02  7.67229822E+01  8.38002116E+00  1.61152125E+01
  44   44   44     Bi   83  --   1.98206123E+02  8.06535395E+01  8.42640836E+00  1.61197062E+01
  45   45   45     Bi   83  --   1.96992744E+02  7.61413279E+01  8.39797970E+00  1.61303647E+01
  46   46   46     Bi   83  --   1.98136540E+02  8.28785959E+01  8.42396947E+00  1.61215314E+01
  47   47   47     Bi   83  --   1.97506210E+02  7.87084776E+01  8.43280938E+00  1.61241395E+01
  48   48   48     Bi   83  --   1.96416824E+02  7.72398237E+01  8.40488217E+00  1.61316522E+01
------------------------------------------------------------------------------------------------
  Sum                            4.49457040E+03  9.58581118E+02 -3.85901089E-10  4.10000002E+02
```

critic2 took 13.6 s, reading the grids included, with 16 threads (AMD EPYC).

| Element | Valence | Mean N | Hirshfeld charge (e) | Bader charge (e) |
| --- | --- | --- | --- | --- |
| Ta | 13 | 12.197 | +0.803 | +3.195 |
| Bi | 17 | 16.124 | +0.876 | +2.971 |
| Sb | 15 | 14.175 | +0.825 | +3.346 |
| F | 7 | 7.172 | -0.172 | -0.609 |

The nominal charges are oxidation states that were assumed with the composition, and not calculated, so they need not be this structure's. Against them the mean Bader charges are Ta +3.20 for +5 (64%), Bi +2.97 for +5 (59%), Sb +3.35 for +5 (67%) and F -0.61 for -1 (61%).

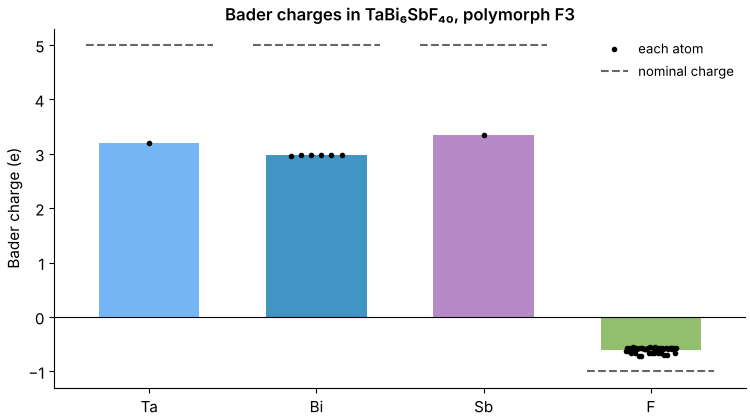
Ordering F3-9 (P1). The Bader charge of each atom (dots) and each element's mean (bars), with the assumed nominal charges (dashed).

Neighbours are pairs with no third atom in the sphere that they span, and within 1.2 times either atom's nearest distance, with each distance scaled by the two covalent radii. A contact with under a fifth of the density of the densest one between the same elements is left out, as is one whose line dips twice. Along each pair's straight line the density of all electrons was interpolated, and its least value found. That lies close to the bond critical point of an unbent bond. It is low where closed shells touch, and higher where electrons are shared. Its place divides the distance into two radii.

| Pair | Distance (Å) | In the cell | Least density (e/Å³) | First radius (Å) | Second radius (Å) |
| --- | --- | --- | --- | --- | --- |
| Ta–F6 | 1.833 | 1 | 1.202 | 0.97 | 0.86 |
| Ta–F25 | 1.834 | 1 | 1.197 | 0.97 | 0.86 |
| Ta–F3 | 1.866 | 1 | 1.102 | 0.99 | 0.88 |
| Ta–F1 | 1.867 | 1 | 1.099 | 0.99 | 0.88 |
| Ta–F33 | 2.083 | 1 | 0.579 | 1.10 | 0.98 |
| Ta–F31 | 2.093 | 1 | 0.561 | 1.11 | 0.98 |
| Sb–F26 | 1.859 | 1 | 1.021 | 0.95 | 0.91 |
| Sb–F5 | 1.861 | 1 | 1.018 | 0.95 | 0.91 |
| Sb–F23 | 1.862 | 1 | 1.017 | 0.95 | 0.91 |
| Sb–F21 | 1.864 | 1 | 1.014 | 0.95 | 0.91 |
| Sb–F13 | 2.016 | 1 | 0.649 | 1.05 | 0.97 |
| Sb–F11 | 2.020 | 1 | 0.644 | 1.03 | 0.99 |
| Bi1–F24 | 1.960 | 1 | 0.938 | 1.06 | 0.90 |
| Bi2–F20 | 1.961 | 1 | 0.936 | 1.06 | 0.90 |
| Bi4–F29 | 1.961 | 1 | 0.930 | 1.06 | 0.90 |
| Bi1–F10 | 1.962 | 1 | 0.923 | 1.06 | 0.90 |
| Bi5–F40 | 1.962 | 1 | 0.934 | 1.06 | 0.90 |
| Bi1–F2 | 1.963 | 1 | 0.931 | 1.06 | 0.90 |
| Bi1–F9 | 1.963 | 1 | 0.925 | 1.06 | 0.90 |
| Bi2–F7 | 1.963 | 1 | 0.935 | 1.06 | 0.90 |
| Bi4–F4 | 1.964 | 1 | 0.930 | 1.06 | 0.90 |
| Bi4–F22 | 1.965 | 1 | 0.926 | 1.06 | 0.90 |
| Bi4–F30 | 1.966 | 1 | 0.917 | 1.06 | 0.90 |
| Bi6–F36 | 1.966 | 1 | 0.926 | 1.06 | 0.90 |
| Bi5–F27 | 1.967 | 1 | 0.926 | 1.06 | 0.90 |
| Bi3–F18 | 1.968 | 1 | 0.926 | 1.06 | 0.91 |
| Bi6–F38 | 1.968 | 1 | 0.924 | 1.06 | 0.91 |
| Bi3–F12 | 1.969 | 1 | 0.920 | 1.06 | 0.91 |
| Bi6–F32 | 1.969 | 1 | 0.921 | 1.06 | 0.91 |
| Bi3–F16 | 1.970 | 1 | 0.918 | 1.06 | 0.91 |
| Bi3–F14 | 1.970 | 1 | 0.919 | 1.06 | 0.91 |
| Bi2–F17 | 1.971 | 1 | 0.916 | 1.06 | 0.91 |
| Bi2–F35 | 1.971 | 1 | 0.917 | 1.06 | 0.91 |
| Bi5–F37 | 1.972 | 1 | 0.912 | 1.06 | 0.91 |
| Bi5–F15 | 1.972 | 1 | 0.916 | 1.06 | 0.91 |
| Bi6–F34 | 1.973 | 1 | 0.913 | 1.07 | 0.91 |
| Bi5–F31 | 2.115 | 1 | 0.609 | 1.12 | 0.99 |
| Bi3–F39 | 2.132 | 1 | 0.593 | 1.13 | 1.00 |
| Bi6–F28 | 2.135 | 1 | 0.591 | 1.13 | 1.00 |
| Bi2–F19 | 2.140 | 1 | 0.579 | 1.13 | 1.01 |
| Bi6–F19 | 2.143 | 1 | 0.577 | 1.14 | 1.01 |
| Bi3–F8 | 2.148 | 1 | 0.571 | 1.14 | 1.01 |
| Bi4–F33 | 2.153 | 1 | 0.559 | 1.14 | 1.01 |
| Bi5–F39 | 2.155 | 1 | 0.559 | 1.14 | 1.01 |
| Bi1–F8 | 2.157 | 1 | 0.564 | 1.14 | 1.01 |
| Bi2–F11 | 2.165 | 1 | 0.528 | 1.17 | 1.00 |
| Bi4–F28 | 2.173 | 1 | 0.541 | 1.15 | 1.02 |
| Bi1–F13 | 2.201 | 1 | 0.487 | 1.19 | 1.01 |

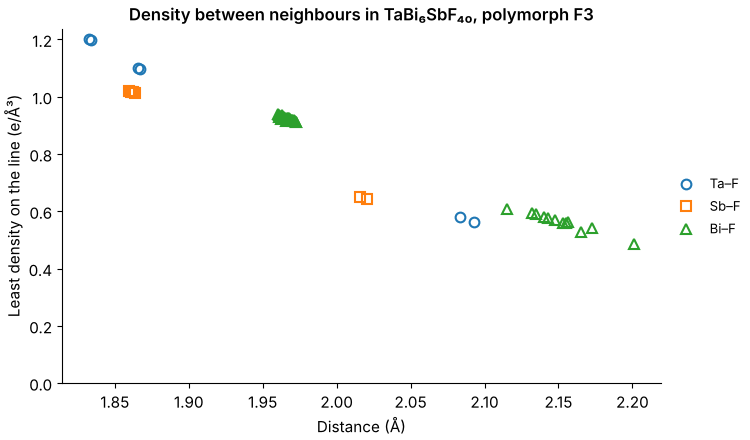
Ordering F3-9 (P1). The least electron density on the straight line between each pair of neighbours, against their distance.

This is the density in e/Å³ along the densest contact of each pair of elements, against the share of the way from the first atom to the second.

| Share | Ta–F, 1.83 Å | Sb–F, 1.86 Å | Bi–F, 1.96 Å |
| --- | --- | --- | --- |
| 0.15 | 127 | 42.5 | 80.5 |
| 0.20 | 39.3 | 27.3 | 28.3 |
| 0.25 | 15.4 | 16.2 | 15.5 |
| 0.30 | 7.98 | 8.12 | 8.13 |
| 0.35 | 4.51 | 3.91 | 4.15 |
| 0.40 | 2.64 | 2.03 | 2.22 |
| 0.45 | 1.68 | 1.27 | 1.35 |
| 0.50 | 1.27 | 1.03 | 1 |
| 0.55 | 1.22 | 1.08 | 0.945 |
| 0.60 | 1.48 | 1.35 | 1.11 |
| 0.65 | 2.04 | 1.88 | 1.52 |
| 0.70 | 3.02 | 2.77 | 2.27 |
| 0.75 | 4.63 | 4.21 | 3.56 |
| 0.80 | 7.06 | 6.41 | 5.64 |
| 0.85 | 10.3 | 9.35 | 8.52 |

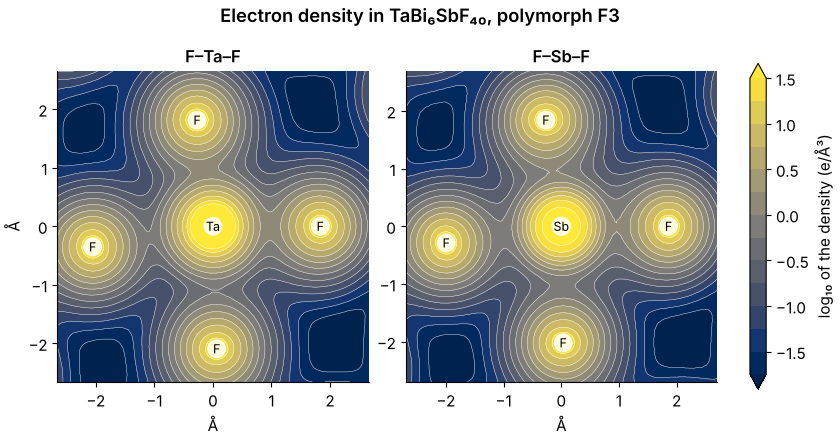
Ordering F3-9 (P1). The density of all electrons in planes through F–Ta–F and F–Sb–F, with contours a quarter of a decade apart. Atoms within 0.35 Å of a plane are labelled.

The electron localisation function, ELF, is near 1 where electrons pair, 0.5 in a uniform gas, and near 0 between closed shells. It was found from the smooth valence orbitals on a grid of 48×60×64 points, so it is only qualitative near a nucleus, and means nothing inside the cores. These are its values along the same lines.

| Share | Ta–F | Sb–F | Bi–F |
| --- | --- | --- | --- |
| 0.25 | 0.85 | 0.03 | 0.24 |
| 0.30 | 0.82 | 0.09 | 0.18 |
| 0.35 | 0.75 | 0.17 | 0.23 |
| 0.40 | 0.56 | 0.24 | 0.30 |
| 0.45 | 0.34 | 0.29 | 0.32 |
| 0.50 | 0.24 | 0.34 | 0.31 |
| 0.55 | 0.31 | 0.46 | 0.34 |
| 0.60 | 0.53 | 0.62 | 0.48 |
| 0.65 | 0.72 | 0.74 | 0.65 |
| 0.70 | 0.79 | 0.77 | 0.74 |
| 0.75 | 0.78 | 0.75 | 0.74 |

| Pair | Mean ELF where the density is least |
| --- | --- |
| Ta–F | 0.21 |
| Sb–F | 0.32 |
| Bi–F | 0.27 |

Its maxima above 0.6 that lie over 0.45 Å from every nucleus mark bonding pairs, lone pairs, or the closed outer shell of an anion or a cation. One this close to a heavy atom can lie inside its core. In a void with almost no density the function is unreliable. Those over 0.5 Å beyond the nearest atom's covalent radius aren't listed. This is the highest beside each site.

| Nearest site | ELF | Fractional position | Distance (Å) | Next nearest | Its distance (Å) |
| --- | --- | --- | --- | --- | --- |
| Ta | 0.87 | 0.312 0.283 0.969 | 0.47 | F31 | 1.63 |
| F35 | 0.87 | 0.708 0.833 0.594 | 0.55 | Bi2 | 2.18 |
| F20 | 0.86 | 0.542 0.133 0.656 | 0.53 | Bi2 | 2.15 |
| F24 | 0.86 | 0.604 0.583 0.328 | 0.56 | Bi1 | 2.17 |
| F15 | 0.86 | 0.708 0.333 0.594 | 0.54 | Bi5 | 2.16 |
| F40 | 0.86 | 0.542 0.633 0.656 | 0.54 | Bi5 | 2.13 |
| F38 | 0.86 | 0.229 0.683 0.656 | 0.58 | Bi6 | 2.13 |
| F14 | 0.86 | 0.167 0.633 0.344 | 0.53 | Bi3 | 2.12 |
| F4 | 0.86 | 0.667 0.983 0.406 | 0.55 | Bi4 | 2.11 |
| F12 | 0.86 | 0.000 0.483 0.344 | 0.56 | Bi3 | 2.14 |
| F37 | 0.86 | 0.771 0.500 0.906 | 0.54 | Bi5 | 2.15 |
| F17 | 0.86 | 0.771 0.000 0.906 | 0.52 | Bi2 | 2.13 |
| F2 | 0.86 | 0.646 0.333 0.078 | 0.55 | Bi1 | 2.16 |
| F36 | 0.86 | 0.375 0.950 0.609 | 0.53 | Bi6 | 2.18 |
| F32 | 0.86 | 0.000 0.983 0.344 | 0.57 | Bi6 | 2.17 |
| F16 | 0.86 | 0.375 0.450 0.609 | 0.55 | Bi3 | 2.20 |
| F22 | 0.86 | 0.729 0.733 0.141 | 0.56 | Bi4 | 2.16 |
| F7 | 0.86 | 0.958 0.717 0.844 | 0.54 | Bi2 | 2.16 |
| F34 | 0.86 | 0.271 0.117 0.406 | 0.55 | Bi6 | 2.11 |
| F18 | 0.86 | 0.167 0.200 0.672 | 0.55 | Bi3 | 2.16 |
| F27 | 0.86 | 0.896 0.200 0.859 | 0.55 | Bi5 | 2.07 |
| F9 | 0.86 | 0.896 0.500 0.156 | 0.53 | Bi1 | 2.09 |
| F8 | 0.86 | 0.438 0.267 0.375 | 0.55 | F4 | 2.37 |
| F28 | 0.86 | 0.438 0.767 0.375 | 0.54 | Bi6 | 2.35 |
| F29 | 0.86 | 0.917 0.983 0.156 | 0.53 | Bi4 | 2.13 |
| F19 | 0.86 | 0.958 0.050 0.625 | 0.53 | Bi2 | 2.38 |
| F39 | 0.86 | 0.958 0.550 0.625 | 0.54 | Bi3 | 2.39 |
| F30 | 0.86 | 0.833 0.733 0.422 | 0.53 | Bi4 | 2.14 |
| F10 | 0.86 | 0.792 0.217 0.438 | 0.55 | Bi1 | 2.14 |
| F5 | 0.86 | 0.062 0.650 0.094 | 0.55 | Sb | 2.10 |
| F26 | 0.86 | 0.083 0.967 0.906 | 0.55 | Sb | 2.08 |
| F23 | 0.86 | 0.271 0.833 0.172 | 0.55 | Sb | 2.13 |
| F21 | 0.86 | 0.312 0.583 0.922 | 0.54 | Sb | 2.11 |
| F1 | 0.86 | 0.375 0.100 0.859 | 0.57 | Ta | 2.41 |
| F3 | 0.86 | 0.333 0.383 0.141 | 0.58 | F8 | 2.39 |
| F6 | 0.86 | 0.083 0.483 0.844 | 0.53 | Ta | 2.36 |
| F25 | 0.86 | 0.021 0.167 0.156 | 0.54 | Ta | 2.37 |
| F11 | 0.86 | 0.542 0.767 0.891 | 0.56 | Sb | 2.11 |
| F13 | 0.85 | 0.458 0.617 0.156 | 0.56 | Sb | 2.08 |
| F33 | 0.85 | 0.458 0.050 0.094 | 0.52 | Ta | 2.09 |
| F31 | 0.85 | 0.521 0.350 0.922 | 0.54 | Bi5 | 2.11 |

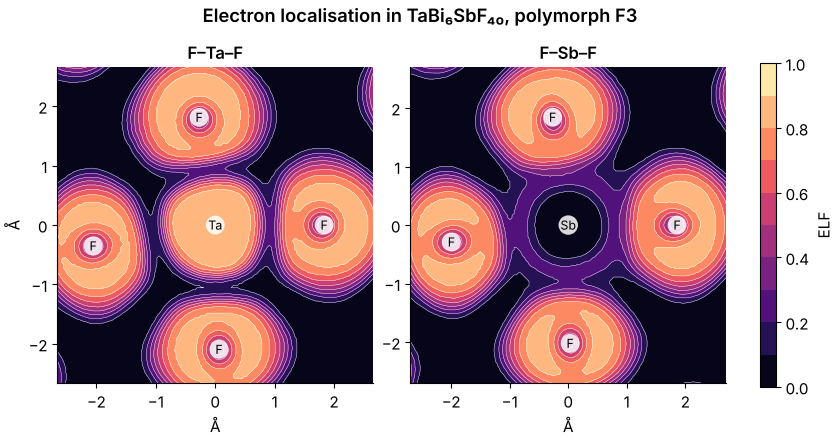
Ordering F3-9 (P1). The electron localisation function of the valence electrons in planes through F–Ta–F and F–Sb–F. Atoms within 0.35 Å of a plane are labelled, and values inside their cores mean nothing. Any specks or ragged edges where the density is low are numerical noise.

VASP averages an electron's electrostatic energy in the smooth density over a small sphere round each nucleus. Between atoms of one element, a lower energy tends to bind the core electrons more tightly. It isn't a core level, which also feels exchange and correlation, and the true shape of the atom's own shells inside its sphere. So calculated core levels can split by more or less. These are VASP's values in eV, with the atoms in order of atomic number.

```
 average (electrostatic) potential at core
       1-121.2921       2-121.7558       3-121.2967       4-121.5825       5-121.2335
       6-121.8964       7-121.4056       8-122.5367       9-121.5007      10-121.4367
      11-122.6213      12-121.3848      13-122.5221      14-121.4296      15-121.3898
      16-121.3656      17-121.4912      18-121.3713      19-122.5083      20-121.4667
      21-121.3717      22-121.6220      23-121.3689      24-121.7477      25-121.9497
      26-121.2023      27-121.3729      28-122.4518      29-121.3676      30-121.3184
      31-122.3853      32-121.3594      33-122.2523      34-121.4096      35-121.4078
      36-121.3638      37-121.4430      38-121.3718      39-122.4793      40-121.4194
      41 -92.8627      42-101.3475      43 -67.0192      44 -66.9168      45 -66.8480
      46 -66.8669      47 -66.8460      48 -66.8324
```

| Site | Energy at the core (eV) | Below the element's mean (eV) | Madelung potential of the Bader charges (V) | Of the nominal charges (V) |
| --- | --- | --- | --- | --- |
| Ta | -101.347 | 0.00 | -28.70 | -45.23 |
| Bi1 | -67.019 | +0.13 | -25.59 | -42.96 |
| Bi2 | -66.917 | +0.03 | -25.74 | -43.07 |
| Bi3 | -66.848 | -0.04 | -25.64 | -42.92 |
| Bi4 | -66.867 | -0.02 | -25.78 | -43.04 |
| Bi5 | -66.846 | -0.04 | -25.86 | -43.11 |
| Bi6 | -66.832 | -0.06 | -25.68 | -42.96 |
| Sb | -92.863 | 0.00 | -30.19 | -45.35 |
| F1 | -121.292 | -0.36 | +8.40 | +13.08 |
| F2 | -121.756 | +0.10 | +7.12 | +12.57 |
| F3 | -121.297 | -0.36 | +8.24 | +12.93 |
| F4 | -121.582 | -0.07 | +6.97 | +12.27 |
| F5 | -121.234 | -0.42 | +8.59 | +12.21 |
| F6 | -121.896 | +0.24 | +7.94 | +12.40 |
| F7 | -121.406 | -0.25 | +6.33 | +10.98 |
| F8 | -122.537 | +0.88 | +9.92 | +16.16 |
| F9 | -121.501 | -0.15 | +6.33 | +10.69 |
| F10 | -121.437 | -0.22 | +6.84 | +11.59 |
| F11 | -122.621 | +0.97 | +11.41 | +17.02 |
| F12 | -121.385 | -0.27 | +6.70 | +11.55 |
| F13 | -122.522 | +0.87 | +11.49 | +17.31 |
| F14 | -121.430 | -0.22 | +7.02 | +12.26 |
| F15 | -121.390 | -0.26 | +6.97 | +12.01 |
| F16 | -121.366 | -0.29 | +6.93 | +11.89 |
| F17 | -121.491 | -0.16 | +7.09 | +12.39 |
| F18 | -121.371 | -0.28 | +6.51 | +11.45 |
| F19 | -122.508 | +0.85 | +9.99 | +15.98 |
| F20 | -121.467 | -0.19 | +6.41 | +11.37 |
| F21 | -121.372 | -0.28 | +8.85 | +13.02 |
| F22 | -121.622 | -0.03 | +7.17 | +12.63 |
| F23 | -121.369 | -0.28 | +8.70 | +12.92 |
| F24 | -121.748 | +0.09 | +6.96 | +12.38 |
| F25 | -121.950 | +0.30 | +8.22 | +12.72 |
| F26 | -121.202 | -0.45 | +8.37 | +11.98 |
| F27 | -121.373 | -0.28 | +6.47 | +11.06 |
| F28 | -122.452 | +0.80 | +9.86 | +16.06 |
| F29 | -121.368 | -0.29 | +6.25 | +10.63 |
| F30 | -121.318 | -0.34 | +6.74 | +11.49 |
| F31 | -122.385 | +0.73 | +10.88 | +16.69 |
| F32 | -121.359 | -0.29 | +6.66 | +11.44 |
| F33 | -122.252 | +0.60 | +10.95 | +17.01 |
| F34 | -121.410 | -0.24 | +7.06 | +12.24 |
| F35 | -121.408 | -0.25 | +6.87 | +11.88 |
| F36 | -121.364 | -0.29 | +6.87 | +11.89 |
| F37 | -121.443 | -0.21 | +7.18 | +12.30 |
| F38 | -121.372 | -0.28 | +6.57 | +11.44 |
| F39 | -122.479 | +0.83 | +10.02 | +15.92 |
| F40 | -121.419 | -0.23 | +6.48 | +11.42 |

The Madelung potentials are Ewald sums over point charges at the other nuclei. A higher one binds electrons more tightly, but it leaves out the atom's own charge and the shapes of its neighbours, so it need not follow small shifts. Their energy, E = ½ Σ qV, is -8.81 eV per atom with the Bader charges and -23.53 with the nominal ones.

### Means over the orderings

The weights are scaled to add to one: 0.634 and 0.366. The spread is the weighted standard deviation.

| Element | Bader charge (e) | Spread between orderings (e) | Volume (Å³) |
| --- | --- | --- | --- |
| Ta | +3.195 | 0.000 | 9.09 |
| Bi | +2.971 | 0.000 | 12.03 |
| Sb | +3.343 | 0.002 | 8.52 |
| F | -0.609 | 0.000 | 14.41 |

| Pair | Distance (Å) | Least density (e/Å³) | Orderings that have it |
| --- | --- | --- | --- |
| Ta–F | 1.929 | 0.956 | F3-4 (P1) and F3-9 (P1) |
| Sb–F | 1.915 | 0.893 | F3-4 (P1) and F3-9 (P1) |
| Bi–F | 2.028 | 0.803 | F3-4 (P1) and F3-9 (P1) |

## Thermal expansion and heat capacity of polymorph F3

The phonons here are calculated in the learned interatomic potential that was used for the structure search.

A harmonic crystal doesn't expand. A real one does because its frequencies change with strain, so that straining it can lower the phonons' free energy at the cost of some elastic energy. Two routes are taken. The first expands to first order about the static structure, which gives every direction. The second finds the least of the free energy over several volumes, which also gives the bulk modulus against temperature, but it keeps the static shape of the cell at each volume. Neither includes the change of frequency that the phonons' own amplitudes bring.

Polymorph F3 is an ensemble of orderings. The values are for ordering F3-4 (P1, 48 atoms), ordering F3-9 (P1, 48 atoms) and ordering F3-1 (P1, 48 atoms), which stand for 57%, 33% and 10% of its weight at 300 K, each for itself and for any uncalculated orderings that are assigned to it. Its values are their averages with those weights, scaled to add up to one, at every temperature, and a spread is their weighted standard deviation. Each is a periodic ordering, so disorder within a crystal isn't included.

### Ordering F3-4

The ordering (P1, 48 atoms) was taken from DFT and relaxed again in the learned potential, since phonons need a structure at rest in the forces that are used. Its volume went from 13.879 to 14.242 Å³ per atom, a change of 2.6%, and the furthest that an atom moved within the cell was 0.104 Å. The conventional cell is then a = 7.690, b = 9.979 and c = 10.440 Å, with α = 65.8°, β = 76.7° and γ = 70.2°.

The force constants come from moving each of the 48 atoms of the primitive cell by ±0.02 Å along three axes, in a supercell of 3120 atoms whose shortest repeat is 37.9 Å. On a mesh of 8×6×6 wave vectors, which avoids Γ, the frequencies reach 23.01 THz and average 8.54 THz. The lowest is 0.05 THz, so none on this mesh is imaginary.

The softest interpolated modes were calculated again in supercells that hold their wave vectors, which are given in the conventional cell's reciprocal axes.

| q | Atoms in the supercell | Lowest mode as interpolated (THz) | Calculated directly (THz) |
| --- | --- | --- | --- |
| (−1/6, 1/12, −1/12) | 576 | 0.14i | 0.40 |
| (0, 0, 1/8) | 384 | 0.05i | 0.18 |

The mesh's modes are spread as follows, per atom of the crystal. Each mode is divided among the elements by their shares of its kinetic energy.

| Frequency (THz) | All | F | Sb | Ta | Bi |
| --- | --- | --- | --- | --- | --- |
| 0.00 to 0.77 | 0.0246 | 0.0080 | 0.0012 | 0.0020 | 0.0134 |
| 0.77 to 1.53 | 0.2221 | 0.0735 | 0.0082 | 0.0154 | 0.1250 |
| 1.53 to 2.30 | 0.1722 | 0.0894 | 0.0119 | 0.0092 | 0.0615 |
| 2.30 to 3.07 | 0.2104 | 0.1835 | 0.0027 | 0.0022 | 0.0219 |
| 3.07 to 3.84 | 0.2609 | 0.2234 | 0.0033 | 0.0079 | 0.0263 |
| 3.84 to 4.60 | 0.1944 | 0.1649 | 0.0051 | 0.0060 | 0.0185 |
| 4.60 to 5.37 | 0.1571 | 0.1440 | 0.0016 | 0.0019 | 0.0096 |
| 5.37 to 6.14 | 0.2150 | 0.1963 | 0.0016 | 0.0023 | 0.0149 |
| 6.14 to 6.90 | 0.2144 | 0.1937 | 0.0011 | 0.0023 | 0.0174 |
| 6.90 to 7.67 | 0.2296 | 0.2082 | 0.0009 | 0.0049 | 0.0157 |
| 7.67 to 8.44 | 0.1195 | 0.1093 | 0.0075 | 0.0004 | 0.0024 |
| 8.44 to 9.20 | 0.0632 | 0.0573 | 0.0051 | 0.0001 | 0.0008 |
| 9.20 to 9.97 | 0.0625 | 0.0560 | 0.0001 | 0.0000 | 0.0064 |
| 9.97 to 10.74 | 0.0208 | 0.0188 | 0.0011 | 0.0000 | 0.0009 |
| 12.27 to 13.04 | 0.0097 | 0.0095 | 0.0000 | 0.0000 | 0.0002 |
| 13.04 to 13.81 | 0.0402 | 0.0395 | 0.0000 | 0.0000 | 0.0007 |
| 13.81 to 14.57 | 0.0401 | 0.0393 | 0.0001 | 0.0001 | 0.0007 |
| 14.57 to 15.34 | 0.0353 | 0.0348 | 0.0001 | 0.0001 | 0.0004 |
| 15.34 to 16.11 | 0.0376 | 0.0368 | 0.0003 | 0.0002 | 0.0003 |
| 16.11 to 16.87 | 0.0038 | 0.0036 | 0.0000 | 0.0000 | 0.0001 |
| 16.87 to 17.64 | 0.0833 | 0.0832 | 0.0000 | 0.0000 | 0.0001 |
| 17.64 to 18.41 | 0.0417 | 0.0410 | 0.0000 | 0.0000 | 0.0007 |
| 18.41 to 19.18 | 0.2400 | 0.2223 | 0.0000 | 0.0001 | 0.0176 |
| 19.18 to 19.94 | 0.1350 | 0.1159 | 0.0001 | 0.0003 | 0.0187 |
| 19.94 to 20.71 | 0.0417 | 0.0377 | 0.0005 | 0.0028 | 0.0007 |
| 20.71 to 21.48 | 0.0606 | 0.0541 | 0.0049 | 0.0015 | 0.0002 |
| 21.48 to 22.24 | 0.0435 | 0.0362 | 0.0052 | 0.0021 | 0.0001 |
| 22.24 to 23.01 | 0.0208 | 0.0200 | 0.0000 | 0.0008 | 0.0000 |

#### Heat capacity and entropy

With x = hν/kT, a mode adds k·x²eˣ/(eˣ − 1)² to the heat capacity, k[x/(eˣ − 1) − ln(1 − e⁻ˣ)] to the entropy, and hν/2 + kT ln(1 − e⁻ˣ) to the free energy. These are averaged over the mesh, and given per atom. The mean square frequency is 116.13 THz², which corresponds to a Debye temperature of (h/k)·√(5⟨ν²⟩/3) = 668 K.

| T (K) | Free energy (meV) | Energy (meV) | Entropy (k) | Cv (k) | Cv (J/(g K)) |
| --- | --- | --- | --- | --- | --- |
| 0 | 53.00 | 53.00 | 0.0000 | 0.0000 | 0.0000 |
| 30 | 52.83 | 53.35 | 0.2018 | 0.3784 | 0.0652 |
| 40 | 52.60 | 53.76 | 0.3356 | 0.5609 | 0.0966 |
| 50 | 52.25 | 54.32 | 0.4801 | 0.7388 | 0.1273 |
| 75 | 50.81 | 56.35 | 0.8568 | 1.1309 | 0.1948 |
| 100 | 48.57 | 59.12 | 1.2251 | 1.4294 | 0.2463 |
| 125 | 45.55 | 62.46 | 1.5695 | 1.6560 | 0.2853 |
| 150 | 41.82 | 66.23 | 1.8880 | 1.8372 | 0.3165 |
| 200 | 32.43 | 74.78 | 2.4570 | 2.1166 | 0.3647 |
| 250 | 20.75 | 84.36 | 2.9523 | 2.3200 | 0.3997 |
| 300 | 7.07 | 94.69 | 3.3891 | 2.4686 | 0.4253 |
| 350 | −8.38 | 105.57 | 3.7783 | 2.5775 | 0.4441 |
| 400 | −25.43 | 116.86 | 4.1280 | 2.6583 | 0.4580 |
| 450 | −43.91 | 128.45 | 4.4448 | 2.7192 | 0.4685 |
| 500 | −63.69 | 140.27 | 4.7338 | 2.7658 | 0.4765 |
| 600 | −106.74 | 164.41 | 5.2443 | 2.8309 | 0.4877 |
| 700 | −153.87 | 189.00 | 5.6840 | 2.8726 | 0.4949 |
| 800 | −204.55 | 213.88 | 6.0695 | 2.9009 | 0.4998 |
| 900 | −258.36 | 238.97 | 6.4124 | 2.9208 | 0.5032 |
| 1000 | −314.96 | 264.20 | 6.7210 | 2.9353 | 0.5057 |

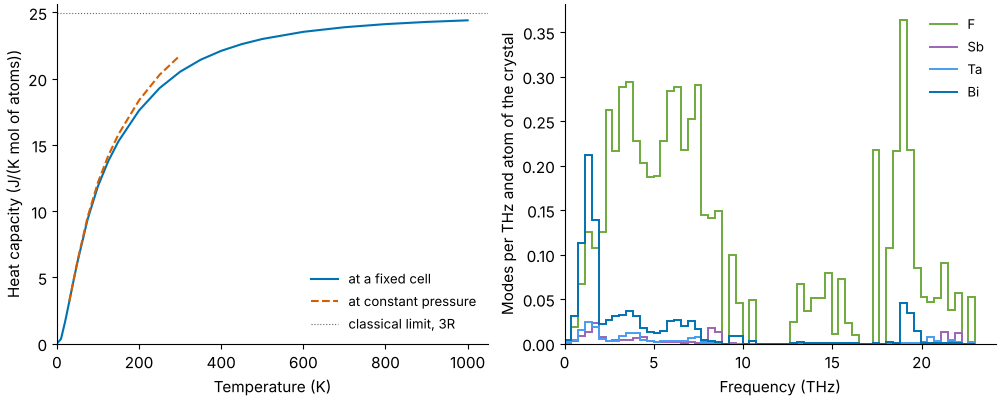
The lattice's heat capacity in ordering F3-4 (left), and the density of the phonons from which it comes, divided among the elements by their shares of each mode's kinetic energy (right). The curve at constant pressure ends before the strain from warming passes 1.7% in the mean or 3% in one direction.

#### Stiffness

The cell was strained by ±0.6% in each of the six Voigt directions, with shears as engineering strains, and its atoms were relaxed each time. x, y and z are the Cartesian axes in which the conventional cell's unit vectors are a = (1.000, 0.000, 0.000), b = (0.340, 0.941, 0.000), c = (0.230, 0.352, 0.907). Stresses are in GPa, and positive in tension.

| Strain | xx | yy | zz | yz | xz | xy | Energy (meV/atom) | Largest shift (Å) |
| --- | --- | --- | --- | --- | --- | --- | --- | --- |
| +xx | 0.201 | 0.032 | 0.062 | 0.003 | −0.042 | −0.019 | 0.054 | 0.021 |
| −xx | −0.223 | −0.037 | −0.070 | −0.004 | 0.045 | 0.020 | 0.058 | 0.021 |
| +yy | 0.033 | 0.157 | 0.024 | −0.013 | 0.002 | −0.009 | 0.042 | 0.014 |
| −yy | −0.036 | −0.175 | −0.027 | 0.013 | −0.002 | 0.011 | 0.045 | 0.014 |
| +zz | 0.063 | 0.023 | 0.191 | −0.008 | −0.035 | −0.011 | 0.051 | 0.019 |
| −zz | −0.069 | −0.028 | −0.213 | 0.009 | 0.035 | 0.012 | 0.056 | 0.018 |
| +yz | 0.003 | −0.014 | −0.011 | 0.063 | −0.008 | −0.005 | 0.016 | 0.010 |
| −yz | −0.005 | 0.012 | 0.006 | −0.063 | 0.009 | 0.005 | 0.016 | 0.010 |
| +xz | −0.045 | 0.002 | −0.038 | −0.009 | 0.110 | 0.010 | 0.029 | 0.014 |
| −xz | 0.041 | −0.003 | 0.033 | 0.008 | −0.111 | −0.010 | 0.029 | 0.014 |
| +xy | −0.022 | −0.011 | −0.013 | −0.005 | 0.010 | 0.071 | 0.018 | 0.010 |
| −xy | 0.017 | 0.009 | 0.010 | 0.005 | −0.010 | −0.071 | 0.018 | 0.010 |

Each column of the stiffness is the difference between two such stresses over 0.012. So C₁₁ = (0.201 − (−0.223))/0.012 = 35.3 GPa. Making the matrix symmetric and giving it the relaxed structure's symmetry changes no entry by more than 0.1 GPa.

| C (GPa) | xx | yy | zz | yz | xz | xy |
| --- | --- | --- | --- | --- | --- | --- |
| xx | 35.3 | 5.7 | 11.0 | 0.6 | −7.2 | −3.3 |
| yy | 5.7 | 27.7 | 4.3 | −2.2 | 0.4 | −1.7 |
| zz | 11.0 | 4.3 | 33.7 | −1.4 | −5.9 | −1.9 |
| yz | 0.6 | −2.2 | −1.4 | 10.5 | −1.4 | −0.9 |
| xz | −7.2 | 0.4 | −5.9 | −1.4 | 18.4 | 1.7 |
| xy | −3.3 | −1.7 | −1.9 | −0.9 | 1.7 | 11.8 |

Its least eigenvalue is 9.5 GPa, so it resists every strain. Its inverse is the compliance S, and one over the sum of S's upper left nine entries is the static bulk modulus under even pressure, 13.7 GPa.

#### Grüneisen parameters

The force constants were calculated again in each of the twelve strained cells. A mode with eigenvector e and angular frequency ω then has γᵢ = −⟨e|∂D/∂εᵢ|e⟩/(2ω²) = −∂ln ω/∂εᵢ, where D is the dynamical matrix, and its volume parameter is the mean of γ along x, y and z. The optical modes at Γ are these. Modes within 0.005 THz share their mean. No separate long-range electric term is added to the phonons, so the splitting of longitudinal from transverse optical modes is missing at Γ and rough near it.

| Mode | THz | Mostly | γ xx | γ yy | γ zz | γ volume |
| --- | --- | --- | --- | --- | --- | --- |
| 4 | 1.13 | Bi 62% | 3.36 | 3.58 | 1.88 | 2.94 |
| 5 | 1.18 | Bi 47% | 2.25 | 3.24 | 2.16 | 2.55 |
| 6 | 1.23 | Bi 60% | 1.84 | 3.40 | 2.31 | 2.52 |
| 7 | 1.27 | Bi 63% | 1.86 | 1.98 | 3.03 | 2.29 |
| 8 | 1.37 | Bi 59% | 1.87 | 2.73 | 3.48 | 2.69 |
| 9 | 1.39 | Bi 56% | 1.67 | 2.66 | 3.15 | 2.49 |
| 10 | 1.44 | Bi 52% | 2.62 | 3.04 | 1.75 | 2.47 |
| 11 | 1.48 | Bi 45% | 2.12 | 4.41 | 1.78 | 2.77 |
| 12 | 1.51 | Bi 51% | 2.28 | 2.81 | 4.11 | 3.06 |
| 13 | 1.61 | Bi 63% | 1.54 | 4.29 | 1.77 | 2.53 |
| 14 | 1.62 | Bi 55% | 2.14 | 3.84 | 3.49 | 3.16 |
| 15 | 1.71 | Bi 51% | 2.28 | 2.06 | 2.15 | 2.17 |
| 16 | 1.81 | F 42% | 2.85 | 2.89 | 1.79 | 2.51 |
| 17 | 1.89 | Bi 58% | 2.04 | 2.27 | 2.31 | 2.21 |
| 18 | 1.98 | F 60% | 1.96 | 2.07 | 3.36 | 2.46 |
| 19 | 2.02 | F 82% | 0.44 | 1.55 | 4.42 | 2.14 |
| 20 | 2.12 | F 88% | 2.58 | 3.03 | 2.30 | 2.64 |
| 21 | 2.30 | F 88% | 2.82 | 1.89 | 3.63 | 2.78 |
| 22 | 2.45 | F 96% | 3.22 | 3.91 | 1.61 | 2.91 |
| 23 | 2.54 | F 82% | 1.21 | 2.16 | 2.34 | 1.90 |
| 24 | 2.55 | F 95% | 2.42 | 2.70 | 3.19 | 2.77 |
| 25 | 2.62 | F 93% | 2.53 | 3.23 | 1.48 | 2.41 |
| 26 | 2.66 | F 91% | 2.17 | 3.42 | 1.85 | 2.48 |
| 27 | 2.71 | F 73% | 1.05 | 1.50 | 1.77 | 1.44 |
| 28 | 2.84 | F 81% | 2.60 | 1.33 | 1.74 | 1.89 |
| 29 | 2.95 | F 95% | 1.86 | 2.64 | 1.18 | 1.89 |
| 30 | 2.99 | F 88% | 1.09 | 2.16 | 1.49 | 1.58 |
| 31 | 3.10 | F 84% | 1.22 | 1.68 | 1.60 | 1.50 |
| 32 | 3.13 | F 88% | 1.20 | 2.28 | 1.41 | 1.63 |
| 33 | 3.20 | F 82% | 1.46 | 1.69 | 1.23 | 1.46 |
| 34 | 3.28 | F 79% | 1.61 | 1.61 | 1.05 | 1.42 |
| 35 | 3.38 | F 88% | 1.17 | 1.45 | 1.19 | 1.27 |
| 36 | 3.43 | F 93% | 1.30 | 1.40 | 0.84 | 1.18 |
| 37 | 3.47 | F 87% | 1.24 | 1.41 | 0.80 | 1.15 |
| 38 | 3.50 | F 76% | 1.62 | 0.88 | 1.04 | 1.18 |
| 39 | 3.59 | F 97% | 1.47 | 1.57 | 1.43 | 1.49 |
| 40 | 3.63 | F 88% | 1.53 | 1.65 | 1.21 | 1.46 |
| 41 | 3.75 | F 73% | 1.15 | 1.37 | 1.16 | 1.23 |
| 42 | 3.78 | F 79% | 1.82 | 0.98 | 1.12 | 1.31 |
| 43 | 3.83 | F 78% | 1.27 | 1.06 | 1.29 | 1.21 |
| 44 | 3.86 | F 83% | 1.48 | 0.72 | 1.10 | 1.10 |
| 45 | 3.92 | F 76% | 1.30 | 0.70 | 1.00 | 1.00 |
| 46 | 4.11 | F 82% | 1.21 | 0.73 | 0.96 | 0.97 |
| 47 | 4.12 | F 86% | 0.83 | 0.64 | 0.90 | 0.79 |
| 48 | 4.20 | F 84% | 0.75 | 0.83 | 1.01 | 0.86 |
| 49 | 4.25 | F 82% | 0.84 | 0.85 | 1.05 | 0.91 |
| 50 | 4.32 | F 89% | 1.15 | 0.93 | 0.90 | 0.99 |
| 51 | 4.44 | F 78% | 0.83 | 0.71 | 0.81 | 0.79 |
| 52 | 4.51 | F 94% | 0.95 | 0.80 | 0.94 | 0.90 |
| 53 | 4.68 | F 91% | 0.91 | 0.73 | 0.64 | 0.76 |
| 54 | 4.76 | F 89% | 0.55 | 0.53 | 0.41 | 0.49 |
| 55 | 4.78 | F 94% | 0.56 | 0.47 | 0.58 | 0.54 |
| 56 | 5.00 | F 93% | 0.69 | 0.73 | 0.71 | 0.71 |
| 57 | 5.01 | F 90% | 0.69 | 0.73 | 0.71 | 0.71 |
| 58 | 5.09 | F 95% | 0.97 | 0.65 | 0.62 | 0.75 |
| 59 | 5.21 | F 96% | 0.11 | 0.61 | 0.13 | 0.28 |
| 60 | 5.36 | F 93% | 0.46 | 0.57 | 0.46 | 0.49 |
| 61 | 5.46 | F 88% | 0.17 | 0.30 | 0.39 | 0.29 |
| 62 | 5.58 | F 95% | 0.44 | 0.50 | 0.36 | 0.43 |
| 63 | 5.64 | F 94% | 0.29 | 0.37 | 0.45 | 0.37 |
| 64 | 5.68 | F 94% | 0.28 | 0.37 | 0.33 | 0.33 |
| 65 | 5.73 | F 88% | 0.25 | 0.10 | 0.39 | 0.25 |
| 66 | 5.81 | F 92% | 0.35 | 0.23 | 0.51 | 0.36 |
| 67 | 5.85 | F 92% | 0.53 | 0.60 | 0.48 | 0.54 |
| 68 | 5.90 | F 90% | 0.30 | 0.37 | 0.26 | 0.31 |
| 69 | 5.95 | F 91% | 0.31 | 0.58 | 0.07 | 0.32 |
| 70 | 6.05 | F 90% | 0.41 | 0.65 | 0.13 | 0.40 |
| 71 | 6.08 | F 86% | 0.60 | 0.28 | 0.33 | 0.40 |
| 72 | 6.11 | F 91% | 0.44 | 0.56 | 0.49 | 0.50 |
| 73 | 6.23 | F 86% | 0.69 | 0.41 | 0.46 | 0.52 |
| 74 | 6.29 | F 92% | 0.28 | 0.35 | 0.13 | 0.26 |
| 75 | 6.37 | F 91% | 0.34 | 0.51 | 0.37 | 0.41 |
| 76 | 6.44 | F 87% | 0.20 | 0.43 | 0.49 | 0.37 |
| 77 | 6.52 | F 85% | 0.18 | 0.42 | 0.24 | 0.28 |
| 78 | 6.66 | F 92% | 0.21 | 0.75 | 0.25 | 0.40 |
| 79 | 6.80 | F 94% | 0.49 | 0.40 | 0.30 | 0.40 |
| 80 | 6.83 | F 87% | 0.19 | 0.38 | 0.19 | 0.25 |
| 81 | 6.90 | F 93% | 0.68 | 0.38 | 0.42 | 0.50 |
| 82 | 6.97 | F 93% | 0.23 | 0.46 | 0.34 | 0.35 |
| 83 | 7.06 | F 88% | 0.22 | 0.27 | 0.23 | 0.24 |
| 84 | 7.07 | F 88% | 0.57 | 0.33 | 0.36 | 0.42 |
| 85 | 7.18 | F 92% | 0.38 | 0.50 | 0.48 | 0.45 |
| 86 | 7.25 | F 86% | 0.45 | 0.46 | 0.25 | 0.39 |
| 87 | 7.36 | F 89% | 0.30 | 0.24 | 0.42 | 0.32 |
| 88 | 7.39 | F 95% | 0.40 | 0.26 | 0.39 | 0.35 |
| 89 | 7.48 | F 91% | 0.25 | 0.26 | 0.40 | 0.30 |
| 90 | 7.53 | F 96% | 0.48 | 0.41 | 0.38 | 0.42 |
| 91 | 7.65 | F 95% | 0.23 | 0.42 | 0.29 | 0.31 |
| 92 | 7.68 | F 98% | 0.35 | 0.45 | 0.35 | 0.38 |
| 93 | 7.79 | F 96% | 0.29 | 0.36 | 0.34 | 0.33 |
| 94 | 7.87 | F 94% | 0.22 | 0.31 | 0.37 | 0.30 |
| 95 | 8.18 | F 92% | 0.13 | 0.35 | 0.16 | 0.21 |
| 96 | 8.25 | F 86% | 0.26 | 0.29 | 0.14 | 0.23 |
| 97 | 8.34 | F 81% | 0.23 | 0.26 | 0.08 | 0.19 |
| 98 | 8.49 | F 82% | 0.29 | 0.16 | 0.28 | 0.24 |
| 99 | 8.68 | F 97% | 0.32 | 0.25 | 0.30 | 0.29 |
| 100 | 8.70 | F 97% | 0.27 | 0.36 | 0.31 | 0.32 |
| 101 | 9.39 | F 92% | 1.04 | 0.42 | 0.65 | 0.70 |
| 102 | 9.47 | F 92% | 0.87 | 0.45 | 0.48 | 0.60 |
| 103 | 9.74 | F 85% | 1.04 | 0.36 | 0.65 | 0.68 |
| 104 | 10.41 | F 91% | 0.51 | 0.32 | 0.31 | 0.38 |
| 105 | 12.98 | F 98% | 0.74 | 0.06 | 0.59 | 0.46 |
| 106 | 13.29 | F 98% | 0.54 | 0.04 | 0.46 | 0.35 |
| 107 | 13.62 | F 98% | 0.72 | 0.05 | 0.49 | 0.42 |
| 108 | 14.29 | F 99% | 0.45 | 0.09 | 0.31 | 0.28 |
| 109 | 14.54 | F 98% | 0.38 | 0.13 | 0.25 | 0.25 |
| 110 | 14.66 | F 99% | 0.57 | −0.04 | 0.48 | 0.34 |
| 111 | 15.33 | F 98% | 0.43 | 0.08 | 0.33 | 0.28 |
| 112 | 15.55 | F 98% | 0.32 | 0.11 | 0.40 | 0.28 |
| 113 | 17.36 | F 100% | 0.05 | 0.04 | 0.08 | 0.06 |
| 114 | 17.43 | F 100% | 0.07 | 0.02 | 0.09 | 0.06 |
| 115 | 17.54 | F 100% | 0.05 | 0.11 | 0.07 | 0.08 |
| 116 | 17.62 | F 100% | 0.05 | 0.11 | 0.07 | 0.07 |
| 117 | 18.26 | F 98% | 0.05 | 0.09 | 0.10 | 0.08 |
| 118 | 18.32 | F 99% | 0.06 | 0.08 | 0.10 | 0.08 |
| 119 | 18.42 | F 100% | 0.14 | 0.07 | 0.10 | 0.10 |
| 120 | 18.44 | F 99% | 0.11 | 0.11 | 0.13 | 0.12 |
| 121 | 18.46 | F 100% | 0.14 | 0.06 | 0.11 | 0.10 |
| 122 | 18.50 | F 100% | 0.12 | 0.14 | 0.14 | 0.13 |
| 123 | 18.85 | F 91% | 0.10 | 0.03 | 0.13 | 0.09 |
| 124 | 18.86 | F 91% | 0.10 | 0.09 | 0.11 | 0.10 |
| 125 | 18.88 | F 92% | 0.09 | 0.03 | 0.15 | 0.09 |
| 126 | 18.96 | F 87% | 0.08 | 0.04 | 0.10 | 0.07 |
| 127 | 19.00 | F 88% | 0.11 | 0.05 | 0.09 | 0.08 |
| 128 | 19.03 | F 86% | 0.07 | 0.04 | 0.06 | 0.05 |
| 129 | 19.08 | F 89% | 0.08 | 0.14 | 0.11 | 0.11 |
| 130 | 19.11 | F 86% | 0.06 | 0.07 | 0.06 | 0.06 |
| 131 | 19.23 | F 87% | 0.06 | 0.10 | 0.09 | 0.08 |
| 132 | 19.29 | F 86% | 0.11 | 0.06 | 0.07 | 0.08 |
| 133 | 19.34 | F 86% | 0.08 | 0.09 | 0.03 | 0.07 |
| 134 | 19.50 | F 86% | 0.08 | 0.12 | 0.11 | 0.10 |
| 135 | 19.53 | F 85% | 0.06 | 0.08 | 0.08 | 0.07 |
| 136 | 19.65 | F 85% | 0.06 | 0.07 | 0.06 | 0.06 |
| 137 | 20.01 | F 97% | 0.03 | 0.05 | 0.06 | 0.04 |
| 138 | 20.37 | F 84% | 0.03 | 0.00 | 0.02 | 0.02 |
| 139 | 20.75 | F 94% | 0.01 | 0.02 | 0.03 | 0.02 |
| 140 | 21.28 | F 90% | 0.05 | 0.07 | 0.11 | 0.08 |
| 141 | 21.44 | F 84% | 0.08 | 0.05 | 0.06 | 0.06 |
| 142 | 21.79 | F 88% | 0.10 | 0.08 | 0.09 | 0.09 |
| 143 | 22.08 | F 78% | 0.05 | 0.02 | 0.03 | 0.03 |
| 144 | 22.95 | F 96% | 0.06 | 0.06 | 0.09 | 0.07 |

Over the whole mesh, with the branches numbered by frequency at each wave vector:

| Branch | Range (THz) | Mean γ | Its standard deviation | Heat capacity at 300 K (k) | Mostly |
| --- | --- | --- | --- | --- | --- |
| 1 | 0.05 to 0.96 | 3.63 | 2.29 | 0.992 | Bi 54% |
| 2 | 0.19 to 1.04 | 3.07 | 0.46 | 0.999 | Bi 55% |
| 3 | 0.22 to 1.10 | 3.51 | 0.60 | 0.998 | Bi 55% |
| 4 | 0.85 to 1.18 | 3.04 | 0.38 | 0.998 | Bi 56% |
| 5 | 0.96 to 1.21 | 2.99 | 0.37 | 0.997 | Bi 56% |
| 6 | 1.01 to 1.26 | 2.85 | 0.34 | 0.997 | Bi 57% |
| 7 | 1.13 to 1.33 | 2.77 | 0.33 | 0.997 | Bi 59% |
| 8 | 1.22 to 1.40 | 2.77 | 0.28 | 0.996 | Bi 57% |
| 9 | 1.30 to 1.45 | 2.74 | 0.25 | 0.996 | Bi 58% |
| 10 | 1.33 to 1.47 | 2.71 | 0.23 | 0.996 | Bi 56% |
| 11 | 1.40 to 1.52 | 2.62 | 0.22 | 0.995 | Bi 55% |
| 12 | 1.45 to 1.58 | 2.49 | 0.26 | 0.995 | Bi 54% |
| 13 | 1.49 to 1.66 | 2.45 | 0.27 | 0.995 | Bi 54% |
| 14 | 1.55 to 1.68 | 2.45 | 0.24 | 0.994 | Bi 53% |
| 15 | 1.61 to 1.72 | 2.40 | 0.19 | 0.994 | Bi 49% |
| 16 | 1.69 to 1.83 | 2.45 | 0.16 | 0.994 | F 41% |
| 17 | 1.79 to 1.89 | 2.20 | 0.16 | 0.993 | Bi 51% |
| 18 | 1.90 to 2.00 | 2.32 | 0.17 | 0.992 | F 48% |
| 19 | 2.03 to 2.24 | 2.64 | 0.18 | 0.990 | F 89% |
| 20 | 2.12 to 2.36 | 2.66 | 0.17 | 0.989 | F 91% |
| 21 | 2.21 to 2.40 | 2.65 | 0.16 | 0.989 | F 92% |
| 22 | 2.33 to 2.45 | 2.54 | 0.15 | 0.988 | F 92% |
| 23 | 2.39 to 2.54 | 2.41 | 0.22 | 0.987 | F 89% |
| 24 | 2.44 to 2.60 | 2.34 | 0.25 | 0.986 | F 89% |
| 25 | 2.53 to 2.67 | 2.28 | 0.23 | 0.986 | F 87% |
| 26 | 2.62 to 2.74 | 2.01 | 0.19 | 0.985 | F 82% |
| 27 | 2.69 to 2.81 | 1.93 | 0.18 | 0.984 | F 83% |
| 28 | 2.74 to 2.89 | 1.86 | 0.15 | 0.983 | F 83% |
| 29 | 2.79 to 2.96 | 1.85 | 0.20 | 0.982 | F 87% |
| 30 | 2.90 to 3.09 | 1.85 | 0.16 | 0.981 | F 89% |
| 31 | 3.01 to 3.16 | 1.60 | 0.20 | 0.980 | F 87% |
| 32 | 3.13 to 3.23 | 1.46 | 0.18 | 0.979 | F 86% |
| 33 | 3.19 to 3.28 | 1.48 | 0.14 | 0.978 | F 86% |
| 34 | 3.24 to 3.35 | 1.43 | 0.14 | 0.977 | F 88% |
| 35 | 3.32 to 3.40 | 1.31 | 0.11 | 0.976 | F 86% |
| 36 | 3.36 to 3.46 | 1.29 | 0.12 | 0.976 | F 86% |
| 37 | 3.41 to 3.50 | 1.42 | 0.13 | 0.975 | F 89% |
| 38 | 3.45 to 3.57 | 1.39 | 0.16 | 0.974 | F 88% |
| 39 | 3.55 to 3.67 | 1.34 | 0.10 | 0.973 | F 87% |
| 40 | 3.62 to 3.71 | 1.36 | 0.12 | 0.972 | F 86% |
| 41 | 3.67 to 3.77 | 1.30 | 0.16 | 0.971 | F 83% |
| 42 | 3.74 to 3.81 | 1.24 | 0.09 | 0.970 | F 80% |
| 43 | 3.79 to 3.87 | 1.19 | 0.09 | 0.969 | F 78% |
| 44 | 3.83 to 3.94 | 1.11 | 0.10 | 0.968 | F 76% |
| 45 | 3.91 to 4.05 | 0.97 | 0.10 | 0.967 | F 80% |
| 46 | 3.94 to 4.14 | 0.90 | 0.08 | 0.966 | F 87% |
| 47 | 4.05 to 4.18 | 0.94 | 0.09 | 0.964 | F 85% |
| 48 | 4.14 to 4.28 | 0.90 | 0.09 | 0.963 | F 86% |
| 49 | 4.22 to 4.33 | 0.88 | 0.08 | 0.962 | F 87% |
| 50 | 4.29 to 4.39 | 0.87 | 0.09 | 0.961 | F 86% |
| 51 | 4.35 to 4.52 | 0.86 | 0.09 | 0.959 | F 88% |
| 52 | 4.45 to 4.68 | 0.72 | 0.11 | 0.957 | F 90% |
| 53 | 4.53 to 4.76 | 0.69 | 0.11 | 0.955 | F 90% |
| 54 | 4.70 to 4.85 | 0.70 | 0.12 | 0.953 | F 92% |
| 55 | 4.81 to 4.98 | 0.63 | 0.08 | 0.951 | F 91% |
| 56 | 4.90 to 5.03 | 0.58 | 0.08 | 0.949 | F 91% |
| 57 | 5.00 to 5.13 | 0.58 | 0.06 | 0.947 | F 91% |
| 58 | 5.08 to 5.23 | 0.56 | 0.08 | 0.945 | F 93% |
| 59 | 5.16 to 5.35 | 0.52 | 0.07 | 0.943 | F 94% |
| 60 | 5.28 to 5.46 | 0.39 | 0.07 | 0.941 | F 92% |
| 61 | 5.43 to 5.57 | 0.33 | 0.08 | 0.938 | F 91% |
| 62 | 5.52 to 5.63 | 0.37 | 0.05 | 0.936 | F 93% |
| 63 | 5.60 to 5.68 | 0.39 | 0.05 | 0.935 | F 93% |
| 64 | 5.65 to 5.75 | 0.40 | 0.05 | 0.933 | F 93% |
| 65 | 5.72 to 5.81 | 0.38 | 0.08 | 0.932 | F 91% |
| 66 | 5.79 to 5.90 | 0.39 | 0.06 | 0.930 | F 91% |
| 67 | 5.85 to 5.99 | 0.38 | 0.06 | 0.929 | F 91% |
| 68 | 5.91 to 6.05 | 0.37 | 0.09 | 0.927 | F 90% |
| 69 | 5.97 to 6.11 | 0.37 | 0.06 | 0.925 | F 90% |
| 70 | 6.05 to 6.18 | 0.37 | 0.06 | 0.924 | F 90% |
| 71 | 6.09 to 6.22 | 0.41 | 0.06 | 0.923 | F 91% |
| 72 | 6.12 to 6.28 | 0.40 | 0.07 | 0.921 | F 90% |
| 73 | 6.23 to 6.36 | 0.42 | 0.07 | 0.920 | F 90% |
| 74 | 6.30 to 6.42 | 0.43 | 0.06 | 0.918 | F 91% |
| 75 | 6.37 to 6.49 | 0.41 | 0.06 | 0.916 | F 90% |
| 76 | 6.43 to 6.59 | 0.42 | 0.07 | 0.915 | F 90% |
| 77 | 6.50 to 6.66 | 0.42 | 0.06 | 0.912 | F 90% |
| 78 | 6.60 to 6.74 | 0.42 | 0.05 | 0.910 | F 90% |
| 79 | 6.71 to 6.84 | 0.39 | 0.06 | 0.908 | F 91% |
| 80 | 6.77 to 6.90 | 0.34 | 0.07 | 0.906 | F 90% |
| 81 | 6.87 to 7.02 | 0.37 | 0.04 | 0.904 | F 90% |
| 82 | 6.94 to 7.07 | 0.34 | 0.04 | 0.902 | F 89% |
| 83 | 7.01 to 7.13 | 0.33 | 0.03 | 0.900 | F 89% |
| 84 | 7.08 to 7.20 | 0.35 | 0.05 | 0.898 | F 88% |
| 85 | 7.16 to 7.27 | 0.34 | 0.04 | 0.896 | F 87% |
| 86 | 7.23 to 7.35 | 0.34 | 0.03 | 0.894 | F 88% |
| 87 | 7.32 to 7.43 | 0.32 | 0.04 | 0.892 | F 89% |
| 88 | 7.40 to 7.48 | 0.34 | 0.03 | 0.890 | F 91% |
| 89 | 7.46 to 7.55 | 0.33 | 0.03 | 0.888 | F 92% |
| 90 | 7.53 to 7.62 | 0.38 | 0.03 | 0.886 | F 95% |
| 91 | 7.60 to 7.66 | 0.37 | 0.04 | 0.885 | F 97% |
| 92 | 7.65 to 7.72 | 0.39 | 0.02 | 0.883 | F 97% |
| 93 | 7.79 to 7.85 | 0.35 | 0.02 | 0.879 | F 96% |
| 94 | 7.86 to 7.89 | 0.32 | 0.01 | 0.878 | F 95% |
| 95 | 8.16 to 8.25 | 0.20 | 0.01 | 0.868 | F 91% |
| 96 | 8.26 to 8.32 | 0.24 | 0.01 | 0.866 | F 87% |
| 97 | 8.33 to 8.45 | 0.20 | 0.01 | 0.863 | F 84% |
| 98 | 8.49 to 8.59 | 0.21 | 0.02 | 0.858 | F 81% |
| 99 | 8.66 to 8.69 | 0.29 | 0.01 | 0.854 | F 96% |
| 100 | 8.69 to 8.74 | 0.29 | 0.01 | 0.853 | F 95% |
| 101 | 9.40 to 9.44 | 0.63 | 0.05 | 0.830 | F 94% |
| 102 | 9.44 to 9.52 | 0.68 | 0.05 | 0.829 | F 90% |
| 103 | 9.74 to 9.84 | 0.67 | 0.01 | 0.819 | F 85% |
| 104 | 10.41 to 10.49 | 0.38 | 0.01 | 0.797 | F 90% |
| 105 | 12.99 to 13.15 | 0.44 | 0.01 | 0.704 | F 98% |
| 106 | 13.25 to 13.74 | 0.35 | 0.02 | 0.692 | F 98% |
| 107 | 13.63 to 14.13 | 0.38 | 0.03 | 0.675 | F 98% |
| 108 | 14.03 to 14.57 | 0.30 | 0.02 | 0.659 | F 98% |
| 109 | 14.44 to 14.73 | 0.27 | 0.03 | 0.647 | F 98% |
| 110 | 14.67 to 15.06 | 0.33 | 0.02 | 0.637 | F 99% |
| 111 | 15.33 to 15.62 | 0.27 | 0.02 | 0.615 | F 98% |
| 112 | 15.47 to 16.46 | 0.29 | 0.03 | 0.601 | F 98% |
| 113 | 17.36 to 17.44 | 0.06 | 0.00 | 0.544 | F 100% |
| 114 | 17.42 to 17.47 | 0.06 | 0.00 | 0.543 | F 100% |
| 115 | 17.49 to 17.54 | 0.07 | 0.00 | 0.540 | F 100% |
| 116 | 17.54 to 17.62 | 0.07 | 0.00 | 0.538 | F 100% |
| 117 | 18.25 to 18.32 | 0.08 | 0.00 | 0.513 | F 98% |
| 118 | 18.31 to 18.41 | 0.09 | 0.01 | 0.510 | F 99% |
| 119 | 18.41 to 18.42 | 0.10 | 0.00 | 0.508 | F 100% |
| 120 | 18.42 to 18.45 | 0.12 | 0.00 | 0.507 | F 99% |
| 121 | 18.46 to 18.47 | 0.11 | 0.00 | 0.506 | F 100% |
| 122 | 18.49 to 18.50 | 0.14 | 0.00 | 0.505 | F 100% |
| 123 | 18.83 to 18.86 | 0.10 | 0.01 | 0.493 | F 93% |
| 124 | 18.85 to 18.90 | 0.09 | 0.01 | 0.492 | F 92% |
| 125 | 18.88 to 18.96 | 0.09 | 0.01 | 0.490 | F 89% |
| 126 | 18.97 to 19.03 | 0.08 | 0.01 | 0.488 | F 88% |
| 127 | 19.00 to 19.06 | 0.07 | 0.01 | 0.487 | F 87% |
| 128 | 19.03 to 19.10 | 0.08 | 0.01 | 0.485 | F 88% |
| 129 | 19.07 to 19.15 | 0.08 | 0.01 | 0.484 | F 87% |
| 130 | 19.10 to 19.24 | 0.08 | 0.01 | 0.482 | F 87% |
| 131 | 19.21 to 19.31 | 0.08 | 0.01 | 0.479 | F 86% |
| 132 | 19.28 to 19.37 | 0.08 | 0.01 | 0.477 | F 86% |
| 133 | 19.34 to 19.45 | 0.09 | 0.01 | 0.474 | F 86% |
| 134 | 19.45 to 19.56 | 0.09 | 0.01 | 0.470 | F 86% |
| 135 | 19.53 to 19.66 | 0.08 | 0.01 | 0.467 | F 86% |
| 136 | 19.65 to 19.82 | 0.08 | 0.01 | 0.463 | F 85% |
| 137 | 20.00 to 20.08 | 0.04 | 0.00 | 0.453 | F 96% |
| 138 | 20.34 to 20.69 | 0.02 | 0.01 | 0.439 | F 85% |
| 139 | 20.75 to 20.90 | 0.03 | 0.00 | 0.427 | F 94% |
| 140 | 21.28 to 21.39 | 0.08 | 0.01 | 0.410 | F 89% |
| 141 | 21.43 to 21.49 | 0.06 | 0.00 | 0.407 | F 84% |
| 142 | 21.76 to 22.00 | 0.09 | 0.01 | 0.394 | F 88% |
| 143 | 22.07 to 22.23 | 0.03 | 0.01 | 0.386 | F 78% |
| 144 | 22.95 to 23.01 | 0.07 | 0.00 | 0.360 | F 96% |

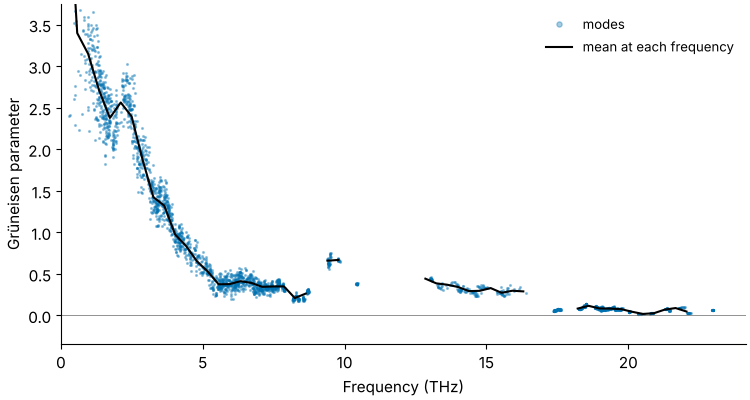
The volume Grüneisen parameters of 2,500 modes of ordering F3-4 picked at random from the mesh, of which 5 lie outside the plot. A positive one softens as the crystal swells. Modes with a negative one hold 0.0% of the heat capacity at 300 K.

#### Expansion to first order

Warming at a fixed cell builds up a thermal pressure, positive in compression, whose slope with temperature is Σ c·γᵢ/V over the modes, where c is a mode's heat capacity. Letting the cell yield turns that into α = S·Σ c·γ/V. At 300 K, Cv = 2.4686 k per atom and V = 14.242 Å³ per atom, so Cv/V = 2.3931 MPa/K.

| Direction | γ, weighted by heat capacity | Thermal pressure's slope (MPa/K) | α (10⁻⁶/K) |
| --- | --- | --- | --- |
| xx | 1.021 | 2.442 | 50.15 |
| yy | 1.106 | 2.647 | 81.43 |
| zz | 0.992 | 2.375 | 55.02 |
| yz | 0.043 | 0.104 | 39.73 |
| xz | 0.056 | 0.134 | 42.64 |
| xy | 0.023 | 0.054 | 35.69 |

The first three add up to a volume coefficient of 186.6×10⁻⁶/K, and the shears are engineering strains. The tensor's principal values are 31.1, 50.8, 104.7×10⁻⁶/K. Zero-point motion alone swells the static cell by 1.55% in volume. The heat capacity at constant pressure adds T·V·α·C·α, which is 0.1487 k per atom at 300 K.

| T (K) | γ = αBV/Cv | α along a (10⁻⁶/K) | along b | along c | α volume | Volume over the static one (%) | Cp (J/(K mol of atoms)) |
| --- | --- | --- | --- | --- | --- | --- | --- |
| 30 | 2.654 | 18.26 | 35.77 | 33.33 | 71.09 | 1.640 | 3.164 |
| 40 | 2.373 | 24.14 | 47.21 | 44.02 | 94.22 | 1.723 | 4.706 |
| 50 | 2.139 | 28.76 | 55.70 | 51.97 | 111.86 | 1.826 | 6.218 |
| 75 | 1.752 | 36.46 | 69.04 | 64.35 | 140.25 | 2.145 | 9.579 |
| 100 | 1.543 | 40.92 | 76.36 | 70.98 | 156.15 | 2.517 | 12.175 |
| 125 | 1.415 | 43.72 | 80.71 | 74.86 | 165.84 | 2.921 | 14.178 |
| 150 | 1.324 | 45.61 | 83.46 | 77.30 | 172.17 | 3.344 | 15.804 |
| 200 | 1.200 | 47.96 | 86.60 | 80.10 | 179.75 | 4.226 | 18.365 |
| 250 | 1.120 | 49.30 | 88.26 | 81.61 | 183.99 | 5.136 | 20.292 |
| 300 | 1.068 | 50.15 | 89.24 | 82.52 | 186.61 | 6.063 | 21.761 |

Under 30 K the mesh is too coarse for the few modes that count. By 350 K the strain from warming has passed 1.7% in the mean or 3% in one direction, and a theory of first order gives no value.

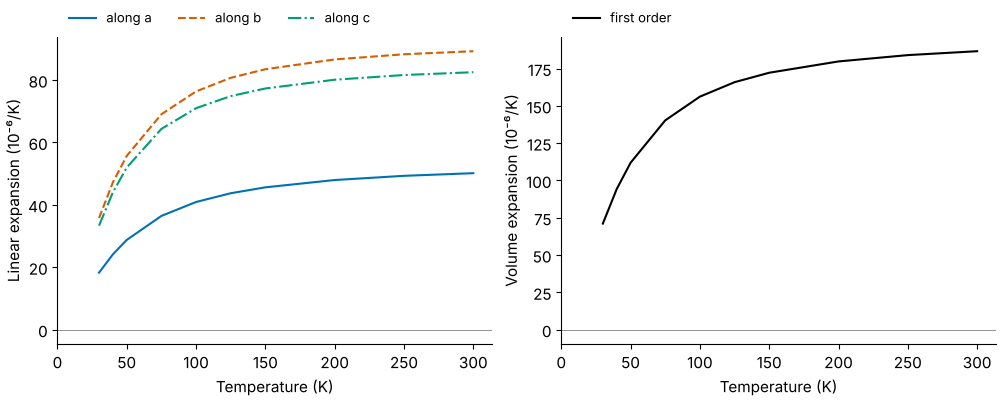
The coefficients of thermal expansion of ordering F3-4, along the conventional cell's axes to first order (left) and of its volume (right). The first-order curves end before the strain from warming passes 1.7% in the mean or 3% in one direction.

#### The quasi-harmonic approximation over volume

At each of these volumes the cell's shape and the atoms were relaxed in the static potential, and the phonons were calculated again. Energies are in meV per atom, the static one being measured from the static minimum.

| Change (%) | Volume (Å³/atom) | Static energy | Static pressure (GPa) | Lowest mode (THz) | Mean (THz) | Phonons' free energy at 0 K | 300 K | 600 K | 900 K | In the fit |
| --- | --- | --- | --- | --- | --- | --- | --- | --- | --- | --- |
| −3.5 | 13.743 | 0.86 | 0.592 | 0.16 | 8.663 | 53.74 | 9.75 | −101.57 | −250.66 | no |
| −2.0 | 13.957 | 0.26 | 0.309 | 0.14 | 8.608 | 53.40 | 8.58 | −103.84 | −254.04 | no |
| −1.0 | 14.099 | 0.06 | 0.146 | 0.14 | 8.575 | 53.19 | 7.81 | −105.33 | −256.25 | no |
| 0.0 | 14.242 | 0.00 | 0.000 | 0.06 | 8.543 | 53.00 | 7.07 | −106.74 | −258.36 | no |
| 1.0 | 14.384 | 0.06 | −0.129 | 0.13i | 8.514 | 52.82 | 6.35 | −108.15 | −260.45 | no |
| 2.0 | 14.527 | 0.22 | −0.243 | 0.18i | 8.486 | 52.64 | 5.67 | −109.46 | −262.40 | no |
| 3.5 | 14.740 | 0.65 | −0.390 | 0.22i | 8.447 | 52.40 | 4.61 | −111.52 | −265.47 | no |
| 5.0 | 14.954 | 1.25 | −0.510 | 0.27i | 8.412 | 52.19 | 3.63 | −113.44 | −268.34 | no |
| 7.0 | 15.239 | 2.28 | −0.635 | 0.32i | 8.370 | 51.93 | 2.34 | −115.95 | −272.07 | no |
| 9.5 | 15.595 | 3.82 | −0.746 | 0.39i | 8.325 | 51.65 | 0.77 | −119.03 | −276.68 | no |

Modes that are imaginary or under 0.1 THz are left out of the sums, and take their entropy with them. So the fit uses the longest run of volumes round the static one in which a real lowest mode keeps a third of its frequency, the share that is left out changes by under 0.05%, the cell relaxed, and the results lie on smooth curves.

Fewer than five volumes remain, or the least free energy lies outside them even at 0 K, so this route gives no value.

#### Error bars

The first-order calculation was repeated with a supercell of 1248 atoms, a mesh of 6×4×4 and strains of ±1.0%. Its lowest mode is 0.17i THz. At 300 K the two runs give the following.

| Run | α along a (10⁻⁶/K) | along b | along c | α volume | γ = αBV/Cv | Static B (GPa) | Cp (J/(K mol of atoms)) | Entropy (J/(K mol of atoms)) |
| --- | --- | --- | --- | --- | --- | --- | --- | --- |
| Main | 50.15 | 89.24 | 82.52 | 186.61 | 1.07 | 13.70 | 21.76 | 28.18 |
| Repeated | 51.30 | 90.39 | 85.00 | 191.38 | 1.10 | 13.75 | 21.82 | 28.15 |

| Value | Source | Arithmetic | Change |
| --- | --- | --- | --- |
| Volume expansion, first order (10⁻⁶/K) | supercell, mesh and strain | 191.38 − 186.61 | 4.77 |
| Grüneisen parameter, αBV/Cv | supercell, mesh and strain | 1.10 − 1.07 | 0.03 |
| Cp (J/(K mol of atoms)) | supercell, mesh and strain | 21.82 − 21.76 | 0.06 |
| Cp (J/(K mol of atoms)) | the expansion's bar | 2 × 4.77/186.61 × 1.24, which is Cp − Cv | 0.06 |
| Vibrational entropy (J/(K mol of atoms)) | supercell, mesh and strain | 28.15 − 28.18 | −0.03 |
| Static bulk modulus (GPa) | supercell, mesh and strain | 13.75 − 13.70 | 0.05 |

A value's bar is the root of the sum of the squares of its changes, and at least one in the last place that is printed.

### Ordering F3-9

The ordering (P1, 48 atoms) was taken from DFT and relaxed again in the learned potential, since phonons need a structure at rest in the forces that are used. Its volume went from 13.876 to 14.250 Å³ per atom, a change of 2.7%, and the furthest that an atom moved within the cell was 0.102 Å. The conventional cell is then a = 7.682, b = 9.970 and c = 10.437 Å, with α = 66.0°, β = 76.8° and γ = 70.4°.

The force constants come from moving each of the 48 atoms of the primitive cell by ±0.02 Å along three axes, in a supercell of 3120 atoms whose shortest repeat is 38.0 Å. On a mesh of 8×6×6 wave vectors, which avoids Γ, the frequencies reach 22.95 THz and average 8.54 THz. The lowest is 0.14 THz, so none is imaginary.

The mesh's modes are spread as follows, per atom of the crystal. Each mode is divided among the elements by their shares of its kinetic energy.

| Frequency (THz) | All | F | Sb | Ta | Bi |
| --- | --- | --- | --- | --- | --- |
| 0.00 to 0.77 | 0.0246 | 0.0080 | 0.0012 | 0.0020 | 0.0133 |
| 0.77 to 1.53 | 0.2215 | 0.0743 | 0.0090 | 0.0157 | 0.1225 |
| 1.53 to 2.30 | 0.1732 | 0.0885 | 0.0090 | 0.0088 | 0.0670 |
| 2.30 to 3.06 | 0.2105 | 0.1831 | 0.0018 | 0.0023 | 0.0233 |
| 3.06 to 3.83 | 0.2462 | 0.2147 | 0.0040 | 0.0078 | 0.0198 |
| 3.83 to 4.59 | 0.2120 | 0.1766 | 0.0076 | 0.0063 | 0.0215 |
| 4.59 to 5.36 | 0.1450 | 0.1337 | 0.0012 | 0.0018 | 0.0083 |
| 5.36 to 6.12 | 0.2205 | 0.2020 | 0.0011 | 0.0023 | 0.0151 |
| 6.12 to 6.89 | 0.2146 | 0.1946 | 0.0015 | 0.0022 | 0.0162 |
| 6.89 to 7.65 | 0.2135 | 0.1914 | 0.0010 | 0.0049 | 0.0163 |
| 7.65 to 8.42 | 0.1295 | 0.1183 | 0.0084 | 0.0004 | 0.0024 |
| 8.42 to 9.18 | 0.0723 | 0.0660 | 0.0054 | 0.0001 | 0.0008 |
| 9.18 to 9.95 | 0.0833 | 0.0749 | 0.0002 | 0.0000 | 0.0082 |
| 12.24 to 13.01 | 0.0184 | 0.0180 | 0.0000 | 0.0000 | 0.0004 |
| 13.01 to 13.77 | 0.0279 | 0.0273 | 0.0000 | 0.0000 | 0.0006 |
| 13.77 to 14.54 | 0.0490 | 0.0482 | 0.0000 | 0.0001 | 0.0007 |
| 14.54 to 15.30 | 0.0297 | 0.0292 | 0.0000 | 0.0001 | 0.0004 |
| 15.30 to 16.07 | 0.0333 | 0.0326 | 0.0002 | 0.0002 | 0.0003 |
| 16.07 to 16.84 | 0.0084 | 0.0082 | 0.0001 | 0.0000 | 0.0001 |
| 16.84 to 17.60 | 0.0829 | 0.0828 | 0.0000 | 0.0000 | 0.0001 |
| 17.60 to 18.37 | 0.0415 | 0.0408 | 0.0000 | 0.0000 | 0.0007 |
| 18.37 to 19.13 | 0.2144 | 0.1996 | 0.0000 | 0.0001 | 0.0147 |
| 19.13 to 19.90 | 0.1612 | 0.1391 | 0.0001 | 0.0003 | 0.0217 |
| 19.90 to 20.66 | 0.0394 | 0.0356 | 0.0006 | 0.0027 | 0.0005 |
| 20.66 to 21.43 | 0.0470 | 0.0427 | 0.0026 | 0.0015 | 0.0002 |
| 21.43 to 22.19 | 0.0558 | 0.0467 | 0.0067 | 0.0023 | 0.0002 |
| 22.19 to 22.96 | 0.0245 | 0.0229 | 0.0007 | 0.0008 | 0.0000 |

#### Heat capacity and entropy

With x = hν/kT, a mode adds k·x²eˣ/(eˣ − 1)² to the heat capacity, k[x/(eˣ − 1) − ln(1 − e⁻ˣ)] to the entropy, and hν/2 + kT ln(1 − e⁻ˣ) to the free energy. These are averaged over the mesh, and given per atom. The mean square frequency is 116.12 THz², which corresponds to a Debye temperature of (h/k)·√(5⟨ν²⟩/3) = 668 K.

| T (K) | Free energy (meV) | Energy (meV) | Entropy (k) | Cv (k) | Cv (J/(g K)) |
| --- | --- | --- | --- | --- | --- |
| 0 | 52.99 | 52.99 | 0.0000 | 0.0000 | 0.0000 |
| 30 | 52.82 | 53.35 | 0.2032 | 0.3799 | 0.0654 |
| 40 | 52.59 | 53.75 | 0.3375 | 0.5621 | 0.0968 |
| 50 | 52.24 | 54.31 | 0.4821 | 0.7397 | 0.1274 |
| 75 | 50.79 | 56.35 | 0.8591 | 1.1311 | 0.1949 |
| 100 | 48.54 | 59.12 | 1.2275 | 1.4297 | 0.2463 |
| 125 | 45.52 | 62.45 | 1.5719 | 1.6564 | 0.2854 |
| 150 | 41.79 | 66.22 | 1.8905 | 1.8376 | 0.3166 |
| 200 | 32.39 | 74.78 | 2.4595 | 2.1170 | 0.3647 |
| 250 | 20.70 | 84.36 | 2.9550 | 2.3203 | 0.3997 |
| 300 | 7.01 | 94.69 | 3.3918 | 2.4688 | 0.4253 |
| 350 | −8.46 | 105.58 | 3.7810 | 2.5777 | 0.4441 |
| 400 | −25.52 | 116.86 | 4.1308 | 2.6585 | 0.4580 |
| 450 | −44.01 | 128.46 | 4.4476 | 2.7194 | 0.4685 |
| 500 | −63.81 | 140.28 | 4.7366 | 2.7660 | 0.4765 |
| 600 | −106.88 | 164.42 | 5.2471 | 2.8310 | 0.4877 |
| 700 | −154.04 | 189.00 | 5.6869 | 2.8728 | 0.4949 |
| 800 | −204.74 | 213.89 | 6.0724 | 2.9010 | 0.4998 |
| 900 | −258.57 | 238.98 | 6.4153 | 2.9209 | 0.5032 |
| 1000 | −315.20 | 264.21 | 6.7239 | 2.9354 | 0.5057 |

#### Stiffness

The cell was strained by ±0.6% in each of the six Voigt directions, with shears as engineering strains, and its atoms were relaxed each time. x, y and z are the Cartesian axes in which the conventional cell's unit vectors are a = (1.000, 0.000, 0.000), b = (0.335, 0.942, 0.000), c = (0.228, 0.351, 0.908). Stresses are in GPa, and positive in tension.

| Strain | xx | yy | zz | yz | xz | xy | Energy (meV/atom) | Largest shift (Å) |
| --- | --- | --- | --- | --- | --- | --- | --- | --- |
| +xx | 0.200 | 0.033 | 0.060 | 0.001 | −0.042 | −0.017 | 0.054 | 0.021 |
| −xx | −0.221 | −0.038 | −0.066 | −0.002 | 0.044 | 0.018 | 0.057 | 0.021 |
| +yy | 0.034 | 0.155 | 0.024 | −0.012 | 0.002 | −0.007 | 0.042 | 0.014 |
| −yy | −0.037 | −0.173 | −0.026 | 0.013 | −0.002 | 0.008 | 0.045 | 0.013 |
| +zz | 0.060 | 0.023 | 0.190 | −0.009 | −0.034 | −0.013 | 0.051 | 0.019 |
| −zz | −0.066 | −0.028 | −0.211 | 0.010 | 0.033 | 0.013 | 0.055 | 0.017 |
| +yz | 0.001 | −0.013 | −0.011 | 0.062 | −0.006 | −0.004 | 0.016 | 0.010 |
| −yz | −0.002 | 0.012 | 0.008 | −0.062 | 0.006 | 0.004 | 0.016 | 0.010 |
| +xz | −0.044 | 0.001 | −0.036 | −0.007 | 0.110 | 0.010 | 0.029 | 0.014 |
| −xz | 0.041 | −0.003 | 0.032 | 0.005 | −0.110 | −0.010 | 0.029 | 0.014 |
| +xy | −0.019 | −0.009 | −0.014 | −0.004 | 0.010 | 0.072 | 0.019 | 0.012 |
| −xy | 0.015 | 0.006 | 0.012 | 0.004 | −0.010 | −0.072 | 0.019 | 0.012 |

Each column of the stiffness is the difference between two such stresses over 0.012. So C₁₁ = (0.200 − (−0.221))/0.012 = 35.0 GPa. Making the matrix symmetric and giving it the relaxed structure's symmetry changes no entry by more than 0.1 GPa.

| C (GPa) | xx | yy | zz | yz | xz | xy |
| --- | --- | --- | --- | --- | --- | --- |
| xx | 35.0 | 6.0 | 10.5 | 0.2 | −7.1 | −2.9 |
| yy | 6.0 | 27.3 | 4.2 | −2.1 | 0.3 | −1.3 |
| zz | 10.5 | 4.2 | 33.5 | −1.6 | −5.6 | −2.2 |
| yz | 0.2 | −2.1 | −1.6 | 10.3 | −1.0 | −0.7 |
| xz | −7.1 | 0.3 | −5.6 | −1.0 | 18.3 | 1.7 |
| xy | −2.9 | −1.3 | −2.2 | −0.7 | 1.7 | 12.0 |

Its least eigenvalue is 9.5 GPa, so it resists every strain. Its inverse is the compliance S, and one over the sum of S's upper left nine entries is the static bulk modulus under even pressure, 13.6 GPa.

#### Grüneisen parameters

The force constants were calculated again in each of the twelve strained cells. A mode with eigenvector e and angular frequency ω then has γᵢ = −⟨e|∂D/∂εᵢ|e⟩/(2ω²) = −∂ln ω/∂εᵢ, where D is the dynamical matrix, and its volume parameter is the mean of γ along x, y and z. The optical modes at Γ are these. Modes within 0.005 THz share their mean. No separate long-range electric term is added to the phonons, so the splitting of longitudinal from transverse optical modes is missing at Γ and rough near it.

| Mode | THz | Mostly | γ xx | γ yy | γ zz | γ volume |
| --- | --- | --- | --- | --- | --- | --- |
| 4 | 1.15 | Bi 50% | 2.41 | 3.29 | 2.37 | 2.69 |
| 5 | 1.17 | Bi 56% | 3.76 | 3.03 | 2.15 | 2.98 |
| 6 | 1.21 | Bi 68% | 1.65 | 4.56 | 2.11 | 2.77 |
| 7 | 1.27 | Bi 55% | 2.04 | 1.85 | 3.51 | 2.47 |
| 8 | 1.38 | Bi 63% | 1.43 | 1.79 | 3.54 | 2.25 |
| 9 | 1.39 | Bi 53% | 1.87 | 2.47 | 3.96 | 2.77 |
| 10 | 1.44 | Bi 52% | 1.85 | 4.67 | 0.96 | 2.49 |
| 11 | 1.46 | F 39% | 2.88 | 3.88 | 1.82 | 2.86 |
| 12 | 1.52 | Bi 47% | 2.65 | 2.34 | 4.48 | 3.15 |
| 13 | 1.59 | Bi 68% | 1.08 | 4.50 | 2.74 | 2.77 |
| 14 | 1.64 | Bi 54% | 1.88 | 3.39 | 1.38 | 2.22 |
| 15 | 1.71 | Bi 49% | 2.54 | 2.51 | 2.14 | 2.40 |
| 16 | 1.75 | F 43% | 2.46 | 2.37 | 2.82 | 2.55 |
| 17 | 1.87 | Bi 56% | 2.06 | 2.53 | 2.34 | 2.31 |
| 18 | 1.98 | Bi 51% | 2.17 | 1.68 | 2.60 | 2.15 |
| 19 | 2.02 | F 88% | 0.38 | 1.85 | 5.21 | 2.48 |
| 20 | 2.11 | F 95% | 2.19 | 3.57 | 2.42 | 2.72 |
| 21 | 2.30 | F 87% | 2.77 | 2.02 | 3.86 | 2.88 |
| 22 | 2.44 | F 94% | 2.86 | 4.19 | 1.47 | 2.84 |
| 23 | 2.53 | F 89% | 1.57 | 2.58 | 2.70 | 2.28 |
| 24 | 2.54 | F 94% | 2.48 | 3.02 | 3.26 | 2.92 |
| 25 | 2.60 | F 90% | 1.98 | 2.94 | 1.51 | 2.14 |
| 26 | 2.64 | F 92% | 2.43 | 2.80 | 1.76 | 2.33 |
| 27 | 2.69 | F 70% | 1.01 | 1.60 | 1.30 | 1.30 |
| 28 | 2.81 | F 79% | 2.90 | 1.27 | 2.07 | 2.08 |
| 29 | 2.93 | F 95% | 1.81 | 2.68 | 1.53 | 2.01 |
| 30 | 3.00 | F 91% | 1.26 | 2.45 | 1.96 | 1.89 |
| 31 | 3.06 | F 86% | 1.39 | 1.88 | 1.58 | 1.62 |
| 32 | 3.14 | F 83% | 1.45 | 1.85 | 1.02 | 1.44 |
| 33 | 3.17 | F 85% | 1.75 | 1.39 | 1.21 | 1.45 |
| 34 | 3.34 | F 88% | 1.67 | 1.82 | 0.99 | 1.49 |
| 35 | 3.41 | F 87% | 1.31 | 0.95 | 1.34 | 1.20 |
| 36 | 3.45 | F 88% | 1.40 | 1.18 | 1.24 | 1.27 |
| 37 | 3.47 | F 81% | 0.85 | 1.55 | 0.70 | 1.03 |
| 38 | 3.50 | F 88% | 1.38 | 1.34 | 0.64 | 1.12 |
| 39 | 3.57 | F 86% | 1.58 | 1.24 | 1.24 | 1.35 |
| 40 | 3.65 | F 88% | 1.38 | 1.57 | 1.45 | 1.47 |
| 41 | 3.73 | F 87% | 1.19 | 1.17 | 0.89 | 1.08 |
| 42 | 3.77 | F 81% | 1.83 | 1.66 | 1.12 | 1.54 |
| 43 | 3.80 | F 79% | 1.35 | 1.08 | 1.54 | 1.32 |
| 44 | 3.99 | F 76% | 1.16 | 0.95 | 1.16 | 1.09 |
| 45 | 4.02 | F 70% | 1.52 | 0.84 | 1.17 | 1.18 |
| 46 | 4.10 | F 87% | 0.77 | 0.68 | 0.98 | 0.81 |
| 47 | 4.11 | F 86% | 1.06 | 0.83 | 1.12 | 1.01 |
| 48 | 4.19 | F 80% | 1.08 | 0.66 | 0.94 | 0.89 |
| 49 | 4.32 | F 74% | 0.77 | 0.54 | 0.64 | 0.65 |
| 50 | 4.35 | F 90% | 0.88 | 0.91 | 1.40 | 1.06 |
| 51 | 4.37 | F 81% | 1.34 | 0.64 | 0.84 | 0.94 |
| 52 | 4.48 | F 94% | 0.75 | 0.61 | 0.74 | 0.70 |
| 53 | 4.54 | F 96% | 0.94 | 0.98 | 1.15 | 1.02 |
| 54 | 4.75 | F 95% | 0.98 | 0.86 | 0.68 | 0.84 |
| 55 | 4.84 | F 93% | 0.68 | 0.73 | 0.51 | 0.64 |
| 56 | 4.92 | F 88% | 0.12 | 0.57 | 0.45 | 0.38 |
| 57 | 4.97 | F 93% | 0.71 | 0.80 | 0.51 | 0.67 |
| 58 | 5.10 | F 95% | 0.76 | 0.92 | 0.66 | 0.78 |
| 59 | 5.30 | F 93% | 0.55 | 0.72 | 0.27 | 0.52 |
| 60 | 5.35 | F 90% | 0.10 | 0.29 | 0.16 | 0.19 |
| 61 | 5.46 | F 94% | 0.15 | 0.39 | 0.22 | 0.25 |
| 62 | 5.55 | F 88% | 0.37 | 0.12 | 0.45 | 0.31 |
| 63 | 5.61 | F 94% | 0.27 | 0.11 | 0.60 | 0.32 |
| 64 | 5.64 | F 93% | 0.44 | 0.43 | 0.19 | 0.35 |
| 65 | 5.65 | F 93% | 0.35 | 0.11 | 0.38 | 0.28 |
| 66 | 5.72 | F 94% | 0.41 | 0.30 | 0.40 | 0.37 |
| 67 | 5.89 | F 93% | 0.48 | 0.65 | 0.12 | 0.42 |
| 68 | 5.93 | F 89% | 0.70 | 0.39 | 0.27 | 0.45 |
| 69 | 6.00 | F 90% | 0.45 | 0.56 | 0.07 | 0.36 |
| 70 | 6.03 | F 91% | 0.45 | 0.46 | 0.47 | 0.46 |
| 71 | 6.07 | F 85% | 0.35 | 0.29 | 0.25 | 0.30 |
| 72 | 6.23 | F 89% | 0.54 | 0.49 | 0.32 | 0.45 |
| 73 | 6.25 | F 87% | 0.52 | 0.44 | 0.35 | 0.44 |
| 74 | 6.29 | F 94% | 0.38 | 0.42 | 0.60 | 0.47 |
| 75 | 6.38 | F 87% | 0.12 | 0.46 | 0.17 | 0.25 |
| 76 | 6.49 | F 91% | 0.29 | 0.42 | 0.38 | 0.36 |
| 77 | 6.51 | F 85% | 0.05 | 0.43 | 0.37 | 0.29 |
| 78 | 6.64 | F 92% | 0.13 | 0.46 | 0.19 | 0.26 |
| 79 | 6.74 | F 93% | 0.32 | 0.67 | 0.29 | 0.43 |
| 80 | 6.74 | F 95% | 0.26 | 0.74 | 0.34 | 0.45 |
| 81 | 6.89 | F 87% | 0.24 | 0.46 | 0.39 | 0.36 |
| 82 | 7.00 | F 85% | 0.53 | 0.40 | 0.32 | 0.41 |
| 83 | 7.09 | F 84% | 0.42 | 0.36 | 0.38 | 0.39 |
| 84 | 7.13 | F 92% | 0.24 | 0.40 | 0.18 | 0.27 |
| 85 | 7.16 | F 90% | 0.38 | 0.29 | 0.31 | 0.32 |
| 86 | 7.27 | F 95% | 0.44 | 0.39 | 0.34 | 0.39 |
| 87 | 7.35 | F 92% | 0.30 | 0.25 | 0.34 | 0.30 |
| 88 | 7.41 | F 91% | 0.42 | 0.25 | 0.34 | 0.34 |
| 89 | 7.50 | F 89% | 0.34 | 0.32 | 0.40 | 0.35 |
| 90 | 7.60 | F 96% | 0.29 | 0.36 | 0.37 | 0.34 |
| 91 | 7.70 | F 97% | 0.24 | 0.53 | 0.31 | 0.36 |
| 92 | 7.79 | F 97% | 0.41 | 0.28 | 0.39 | 0.36 |
| 93 | 7.86 | F 98% | 0.38 | 0.38 | 0.45 | 0.40 |
| 94 | 8.17 | F 82% | 0.19 | 0.18 | 0.19 | 0.18 |
| 95 | 8.20 | F 96% | 0.21 | 0.08 | 0.18 | 0.16 |
| 96 | 8.31 | F 82% | 0.27 | 0.14 | 0.16 | 0.19 |
| 97 | 8.38 | F 93% | 0.20 | 0.22 | 0.17 | 0.20 |
| 98 | 8.42 | F 74% | 0.09 | 0.21 | 0.17 | 0.16 |
| 99 | 8.69 | F 98% | 0.28 | 0.36 | 0.31 | 0.32 |
| 100 | 8.76 | F 99% | 0.27 | 0.43 | 0.29 | 0.33 |
| 101 | 9.34 | F 96% | 0.85 | 0.45 | 0.51 | 0.60 |
| 102 | 9.49 | F 93% | 0.87 | 0.44 | 0.55 | 0.62 |
| 103 | 9.56 | F 87% | 0.90 | 0.37 | 0.54 | 0.60 |
| 104 | 9.78 | F 85% | 0.89 | 0.39 | 0.54 | 0.61 |
| 105 | 12.95 | F 98% | 0.66 | 0.08 | 0.50 | 0.41 |
| 106 | 13.01 | F 97% | 0.67 | 0.00 | 0.59 | 0.42 |
| 107 | 13.68 | F 99% | 0.62 | 0.01 | 0.41 | 0.35 |
| 108 | 14.26 | F 99% | 0.52 | 0.05 | 0.38 | 0.32 |
| 109 | 14.47 | F 99% | 0.34 | 0.13 | 0.23 | 0.23 |
| 110 | 14.59 | F 99% | 0.27 | 0.11 | 0.25 | 0.21 |
| 111 | 15.47 | F 98% | 0.60 | 0.03 | 0.40 | 0.34 |
| 112 | 15.80 | F 98% | 0.41 | 0.06 | 0.33 | 0.27 |
| 113 | 17.35 | F 100% | 0.06 | 0.02 | 0.09 | 0.06 |
| 114 | 17.43 | F 100% | 0.08 | 0.03 | 0.09 | 0.06 |
| 115 | 17.56 | F 100% | 0.04 | 0.10 | 0.06 | 0.06 |
| 116 | 17.59 | F 100% | 0.04 | 0.10 | 0.06 | 0.07 |
| 117 | 18.17 | F 98% | 0.04 | 0.06 | 0.09 | 0.06 |
| 118 | 18.36 | F 99% | 0.06 | 0.13 | 0.09 | 0.09 |
| 119 | 18.41 | F 100% | 0.14 | 0.06 | 0.11 | 0.10 |
| 120 | 18.44 | F 100% | 0.13 | 0.08 | 0.11 | 0.11 |
| 121 | 18.48 | F 100% | 0.13 | 0.11 | 0.14 | 0.12 |
| 122 | 18.50 | F 100% | 0.14 | 0.13 | 0.15 | 0.14 |
| 123 | 18.84 | F 87% | 0.08 | 0.06 | 0.07 | 0.07 |
| 124 | 18.89 | F 90% | 0.10 | 0.06 | 0.14 | 0.10 |
| 125 | 18.93 | F 93% | 0.13 | 0.06 | 0.18 | 0.12 |
| 126 | 18.97 | F 88% | 0.09 | 0.07 | 0.11 | 0.09 |
| 127 | 19.03 | F 87% | 0.07 | 0.03 | 0.09 | 0.07 |
| 128 | 19.04 | F 88% | 0.13 | 0.03 | 0.09 | 0.08 |
| 129 | 19.07 | F 88% | 0.10 | 0.08 | 0.10 | 0.09 |
| 130 | 19.17 | F 87% | 0.11 | 0.10 | 0.07 | 0.09 |
| 131 | 19.21 | F 88% | 0.08 | 0.10 | 0.12 | 0.10 |
| 132 | 19.27 | F 86% | 0.05 | 0.07 | 0.08 | 0.07 |
| 133 | 19.34 | F 86% | 0.10 | 0.10 | 0.03 | 0.08 |
| 134 | 19.43 | F 85% | 0.08 | 0.06 | 0.09 | 0.08 |
| 135 | 19.64 | F 86% | 0.09 | 0.11 | 0.11 | 0.10 |
| 136 | 19.69 | F 85% | 0.07 | 0.08 | 0.09 | 0.08 |
| 137 | 20.05 | F 96% | 0.04 | 0.06 | 0.07 | 0.06 |
| 138 | 20.35 | F 84% | 0.00 | −0.01 | 0.02 | 0.00 |
| 139 | 20.81 | F 95% | −0.01 | 0.04 | 0.03 | 0.02 |
| 140 | 21.23 | F 90% | 0.03 | 0.03 | 0.10 | 0.05 |
| 141 | 21.47 | F 84% | 0.06 | 0.08 | 0.05 | 0.06 |
| 142 | 21.63 | F 88% | 0.06 | 0.04 | 0.05 | 0.05 |
| 143 | 22.15 | F 79% | 0.03 | 0.04 | 0.03 | 0.03 |
| 144 | 22.90 | F 97% | 0.03 | 0.06 | 0.07 | 0.05 |

Over the whole mesh, with the branches numbered by frequency at each wave vector:

| Branch | Range (THz) | Mean γ | Its standard deviation | Heat capacity at 300 K (k) | Mostly |
| --- | --- | --- | --- | --- | --- |
| 1 | 0.14 to 0.96 | 3.97 | 3.66 | 0.999 | Bi 53% |
| 2 | 0.17 to 1.03 | 3.12 | 0.59 | 0.999 | Bi 54% |
| 3 | 0.22 to 1.12 | 3.38 | 0.58 | 0.998 | Bi 55% |
| 4 | 0.84 to 1.18 | 3.13 | 0.42 | 0.998 | Bi 55% |
| 5 | 0.95 to 1.21 | 3.02 | 0.40 | 0.997 | Bi 56% |
| 6 | 1.02 to 1.27 | 2.88 | 0.37 | 0.997 | Bi 57% |
| 7 | 1.13 to 1.32 | 2.75 | 0.35 | 0.997 | Bi 58% |
| 8 | 1.21 to 1.40 | 2.82 | 0.30 | 0.996 | Bi 57% |
| 9 | 1.29 to 1.46 | 2.72 | 0.29 | 0.996 | Bi 55% |
| 10 | 1.34 to 1.48 | 2.74 | 0.27 | 0.996 | Bi 54% |
| 11 | 1.39 to 1.52 | 2.65 | 0.23 | 0.995 | Bi 51% |
| 12 | 1.45 to 1.58 | 2.48 | 0.32 | 0.995 | Bi 55% |
| 13 | 1.48 to 1.64 | 2.51 | 0.31 | 0.995 | Bi 56% |
| 14 | 1.55 to 1.68 | 2.32 | 0.18 | 0.994 | Bi 54% |
| 15 | 1.58 to 1.71 | 2.39 | 0.19 | 0.994 | Bi 50% |
| 16 | 1.67 to 1.80 | 2.55 | 0.19 | 0.994 | Bi 45% |
| 17 | 1.78 to 1.89 | 2.26 | 0.24 | 0.993 | Bi 46% |
| 18 | 1.83 to 1.98 | 2.24 | 0.26 | 0.992 | Bi 44% |
| 19 | 2.03 to 2.22 | 2.73 | 0.18 | 0.990 | F 89% |
| 20 | 2.11 to 2.35 | 2.71 | 0.19 | 0.989 | F 91% |
| 21 | 2.21 to 2.38 | 2.67 | 0.17 | 0.989 | F 91% |
| 22 | 2.33 to 2.44 | 2.58 | 0.15 | 0.988 | F 91% |
| 23 | 2.39 to 2.52 | 2.43 | 0.22 | 0.987 | F 89% |
| 24 | 2.43 to 2.60 | 2.43 | 0.27 | 0.986 | F 91% |
| 25 | 2.52 to 2.67 | 2.34 | 0.23 | 0.986 | F 90% |
| 26 | 2.61 to 2.77 | 2.00 | 0.18 | 0.985 | F 83% |
| 27 | 2.65 to 2.81 | 1.92 | 0.19 | 0.984 | F 84% |
| 28 | 2.70 to 2.87 | 1.86 | 0.17 | 0.983 | F 83% |
| 29 | 2.79 to 2.94 | 1.86 | 0.23 | 0.983 | F 83% |
| 30 | 2.88 to 3.06 | 1.89 | 0.17 | 0.981 | F 86% |
| 31 | 2.99 to 3.18 | 1.58 | 0.20 | 0.980 | F 86% |
| 32 | 3.12 to 3.24 | 1.52 | 0.17 | 0.979 | F 86% |
| 33 | 3.17 to 3.30 | 1.53 | 0.15 | 0.978 | F 89% |
| 34 | 3.22 to 3.35 | 1.48 | 0.10 | 0.977 | F 90% |
| 35 | 3.33 to 3.44 | 1.37 | 0.12 | 0.976 | F 89% |
| 36 | 3.37 to 3.48 | 1.41 | 0.11 | 0.975 | F 88% |
| 37 | 3.41 to 3.53 | 1.41 | 0.13 | 0.975 | F 90% |
| 38 | 3.44 to 3.59 | 1.37 | 0.16 | 0.974 | F 88% |
| 39 | 3.55 to 3.65 | 1.30 | 0.11 | 0.973 | F 88% |
| 40 | 3.62 to 3.72 | 1.37 | 0.10 | 0.972 | F 88% |
| 41 | 3.69 to 3.78 | 1.34 | 0.13 | 0.971 | F 86% |
| 42 | 3.72 to 3.85 | 1.18 | 0.12 | 0.970 | F 78% |
| 43 | 3.78 to 3.93 | 1.09 | 0.13 | 0.969 | F 78% |
| 44 | 3.82 to 4.01 | 1.04 | 0.09 | 0.968 | F 78% |
| 45 | 3.91 to 4.04 | 1.01 | 0.12 | 0.967 | F 76% |
| 46 | 3.98 to 4.14 | 0.92 | 0.11 | 0.966 | F 82% |
| 47 | 4.05 to 4.19 | 0.89 | 0.10 | 0.965 | F 83% |
| 48 | 4.15 to 4.30 | 0.89 | 0.07 | 0.963 | F 86% |
| 49 | 4.21 to 4.34 | 0.93 | 0.09 | 0.962 | F 85% |
| 50 | 4.28 to 4.39 | 0.90 | 0.11 | 0.961 | F 84% |
| 51 | 4.36 to 4.51 | 0.85 | 0.09 | 0.959 | F 88% |
| 52 | 4.44 to 4.63 | 0.79 | 0.09 | 0.958 | F 92% |
| 53 | 4.50 to 4.72 | 0.78 | 0.12 | 0.956 | F 93% |
| 54 | 4.65 to 4.81 | 0.79 | 0.10 | 0.954 | F 93% |
| 55 | 4.78 to 4.93 | 0.65 | 0.08 | 0.952 | F 91% |
| 56 | 4.84 to 5.01 | 0.58 | 0.07 | 0.950 | F 91% |
| 57 | 4.90 to 5.15 | 0.60 | 0.10 | 0.948 | F 91% |
| 58 | 5.02 to 5.24 | 0.52 | 0.07 | 0.945 | F 93% |
| 59 | 5.19 to 5.38 | 0.53 | 0.08 | 0.943 | F 94% |
| 60 | 5.31 to 5.46 | 0.30 | 0.09 | 0.940 | F 92% |
| 61 | 5.40 to 5.54 | 0.32 | 0.05 | 0.938 | F 93% |
| 62 | 5.52 to 5.63 | 0.33 | 0.06 | 0.937 | F 93% |
| 63 | 5.57 to 5.71 | 0.35 | 0.05 | 0.935 | F 93% |
| 64 | 5.64 to 5.77 | 0.36 | 0.05 | 0.933 | F 92% |
| 65 | 5.67 to 5.85 | 0.37 | 0.06 | 0.932 | F 91% |
| 66 | 5.73 to 5.94 | 0.35 | 0.07 | 0.930 | F 92% |
| 67 | 5.85 to 5.98 | 0.35 | 0.06 | 0.929 | F 92% |
| 68 | 5.89 to 6.04 | 0.38 | 0.06 | 0.927 | F 90% |
| 69 | 5.97 to 6.10 | 0.38 | 0.07 | 0.926 | F 90% |
| 70 | 6.01 to 6.17 | 0.40 | 0.06 | 0.924 | F 90% |
| 71 | 6.06 to 6.23 | 0.41 | 0.06 | 0.923 | F 91% |
| 72 | 6.17 to 6.30 | 0.41 | 0.05 | 0.921 | F 90% |
| 73 | 6.23 to 6.36 | 0.40 | 0.06 | 0.919 | F 91% |
| 74 | 6.27 to 6.46 | 0.41 | 0.05 | 0.918 | F 90% |
| 75 | 6.36 to 6.52 | 0.38 | 0.08 | 0.916 | F 90% |
| 76 | 6.40 to 6.59 | 0.36 | 0.06 | 0.914 | F 91% |
| 77 | 6.49 to 6.63 | 0.37 | 0.04 | 0.913 | F 91% |
| 78 | 6.55 to 6.72 | 0.42 | 0.06 | 0.911 | F 91% |
| 79 | 6.66 to 6.82 | 0.43 | 0.05 | 0.908 | F 91% |
| 80 | 6.74 to 6.89 | 0.40 | 0.07 | 0.907 | F 90% |
| 81 | 6.86 to 7.03 | 0.33 | 0.05 | 0.903 | F 88% |
| 82 | 6.98 to 7.10 | 0.33 | 0.05 | 0.901 | F 87% |
| 83 | 7.06 to 7.16 | 0.32 | 0.04 | 0.899 | F 87% |
| 84 | 7.13 to 7.23 | 0.31 | 0.04 | 0.897 | F 87% |
| 85 | 7.17 to 7.32 | 0.30 | 0.03 | 0.895 | F 86% |
| 86 | 7.25 to 7.36 | 0.29 | 0.04 | 0.894 | F 87% |
| 87 | 7.33 to 7.44 | 0.33 | 0.03 | 0.891 | F 91% |
| 88 | 7.40 to 7.51 | 0.33 | 0.02 | 0.889 | F 94% |
| 89 | 7.47 to 7.57 | 0.33 | 0.02 | 0.888 | F 93% |
| 90 | 7.55 to 7.63 | 0.34 | 0.03 | 0.886 | F 94% |
| 91 | 7.61 to 7.73 | 0.38 | 0.02 | 0.883 | F 97% |
| 92 | 7.78 to 7.81 | 0.36 | 0.01 | 0.880 | F 97% |
| 93 | 7.81 to 7.87 | 0.40 | 0.01 | 0.879 | F 97% |
| 94 | 8.10 to 8.20 | 0.16 | 0.01 | 0.870 | F 87% |
| 95 | 8.22 to 8.33 | 0.20 | 0.02 | 0.866 | F 86% |
| 96 | 8.31 to 8.39 | 0.20 | 0.01 | 0.864 | F 87% |
| 97 | 8.37 to 8.44 | 0.23 | 0.02 | 0.862 | F 92% |
| 98 | 8.43 to 8.61 | 0.17 | 0.03 | 0.858 | F 82% |
| 99 | 8.65 to 8.69 | 0.30 | 0.01 | 0.854 | F 96% |
| 100 | 8.73 to 8.78 | 0.31 | 0.02 | 0.851 | F 96% |
| 101 | 9.34 to 9.41 | 0.60 | 0.01 | 0.832 | F 96% |
| 102 | 9.42 to 9.50 | 0.62 | 0.01 | 0.829 | F 95% |
| 103 | 9.57 to 9.77 | 0.62 | 0.01 | 0.823 | F 85% |
| 104 | 9.72 to 9.87 | 0.61 | 0.00 | 0.818 | F 85% |
| 105 | 12.91 to 13.08 | 0.42 | 0.01 | 0.707 | F 98% |
| 106 | 13.01 to 13.68 | 0.38 | 0.03 | 0.698 | F 98% |
| 107 | 13.69 to 14.10 | 0.34 | 0.01 | 0.675 | F 98% |
| 108 | 14.00 to 14.49 | 0.30 | 0.03 | 0.661 | F 98% |
| 109 | 14.38 to 14.74 | 0.23 | 0.02 | 0.650 | F 98% |
| 110 | 14.60 to 15.13 | 0.24 | 0.03 | 0.638 | F 98% |
| 111 | 15.49 to 15.87 | 0.34 | 0.02 | 0.609 | F 98% |
| 112 | 15.76 to 16.58 | 0.28 | 0.02 | 0.594 | F 98% |
| 113 | 17.35 to 17.44 | 0.06 | 0.00 | 0.544 | F 100% |
| 114 | 17.42 to 17.47 | 0.06 | 0.00 | 0.543 | F 100% |
| 115 | 17.48 to 17.56 | 0.07 | 0.00 | 0.540 | F 100% |
| 116 | 17.54 to 17.60 | 0.07 | 0.00 | 0.538 | F 100% |
| 117 | 18.17 to 18.29 | 0.07 | 0.01 | 0.515 | F 98% |
| 118 | 18.30 to 18.37 | 0.08 | 0.00 | 0.511 | F 98% |
| 119 | 18.41 to 18.42 | 0.10 | 0.00 | 0.508 | F 100% |
| 120 | 18.42 to 18.44 | 0.10 | 0.00 | 0.507 | F 100% |
| 121 | 18.47 to 18.48 | 0.13 | 0.00 | 0.506 | F 100% |
| 122 | 18.49 to 18.50 | 0.14 | 0.00 | 0.505 | F 100% |
| 123 | 18.83 to 18.91 | 0.09 | 0.02 | 0.492 | F 90% |
| 124 | 18.89 to 18.94 | 0.12 | 0.02 | 0.491 | F 92% |
| 125 | 18.93 to 19.00 | 0.10 | 0.02 | 0.489 | F 90% |
| 126 | 18.95 to 19.02 | 0.07 | 0.01 | 0.488 | F 87% |
| 127 | 19.01 to 19.07 | 0.08 | 0.01 | 0.486 | F 88% |
| 128 | 19.04 to 19.14 | 0.08 | 0.01 | 0.485 | F 87% |
| 129 | 19.08 to 19.20 | 0.09 | 0.01 | 0.483 | F 88% |
| 130 | 19.15 to 19.24 | 0.10 | 0.01 | 0.481 | F 88% |
| 131 | 19.21 to 19.33 | 0.09 | 0.01 | 0.479 | F 87% |
| 132 | 19.27 to 19.37 | 0.08 | 0.01 | 0.477 | F 86% |
| 133 | 19.34 to 19.49 | 0.09 | 0.01 | 0.473 | F 86% |
| 134 | 19.40 to 19.59 | 0.10 | 0.01 | 0.471 | F 86% |
| 135 | 19.55 to 19.69 | 0.08 | 0.01 | 0.467 | F 85% |
| 136 | 19.64 to 19.78 | 0.09 | 0.01 | 0.464 | F 85% |
| 137 | 20.05 to 20.15 | 0.06 | 0.00 | 0.451 | F 96% |
| 138 | 20.37 to 20.78 | 0.02 | 0.01 | 0.436 | F 84% |
| 139 | 20.81 to 20.94 | 0.02 | 0.00 | 0.425 | F 94% |
| 140 | 21.24 to 21.38 | 0.06 | 0.00 | 0.412 | F 90% |
| 141 | 21.40 to 21.52 | 0.06 | 0.00 | 0.406 | F 84% |
| 142 | 21.63 to 21.86 | 0.06 | 0.01 | 0.398 | F 88% |
| 143 | 22.08 to 22.31 | 0.03 | 0.01 | 0.385 | F 78% |
| 144 | 22.90 to 22.95 | 0.05 | 0.00 | 0.362 | F 96% |

#### Expansion to first order

Warming at a fixed cell builds up a thermal pressure, positive in compression, whose slope with temperature is Σ c·γᵢ/V over the modes, where c is a mode's heat capacity. Letting the cell yield turns that into α = S·Σ c·γ/V. At 300 K, Cv = 2.4688 k per atom and V = 14.250 Å³ per atom, so Cv/V = 2.3920 MPa/K.

| Direction | γ, weighted by heat capacity | Thermal pressure's slope (MPa/K) | α (10⁻⁶/K) |
| --- | --- | --- | --- |
| xx | 1.018 | 2.435 | 49.51 |
| yy | 1.106 | 2.645 | 81.28 |
| zz | 1.011 | 2.419 | 57.59 |
| yz | 0.038 | 0.091 | 39.62 |
| xz | 0.058 | 0.140 | 42.16 |
| xy | 0.035 | 0.083 | 34.30 |

The first three add up to a volume coefficient of 188.4×10⁻⁶/K, and the shears are engineering strains. The tensor's principal values are 32.1, 51.8, 104.5×10⁻⁶/K. Zero-point motion alone swells the static cell by 1.56% in volume. The heat capacity at constant pressure adds T·V·α·C·α, which is 0.1509 k per atom at 300 K.

| T (K) | γ = αBV/Cv | α along a (10⁻⁶/K) | along b | along c | α volume | Volume over the static one (%) | Cp (J/(K mol of atoms)) |
| --- | --- | --- | --- | --- | --- | --- | --- |
| 30 | 2.676 | 18.07 | 35.49 | 33.99 | 72.23 | 1.645 | 3.177 |
| 40 | 2.393 | 23.87 | 46.80 | 44.92 | 95.59 | 1.729 | 4.717 |
| 50 | 2.157 | 28.43 | 55.21 | 53.05 | 113.39 | 1.834 | 6.227 |
| 75 | 1.766 | 36.03 | 68.46 | 65.68 | 141.97 | 2.157 | 9.585 |
| 100 | 1.555 | 40.41 | 75.74 | 72.45 | 157.93 | 2.534 | 12.183 |
| 125 | 1.424 | 43.17 | 80.06 | 76.40 | 167.62 | 2.941 | 14.188 |
| 150 | 1.332 | 45.03 | 82.80 | 78.89 | 173.96 | 3.369 | 15.815 |
| 200 | 1.207 | 47.33 | 85.92 | 81.75 | 181.54 | 4.260 | 18.380 |
| 250 | 1.127 | 48.67 | 87.57 | 83.28 | 185.77 | 5.179 | 20.309 |
| 300 | 1.074 | 49.50 | 88.55 | 84.21 | 188.38 | 6.115 | 21.781 |

Under 30 K the mesh is too coarse for the few modes that count. By 350 K the strain from warming has passed 1.7% in the mean or 3% in one direction, and a theory of first order gives no value.

#### The quasi-harmonic approximation over volume

At each of these volumes the cell's shape and the atoms were relaxed in the static potential, and the phonons were calculated again. Energies are in meV per atom, the static one being measured from the static minimum.

| Change (%) | Volume (Å³/atom) | Static energy | Static pressure (GPa) | Lowest mode (THz) | Mean (THz) | Phonons' free energy at 0 K | 300 K | 600 K | 900 K | In the fit |
| --- | --- | --- | --- | --- | --- | --- | --- | --- | --- | --- |
| −3.5 | 13.751 | 0.86 | 0.590 | 0.16 | 8.661 | 53.73 | 9.71 | −101.66 | −250.80 | yes |
| −2.0 | 13.965 | 0.26 | 0.308 | 0.14 | 8.607 | 53.39 | 8.52 | −103.94 | −254.19 | yes |
| −1.0 | 14.107 | 0.06 | 0.145 | 0.15 | 8.573 | 53.18 | 7.76 | −105.43 | −256.40 | yes |
| 0.0 | 14.250 | 0.00 | 0.000 | 0.13 | 8.542 | 52.99 | 7.01 | −106.88 | −258.57 | yes |
| 1.0 | 14.392 | 0.06 | −0.129 | 0.06 | 8.512 | 52.81 | 6.29 | −108.27 | −260.63 | yes |
| 2.0 | 14.535 | 0.22 | −0.242 | 0.10i | 8.485 | 52.63 | 5.59 | −109.62 | −262.65 | no |
| 3.5 | 14.748 | 0.65 | −0.388 | 0.18i | 8.446 | 52.40 | 4.56 | −111.63 | −265.64 | no |
| 5.0 | 14.962 | 1.25 | −0.508 | 0.25i | 8.411 | 52.18 | 3.57 | −113.56 | −268.51 | no |
| 7.0 | 15.247 | 2.27 | −0.633 | 0.32i | 8.369 | 51.92 | 2.27 | −116.09 | −272.29 | no |
| 9.5 | 15.603 | 3.81 | −0.743 | 0.38i | 8.324 | 51.64 | 0.70 | −119.19 | −276.92 | no |

Modes that are imaginary or under 0.1 THz are left out of the sums, and take their entropy with them. So the fit uses the longest run of volumes round the static one in which a real lowest mode keeps a third of its frequency, the share that is left out changes by under 0.05%, the cell relaxed, and the results lie on smooth curves.

Fewer than five volumes remain, or the least free energy lies outside them even at 0 K, so this route gives no value.

#### Error bars

The first-order calculation was repeated with a supercell of 1248 atoms, a mesh of 6×4×4 and strains of ±1.0%. Its lowest mode is 0.09i THz. At 300 K the two runs give the following.

| Run | α along a (10⁻⁶/K) | along b | along c | α volume | γ = αBV/Cv | Static B (GPa) | Cp (J/(K mol of atoms)) | Entropy (J/(K mol of atoms)) |
| --- | --- | --- | --- | --- | --- | --- | --- | --- |
| Main | 49.50 | 88.55 | 84.21 | 188.38 | 1.07 | 13.64 | 21.78 | 28.20 |
| Repeated | 50.07 | 89.27 | 85.95 | 191.05 | 1.09 | 13.70 | 21.81 | 28.18 |

| Value | Source | Arithmetic | Change |
| --- | --- | --- | --- |
| Volume expansion, first order (10⁻⁶/K) | supercell, mesh and strain | 191.05 − 188.38 | 2.67 |
| Grüneisen parameter, αBV/Cv | supercell, mesh and strain | 1.09 − 1.07 | 0.02 |
| Cp (J/(K mol of atoms)) | supercell, mesh and strain | 21.81 − 21.78 | 0.03 |
| Cp (J/(K mol of atoms)) | the expansion's bar | 2 × 2.67/188.38 × 1.25, which is Cp − Cv | 0.04 |
| Vibrational entropy (J/(K mol of atoms)) | supercell, mesh and strain | 28.18 − 28.20 | −0.02 |
| Static bulk modulus (GPa) | supercell, mesh and strain | 13.70 − 13.64 | 0.06 |

A value's bar is the root of the sum of the squares of its changes, and at least one in the last place that is printed.

### Ordering F3-1

The ordering (P1, 48 atoms) was taken from DFT and relaxed again in the learned potential, since phonons need a structure at rest in the forces that are used. Its volume went from 13.890 to 14.267 Å³ per atom, a change of 2.7%, and the furthest that an atom moved within the cell was 0.109 Å. The conventional cell is then a = 7.697, b = 9.984 and c = 10.444 Å, with α = 65.8°, β = 76.7° and γ = 70.1°.

The force constants come from moving each of the 48 atoms of the primitive cell by ±0.02 Å along three axes, in a supercell of 3120 atoms whose shortest repeat is 37.9 Å. On a mesh of 8×6×6 wave vectors, which avoids Γ, the frequencies reach 23.07 THz and average 8.54 THz. The lowest is 0.13 THz, so none on this mesh is imaginary.

The softest interpolated modes were calculated again in supercells that hold their wave vectors, which are given in the conventional cell's reciprocal axes.

| q | Atoms in the supercell | Lowest mode as interpolated (THz) | Calculated directly (THz) |
| --- | --- | --- | --- |
| (−2/13, 1/13, −1/13) | 624 | 0.07i | 0.37 |

The mesh's modes are spread as follows, per atom of the crystal. Each mode is divided among the elements by their shares of its kinetic energy.

| Frequency (THz) | All | F | Sb | Ta | Bi |
| --- | --- | --- | --- | --- | --- |
| 0.00 to 0.77 | 0.0253 | 0.0083 | 0.0013 | 0.0021 | 0.0136 |
| 0.77 to 1.54 | 0.2255 | 0.0751 | 0.0086 | 0.0158 | 0.1260 |
| 1.54 to 2.31 | 0.1732 | 0.0931 | 0.0115 | 0.0096 | 0.0590 |
| 2.31 to 3.08 | 0.2128 | 0.1854 | 0.0028 | 0.0025 | 0.0222 |
| 3.08 to 3.85 | 0.2514 | 0.2143 | 0.0026 | 0.0066 | 0.0280 |
| 3.85 to 4.62 | 0.1931 | 0.1647 | 0.0053 | 0.0068 | 0.0164 |
| 4.62 to 5.38 | 0.1577 | 0.1436 | 0.0024 | 0.0020 | 0.0098 |
| 5.38 to 6.15 | 0.2216 | 0.2021 | 0.0013 | 0.0025 | 0.0157 |
| 6.15 to 6.92 | 0.2080 | 0.1867 | 0.0014 | 0.0023 | 0.0177 |
| 6.92 to 7.69 | 0.2464 | 0.2258 | 0.0008 | 0.0029 | 0.0169 |
| 7.69 to 8.46 | 0.1137 | 0.1043 | 0.0067 | 0.0011 | 0.0016 |
| 8.46 to 9.23 | 0.0425 | 0.0365 | 0.0052 | 0.0004 | 0.0005 |
| 9.23 to 10.00 | 0.0744 | 0.0675 | 0.0003 | 0.0001 | 0.0064 |
| 10.00 to 10.77 | 0.0208 | 0.0188 | 0.0011 | 0.0000 | 0.0009 |
| 12.31 to 13.08 | 0.0208 | 0.0205 | 0.0000 | 0.0000 | 0.0004 |
| 13.08 to 13.85 | 0.0305 | 0.0298 | 0.0000 | 0.0000 | 0.0007 |
| 13.85 to 14.61 | 0.0438 | 0.0431 | 0.0001 | 0.0000 | 0.0007 |
| 14.61 to 15.38 | 0.0493 | 0.0485 | 0.0001 | 0.0001 | 0.0006 |
| 15.38 to 16.15 | 0.0153 | 0.0150 | 0.0002 | 0.0001 | 0.0001 |
| 16.15 to 16.92 | 0.0068 | 0.0066 | 0.0001 | 0.0000 | 0.0001 |
| 16.92 to 17.69 | 0.0833 | 0.0832 | 0.0000 | 0.0000 | 0.0001 |
| 17.69 to 18.46 | 0.1021 | 0.1012 | 0.0000 | 0.0000 | 0.0009 |
| 18.46 to 19.23 | 0.1908 | 0.1716 | 0.0000 | 0.0001 | 0.0191 |
| 19.23 to 20.00 | 0.1237 | 0.1063 | 0.0001 | 0.0002 | 0.0172 |
| 20.00 to 20.77 | 0.0417 | 0.0374 | 0.0006 | 0.0032 | 0.0005 |
| 20.77 to 21.54 | 0.0608 | 0.0544 | 0.0049 | 0.0012 | 0.0002 |
| 21.54 to 22.31 | 0.0434 | 0.0360 | 0.0051 | 0.0021 | 0.0001 |
| 22.31 to 23.08 | 0.0208 | 0.0200 | 0.0001 | 0.0008 | 0.0000 |

#### Heat capacity and entropy

With x = hν/kT, a mode adds k·x²eˣ/(eˣ − 1)² to the heat capacity, k[x/(eˣ − 1) − ln(1 − e⁻ˣ)] to the entropy, and hν/2 + kT ln(1 − e⁻ˣ) to the free energy. These are averaged over the mesh, and given per atom. The mean square frequency is 116.23 THz², which corresponds to a Debye temperature of (h/k)·√(5⟨ν²⟩/3) = 668 K.

| T (K) | Free energy (meV) | Energy (meV) | Entropy (k) | Cv (k) | Cv (J/(g K)) |
| --- | --- | --- | --- | --- | --- |
| 0 | 53.00 | 53.00 | 0.0000 | 0.0000 | 0.0000 |
| 30 | 52.84 | 53.36 | 0.2034 | 0.3798 | 0.0654 |
| 40 | 52.60 | 53.77 | 0.3377 | 0.5621 | 0.0968 |
| 50 | 52.25 | 54.33 | 0.4824 | 0.7398 | 0.1275 |
| 75 | 50.81 | 56.36 | 0.8595 | 1.1316 | 0.1950 |
| 100 | 48.56 | 59.14 | 1.2280 | 1.4300 | 0.2464 |
| 125 | 45.53 | 62.47 | 1.5725 | 1.6564 | 0.2854 |
| 150 | 41.80 | 66.24 | 1.8910 | 1.8375 | 0.3166 |
| 200 | 32.40 | 74.79 | 2.4600 | 2.1167 | 0.3647 |
| 250 | 20.71 | 84.37 | 2.9554 | 2.3200 | 0.3997 |
| 300 | 7.01 | 94.71 | 3.3922 | 2.4685 | 0.4253 |
| 350 | −8.46 | 105.59 | 3.7813 | 2.5774 | 0.4440 |
| 400 | −25.52 | 116.88 | 4.1310 | 2.6583 | 0.4580 |
| 450 | −44.01 | 128.47 | 4.4478 | 2.7192 | 0.4685 |
| 500 | −63.81 | 140.29 | 4.7368 | 2.7658 | 0.4765 |
| 600 | −106.88 | 164.42 | 5.2473 | 2.8309 | 0.4877 |
| 700 | −154.04 | 189.01 | 5.6870 | 2.8727 | 0.4949 |
| 800 | −204.74 | 213.90 | 6.0726 | 2.9009 | 0.4998 |
| 900 | −258.57 | 238.98 | 6.4155 | 2.9209 | 0.5032 |
| 1000 | −315.21 | 264.22 | 6.7240 | 2.9354 | 0.5057 |

#### Stiffness

The cell was strained by ±0.6% in each of the six Voigt directions, with shears as engineering strains, and its atoms were relaxed each time. x, y and z are the Cartesian axes in which the conventional cell's unit vectors are a = (1.000, 0.000, 0.000), b = (0.340, 0.941, 0.001), c = (0.230, 0.352, 0.907). Stresses are in GPa, and positive in tension.

| Strain | xx | yy | zz | yz | xz | xy | Energy (meV/atom) | Largest shift (Å) |
| --- | --- | --- | --- | --- | --- | --- | --- | --- |
| +xx | 0.200 | 0.032 | 0.062 | 0.003 | −0.043 | −0.019 | 0.054 | 0.022 |
| −xx | −0.220 | −0.037 | −0.069 | −0.004 | 0.045 | 0.020 | 0.057 | 0.021 |
| +yy | 0.033 | 0.155 | 0.024 | −0.012 | 0.002 | −0.009 | 0.042 | 0.014 |
| −yy | −0.036 | −0.173 | −0.027 | 0.013 | −0.002 | 0.010 | 0.045 | 0.014 |
| +zz | 0.063 | 0.024 | 0.190 | −0.008 | −0.035 | −0.011 | 0.051 | 0.019 |
| −zz | −0.069 | −0.028 | −0.211 | 0.009 | 0.035 | 0.012 | 0.055 | 0.017 |
| +yz | 0.003 | −0.013 | −0.010 | 0.062 | −0.008 | −0.005 | 0.016 | 0.010 |
| −yz | −0.004 | 0.012 | 0.007 | −0.062 | 0.008 | 0.005 | 0.016 | 0.010 |
| +xz | −0.045 | 0.001 | −0.037 | −0.009 | 0.110 | 0.010 | 0.029 | 0.014 |
| −xz | 0.042 | −0.003 | 0.033 | 0.008 | −0.110 | −0.009 | 0.029 | 0.014 |
| +xy | −0.021 | −0.011 | −0.013 | −0.005 | 0.010 | 0.071 | 0.018 | 0.010 |
| −xy | 0.017 | 0.008 | 0.011 | 0.005 | −0.009 | −0.070 | 0.018 | 0.010 |

Each column of the stiffness is the difference between two such stresses over 0.012. So C₁₁ = (0.200 − (−0.220))/0.012 = 35.0 GPa. Making the matrix symmetric and giving it the relaxed structure's symmetry changes no entry by more than 0.1 GPa.

| C (GPa) | xx | yy | zz | yz | xz | xy |
| --- | --- | --- | --- | --- | --- | --- |
| xx | 35.0 | 5.8 | 10.9 | 0.5 | −7.3 | −3.2 |
| yy | 5.8 | 27.4 | 4.3 | −2.1 | 0.3 | −1.6 |
| zz | 10.9 | 4.3 | 33.4 | −1.4 | −5.8 | −2.0 |
| yz | 0.5 | −2.1 | −1.4 | 10.4 | −1.4 | −0.9 |
| xz | −7.3 | 0.3 | −5.8 | −1.4 | 18.3 | 1.6 |
| xy | −3.2 | −1.6 | −2.0 | −0.9 | 1.6 | 11.8 |

Its least eigenvalue is 9.3 GPa, so it resists every strain. Its inverse is the compliance S, and one over the sum of S's upper left nine entries is the static bulk modulus under even pressure, 13.6 GPa.

#### Grüneisen parameters

The force constants were calculated again in each of the twelve strained cells. A mode with eigenvector e and angular frequency ω then has γᵢ = −⟨e|∂D/∂εᵢ|e⟩/(2ω²) = −∂ln ω/∂εᵢ, where D is the dynamical matrix, and its volume parameter is the mean of γ along x, y and z. The optical modes at Γ are these. Modes within 0.005 THz share their mean. No separate long-range electric term is added to the phonons, so the splitting of longitudinal from transverse optical modes is missing at Γ and rough near it.

| Mode | THz | Mostly | γ xx | γ yy | γ zz | γ volume |
| --- | --- | --- | --- | --- | --- | --- |
| 4 | 1.15 | Bi 58% | 3.57 | 3.69 | 1.40 | 2.89 |
| 5 | 1.16 | Bi 54% | 1.66 | 3.13 | 2.59 | 2.46 |
| 6 | 1.23 | Bi 61% | 1.95 | 3.26 | 2.23 | 2.48 |
| 7 | 1.27 | Bi 60% | 1.99 | 1.83 | 3.66 | 2.49 |
| 8 | 1.37 | Bi 50% | 1.94 | 2.56 | 3.77 | 2.76 |
| 9 | 1.39 | Bi 60% | 1.43 | 2.63 | 2.87 | 2.31 |
| 10 | 1.43 | Bi 53% | 2.38 | 3.38 | 1.48 | 2.41 |
| 11 | 1.48 | Bi 55% | 2.88 | 3.40 | 2.94 | 3.07 |
| 12 | 1.50 | F 37% | 2.15 | 4.00 | 3.28 | 3.14 |
| 13 | 1.61 | Bi 61% | 0.98 | 5.34 | 2.18 | 2.83 |
| 14 | 1.63 | Bi 43% | 2.65 | 2.57 | 2.71 | 2.64 |
| 15 | 1.70 | Bi 55% | 2.26 | 2.24 | 1.83 | 2.11 |
| 16 | 1.77 | F 39% | 2.66 | 2.47 | 1.87 | 2.34 |
| 17 | 1.88 | Bi 51% | 2.16 | 2.36 | 2.22 | 2.24 |
| 18 | 1.97 | F 58% | 1.70 | 2.23 | 3.55 | 2.50 |
| 19 | 2.03 | F 81% | 0.67 | 1.79 | 4.52 | 2.33 |
| 20 | 2.11 | F 87% | 2.31 | 3.09 | 2.15 | 2.51 |
| 21 | 2.28 | F 90% | 2.82 | 1.89 | 3.62 | 2.78 |
| 22 | 2.43 | F 95% | 3.10 | 3.92 | 1.51 | 2.84 |
| 23 | 2.53 | F 85% | 1.51 | 2.32 | 2.42 | 2.08 |
| 24 | 2.56 | F 94% | 2.17 | 2.44 | 3.52 | 2.71 |
| 25 | 2.61 | F 91% | 2.15 | 3.37 | 2.05 | 2.52 |
| 26 | 2.64 | F 92% | 2.37 | 3.41 | 1.40 | 2.39 |
| 27 | 2.70 | F 70% | 1.04 | 1.54 | 1.57 | 1.38 |
| 28 | 2.82 | F 84% | 2.77 | 1.10 | 1.73 | 1.87 |
| 29 | 2.94 | F 95% | 1.81 | 2.85 | 1.32 | 1.99 |
| 30 | 3.01 | F 86% | 1.48 | 1.84 | 1.84 | 1.72 |
| 31 | 3.06 | F 88% | 0.93 | 2.10 | 1.79 | 1.61 |
| 32 | 3.12 | F 78% | 1.30 | 1.80 | 0.72 | 1.28 |
| 33 | 3.18 | F 87% | 1.62 | 1.78 | 1.34 | 1.58 |
| 34 | 3.31 | F 81% | 1.59 | 1.54 | 1.15 | 1.43 |
| 35 | 3.38 | F 90% | 1.26 | 1.57 | 0.97 | 1.26 |
| 36 | 3.42 | F 92% | 1.23 | 1.35 | 0.82 | 1.13 |
| 37 | 3.45 | F 89% | 1.62 | 1.25 | 0.94 | 1.27 |
| 38 | 3.53 | F 71% | 1.58 | 0.90 | 1.09 | 1.19 |
| 39 | 3.58 | F 93% | 1.43 | 1.59 | 1.51 | 1.51 |
| 40 | 3.67 | F 85% | 1.56 | 1.44 | 1.49 | 1.49 |
| 41 | 3.70 | F 83% | 1.69 | 1.44 | 1.09 | 1.41 |
| 42 | 3.78 | F 80% | 1.30 | 1.23 | 1.28 | 1.27 |
| 43 | 3.84 | F 79% | 1.22 | 1.14 | 0.81 | 1.05 |
| 44 | 3.90 | F 80% | 1.18 | 0.69 | 1.11 | 0.99 |
| 45 | 4.00 | F 82% | 1.17 | 0.86 | 1.08 | 1.04 |
| 46 | 4.04 | F 79% | 1.11 | 0.73 | 0.89 | 0.91 |
| 47 | 4.16 | F 80% | 0.87 | 0.49 | 0.89 | 0.75 |
| 48 | 4.19 | F 84% | 0.80 | 0.59 | 0.95 | 0.78 |
| 49 | 4.26 | F 78% | 1.08 | 0.71 | 1.04 | 0.94 |
| 50 | 4.32 | F 93% | 0.84 | 1.17 | 1.09 | 1.03 |
| 51 | 4.47 | F 91% | 0.96 | 0.66 | 0.90 | 0.84 |
| 52 | 4.49 | F 89% | 1.03 | 0.92 | 0.85 | 0.93 |
| 53 | 4.63 | F 91% | 0.60 | 0.67 | 0.61 | 0.63 |
| 54 | 4.72 | F 91% | 0.88 | 0.72 | 0.47 | 0.69 |
| 55 | 4.94 | F 91% | 0.38 | 0.57 | 0.58 | 0.51 |
| 56 | 5.01 | F 94% | 0.42 | 0.56 | 0.48 | 0.48 |
| 57 | 5.05 | F 93% | 0.67 | 0.70 | 0.71 | 0.69 |
| 58 | 5.08 | F 89% | 0.83 | 0.80 | 0.46 | 0.70 |
| 59 | 5.17 | F 90% | 0.38 | 0.44 | 0.22 | 0.35 |
| 60 | 5.31 | F 91% | 0.25 | 0.20 | 0.27 | 0.24 |
| 61 | 5.45 | F 94% | 0.10 | 0.38 | 0.25 | 0.24 |
| 62 | 5.49 | F 94% | 0.42 | 0.43 | 0.45 | 0.43 |
| 63 | 5.62 | F 95% | 0.40 | 0.46 | 0.45 | 0.44 |
| 64 | 5.64 | F 95% | 0.38 | 0.48 | 0.43 | 0.43 |
| 65 | 5.71 | F 89% | 0.24 | 0.11 | 0.59 | 0.31 |
| 66 | 5.81 | F 89% | 0.66 | 0.40 | 0.28 | 0.45 |
| 67 | 5.92 | F 92% | 0.26 | 0.27 | 0.20 | 0.25 |
| 68 | 5.95 | F 92% | 0.61 | 0.33 | 0.27 | 0.40 |
| 69 | 6.01 | F 91% | 0.32 | 0.63 | 0.46 | 0.47 |
| 70 | 6.06 | F 87% | 0.27 | 0.69 | 0.33 | 0.43 |
| 71 | 6.07 | F 87% | 0.29 | 0.33 | 0.16 | 0.26 |
| 72 | 6.17 | F 91% | 0.42 | 0.48 | 0.20 | 0.36 |
| 73 | 6.20 | F 84% | 0.47 | 0.29 | 0.39 | 0.38 |
| 74 | 6.27 | F 87% | 0.35 | 0.43 | 0.19 | 0.32 |
| 75 | 6.37 | F 88% | 0.27 | 0.49 | 0.37 | 0.38 |
| 76 | 6.42 | F 92% | 0.27 | 0.50 | 0.42 | 0.40 |
| 77 | 6.55 | F 91% | 0.27 | 0.33 | 0.18 | 0.26 |
| 78 | 6.65 | F 90% | 0.19 | 0.50 | 0.26 | 0.32 |
| 79 | 6.71 | F 88% | 0.20 | 0.41 | 0.38 | 0.33 |
| 80 | 6.85 | F 86% | 0.11 | 0.29 | 0.10 | 0.17 |
| 81 | 6.96 | F 91% | 0.53 | 0.44 | 0.43 | 0.47 |
| 82 | 7.00 | F 93% | 0.41 | 0.35 | 0.26 | 0.34 |
| 83 | 7.06 | F 90% | 0.24 | 0.32 | 0.32 | 0.30 |
| 84 | 7.10 | F 88% | 0.43 | 0.31 | 0.33 | 0.36 |
| 85 | 7.15 | F 93% | 0.37 | 0.50 | 0.44 | 0.44 |
| 86 | 7.23 | F 94% | 0.28 | 0.53 | 0.20 | 0.34 |
| 87 | 7.27 | F 91% | 0.42 | 0.39 | 0.37 | 0.39 |
| 88 | 7.32 | F 91% | 0.33 | 0.26 | 0.32 | 0.30 |
| 89 | 7.46 | F 88% | 0.34 | 0.26 | 0.45 | 0.35 |
| 90 | 7.54 | F 97% | 0.37 | 0.28 | 0.55 | 0.40 |
| 91 | 7.59 | F 97% | 0.45 | 0.37 | 0.39 | 0.40 |
| 92 | 7.65 | F 96% | 0.32 | 0.51 | 0.33 | 0.38 |
| 93 | 7.75 | F 98% | 0.38 | 0.51 | 0.37 | 0.42 |
| 94 | 7.77 | F 96% | 0.40 | 0.40 | 0.47 | 0.42 |
| 95 | 8.05 | F 92% | 0.22 | 0.26 | 0.33 | 0.27 |
| 96 | 8.24 | F 90% | 0.32 | 0.19 | 0.13 | 0.21 |
| 97 | 8.40 | F 78% | 0.20 | 0.25 | 0.06 | 0.17 |
| 98 | 8.45 | F 94% | 0.23 | 0.39 | 0.16 | 0.26 |
| 99 | 8.55 | F 80% | 0.14 | 0.19 | 0.19 | 0.17 |
| 100 | 9.23 | F 98% | 0.23 | 0.19 | 0.27 | 0.23 |
| 101 | 9.39 | F 93% | 0.98 | 0.44 | 0.63 | 0.68 |
| 102 | 9.49 | F 90% | 0.95 | 0.45 | 0.56 | 0.65 |
| 103 | 9.71 | F 85% | 0.99 | 0.39 | 0.65 | 0.68 |
| 104 | 10.43 | F 91% | 0.49 | 0.29 | 0.27 | 0.35 |
| 105 | 12.74 | F 98% | 0.65 | 0.17 | 0.49 | 0.44 |
| 106 | 13.36 | F 97% | 0.73 | 0.00 | 0.59 | 0.44 |
| 107 | 13.70 | F 98% | 0.53 | 0.09 | 0.38 | 0.33 |
| 108 | 14.24 | F 99% | 0.57 | 0.01 | 0.45 | 0.34 |
| 109 | 14.38 | F 99% | 0.34 | 0.11 | 0.28 | 0.25 |
| 110 | 15.01 | F 99% | 0.67 | −0.04 | 0.45 | 0.36 |
| 111 | 15.08 | F 99% | 0.50 | 0.10 | 0.42 | 0.34 |
| 112 | 15.85 | F 98% | 0.09 | 0.12 | 0.20 | 0.14 |
| 113 | 17.36 | F 100% | 0.05 | 0.04 | 0.08 | 0.06 |
| 114 | 17.42 | F 100% | 0.08 | 0.02 | 0.09 | 0.06 |
| 115 | 17.54 | F 100% | 0.04 | 0.10 | 0.06 | 0.07 |
| 116 | 17.61 | F 100% | 0.04 | 0.10 | 0.07 | 0.07 |
| 117 | 18.20 | F 99% | 0.03 | 0.09 | 0.08 | 0.06 |
| 118 | 18.28 | F 98% | 0.03 | 0.10 | 0.13 | 0.09 |
| 119 | 18.42 | F 100% | 0.13 | 0.06 | 0.12 | 0.10 |
| 120 | 18.43 | F 99% | 0.12 | 0.10 | 0.14 | 0.12 |
| 121 | 18.46 | F 100% | 0.14 | 0.07 | 0.13 | 0.11 |
| 122 | 18.48 | F 100% | 0.12 | 0.14 | 0.13 | 0.13 |
| 123 | 18.84 | F 94% | 0.12 | 0.07 | 0.18 | 0.12 |
| 124 | 18.85 | F 88% | 0.07 | 0.09 | 0.10 | 0.09 |
| 125 | 18.89 | F 90% | 0.09 | 0.09 | 0.12 | 0.10 |
| 126 | 18.96 | F 87% | 0.09 | 0.05 | 0.09 | 0.08 |
| 127 | 19.02 | F 88% | 0.12 | 0.06 | 0.11 | 0.10 |
| 128 | 19.03 | F 88% | 0.09 | 0.07 | 0.10 | 0.09 |
| 129 | 19.09 | F 86% | 0.09 | 0.04 | 0.07 | 0.07 |
| 130 | 19.16 | F 88% | 0.11 | 0.13 | 0.12 | 0.12 |
| 131 | 19.21 | F 88% | 0.11 | 0.08 | 0.11 | 0.10 |
| 132 | 19.27 | F 86% | 0.09 | 0.07 | 0.05 | 0.07 |
| 133 | 19.36 | F 86% | 0.06 | 0.10 | 0.07 | 0.08 |
| 134 | 19.46 | F 86% | 0.09 | 0.09 | 0.12 | 0.10 |
| 135 | 19.54 | F 85% | 0.06 | 0.07 | 0.06 | 0.07 |
| 136 | 19.57 | F 85% | 0.06 | 0.09 | 0.08 | 0.08 |
| 137 | 20.04 | F 97% | 0.04 | 0.04 | 0.05 | 0.05 |
| 138 | 20.54 | F 83% | 0.04 | 0.01 | 0.01 | 0.02 |
| 139 | 20.87 | F 95% | 0.01 | 0.02 | 0.03 | 0.02 |
| 140 | 21.26 | F 91% | 0.04 | 0.05 | 0.09 | 0.06 |
| 141 | 21.42 | F 84% | 0.06 | 0.02 | 0.07 | 0.05 |
| 142 | 21.86 | F 88% | 0.09 | 0.05 | 0.06 | 0.07 |
| 143 | 22.07 | F 78% | 0.05 | 0.01 | 0.03 | 0.03 |
| 144 | 23.02 | F 96% | 0.03 | 0.06 | 0.07 | 0.05 |

Over the whole mesh, with the branches numbered by frequency at each wave vector:

| Branch | Range (THz) | Mean γ | Its standard deviation | Heat capacity at 300 K (k) | Mostly |
| --- | --- | --- | --- | --- | --- |
| 1 | 0.13 to 0.96 | 3.86 | 4.09 | 0.999 | Bi 53% |
| 2 | 0.18 to 1.02 | 2.97 | 0.49 | 0.999 | Bi 54% |
| 3 | 0.22 to 1.09 | 3.38 | 0.48 | 0.998 | Bi 55% |
| 4 | 0.84 to 1.18 | 3.06 | 0.38 | 0.998 | Bi 56% |
| 5 | 0.95 to 1.21 | 2.99 | 0.39 | 0.997 | Bi 56% |
| 6 | 1.01 to 1.26 | 2.87 | 0.36 | 0.997 | Bi 57% |
| 7 | 1.14 to 1.32 | 2.76 | 0.32 | 0.997 | Bi 59% |
| 8 | 1.20 to 1.40 | 2.77 | 0.27 | 0.996 | Bi 58% |
| 9 | 1.30 to 1.44 | 2.72 | 0.28 | 0.996 | Bi 58% |
| 10 | 1.33 to 1.47 | 2.73 | 0.24 | 0.996 | Bi 56% |
| 11 | 1.40 to 1.52 | 2.64 | 0.22 | 0.995 | Bi 52% |
| 12 | 1.45 to 1.57 | 2.50 | 0.27 | 0.995 | Bi 54% |
| 13 | 1.49 to 1.64 | 2.48 | 0.30 | 0.995 | Bi 55% |
| 14 | 1.55 to 1.69 | 2.39 | 0.17 | 0.995 | Bi 55% |
| 15 | 1.60 to 1.71 | 2.37 | 0.20 | 0.994 | Bi 39% |
| 16 | 1.67 to 1.81 | 2.38 | 0.17 | 0.994 | F 40% |
| 17 | 1.79 to 1.89 | 2.18 | 0.21 | 0.993 | Bi 47% |
| 18 | 1.88 to 1.99 | 2.30 | 0.21 | 0.992 | F 47% |
| 19 | 2.03 to 2.23 | 2.65 | 0.17 | 0.990 | F 89% |
| 20 | 2.11 to 2.34 | 2.67 | 0.16 | 0.989 | F 91% |
| 21 | 2.22 to 2.39 | 2.63 | 0.19 | 0.989 | F 92% |
| 22 | 2.33 to 2.45 | 2.52 | 0.15 | 0.988 | F 92% |
| 23 | 2.41 to 2.53 | 2.40 | 0.20 | 0.987 | F 89% |
| 24 | 2.43 to 2.60 | 2.38 | 0.25 | 0.986 | F 90% |
| 25 | 2.52 to 2.67 | 2.28 | 0.25 | 0.986 | F 88% |
| 26 | 2.62 to 2.75 | 1.97 | 0.20 | 0.985 | F 81% |
| 27 | 2.67 to 2.81 | 1.95 | 0.21 | 0.984 | F 84% |
| 28 | 2.74 to 2.88 | 1.84 | 0.15 | 0.983 | F 83% |
| 29 | 2.78 to 2.95 | 1.88 | 0.21 | 0.982 | F 86% |
| 30 | 2.88 to 3.07 | 1.88 | 0.16 | 0.981 | F 89% |
| 31 | 3.00 to 3.14 | 1.61 | 0.14 | 0.980 | F 87% |
| 32 | 3.10 to 3.20 | 1.51 | 0.16 | 0.979 | F 83% |
| 33 | 3.18 to 3.28 | 1.49 | 0.14 | 0.978 | F 87% |
| 34 | 3.26 to 3.35 | 1.42 | 0.11 | 0.977 | F 89% |
| 35 | 3.31 to 3.43 | 1.37 | 0.09 | 0.976 | F 88% |
| 36 | 3.37 to 3.47 | 1.34 | 0.12 | 0.975 | F 87% |
| 37 | 3.41 to 3.52 | 1.41 | 0.13 | 0.975 | F 88% |
| 38 | 3.48 to 3.57 | 1.31 | 0.15 | 0.974 | F 84% |
| 39 | 3.55 to 3.66 | 1.35 | 0.11 | 0.973 | F 87% |
| 40 | 3.60 to 3.71 | 1.37 | 0.14 | 0.972 | F 86% |
| 41 | 3.68 to 3.76 | 1.32 | 0.12 | 0.971 | F 83% |
| 42 | 3.73 to 3.82 | 1.25 | 0.13 | 0.970 | F 80% |
| 43 | 3.80 to 3.88 | 1.12 | 0.10 | 0.969 | F 76% |
| 44 | 3.87 to 3.97 | 1.06 | 0.12 | 0.968 | F 81% |
| 45 | 3.90 to 4.04 | 0.99 | 0.08 | 0.967 | F 82% |
| 46 | 3.97 to 4.09 | 0.97 | 0.09 | 0.966 | F 86% |
| 47 | 4.04 to 4.19 | 0.98 | 0.09 | 0.965 | F 88% |
| 48 | 4.14 to 4.25 | 0.81 | 0.09 | 0.963 | F 82% |
| 49 | 4.24 to 4.37 | 0.86 | 0.08 | 0.962 | F 86% |
| 50 | 4.28 to 4.44 | 0.85 | 0.08 | 0.960 | F 88% |
| 51 | 4.38 to 4.52 | 0.83 | 0.07 | 0.959 | F 90% |
| 52 | 4.49 to 4.67 | 0.76 | 0.09 | 0.957 | F 89% |
| 53 | 4.56 to 4.75 | 0.66 | 0.12 | 0.955 | F 89% |
| 54 | 4.71 to 4.90 | 0.60 | 0.07 | 0.953 | F 89% |
| 55 | 4.80 to 4.97 | 0.60 | 0.07 | 0.951 | F 92% |
| 56 | 4.90 to 5.02 | 0.51 | 0.07 | 0.949 | F 93% |
| 57 | 4.95 to 5.08 | 0.56 | 0.06 | 0.948 | F 91% |
| 58 | 5.03 to 5.21 | 0.55 | 0.09 | 0.946 | F 91% |
| 59 | 5.16 to 5.34 | 0.44 | 0.07 | 0.943 | F 91% |
| 60 | 5.32 to 5.43 | 0.42 | 0.09 | 0.940 | F 92% |
| 61 | 5.40 to 5.50 | 0.45 | 0.08 | 0.939 | F 93% |
| 62 | 5.47 to 5.59 | 0.42 | 0.08 | 0.937 | F 92% |
| 63 | 5.52 to 5.69 | 0.37 | 0.08 | 0.936 | F 92% |
| 64 | 5.66 to 5.76 | 0.36 | 0.06 | 0.933 | F 92% |
| 65 | 5.72 to 5.87 | 0.34 | 0.06 | 0.931 | F 91% |
| 66 | 5.81 to 5.92 | 0.36 | 0.06 | 0.930 | F 91% |
| 67 | 5.88 to 5.99 | 0.38 | 0.06 | 0.928 | F 91% |
| 68 | 5.92 to 6.06 | 0.37 | 0.08 | 0.927 | F 91% |
| 69 | 5.99 to 6.13 | 0.35 | 0.06 | 0.925 | F 91% |
| 70 | 6.04 to 6.19 | 0.34 | 0.06 | 0.924 | F 89% |
| 71 | 6.11 to 6.23 | 0.37 | 0.07 | 0.922 | F 89% |
| 72 | 6.17 to 6.30 | 0.38 | 0.05 | 0.921 | F 90% |
| 73 | 6.22 to 6.34 | 0.37 | 0.06 | 0.919 | F 90% |
| 74 | 6.30 to 6.43 | 0.41 | 0.06 | 0.918 | F 91% |
| 75 | 6.36 to 6.46 | 0.39 | 0.06 | 0.917 | F 91% |
| 76 | 6.42 to 6.54 | 0.41 | 0.09 | 0.915 | F 91% |
| 77 | 6.48 to 6.64 | 0.38 | 0.05 | 0.913 | F 90% |
| 78 | 6.56 to 6.72 | 0.38 | 0.05 | 0.911 | F 88% |
| 79 | 6.67 to 6.84 | 0.31 | 0.05 | 0.908 | F 88% |
| 80 | 6.77 to 6.92 | 0.31 | 0.05 | 0.905 | F 88% |
| 81 | 6.90 to 6.99 | 0.32 | 0.04 | 0.903 | F 91% |
| 82 | 6.98 to 7.11 | 0.33 | 0.03 | 0.901 | F 91% |
| 83 | 7.04 to 7.14 | 0.35 | 0.03 | 0.899 | F 91% |
| 84 | 7.10 to 7.20 | 0.34 | 0.04 | 0.898 | F 91% |
| 85 | 7.15 to 7.27 | 0.32 | 0.04 | 0.896 | F 88% |
| 86 | 7.22 to 7.32 | 0.35 | 0.03 | 0.894 | F 89% |
| 87 | 7.27 to 7.38 | 0.34 | 0.04 | 0.893 | F 89% |
| 88 | 7.32 to 7.42 | 0.32 | 0.03 | 0.892 | F 90% |
| 89 | 7.42 to 7.51 | 0.34 | 0.03 | 0.889 | F 94% |
| 90 | 7.47 to 7.58 | 0.38 | 0.02 | 0.887 | F 95% |
| 91 | 7.58 to 7.64 | 0.41 | 0.02 | 0.885 | F 96% |
| 92 | 7.64 to 7.70 | 0.41 | 0.03 | 0.883 | F 97% |
| 93 | 7.69 to 7.76 | 0.46 | 0.02 | 0.882 | F 97% |
| 94 | 7.77 to 7.81 | 0.42 | 0.01 | 0.880 | F 96% |
| 95 | 8.02 to 8.06 | 0.28 | 0.01 | 0.873 | F 94% |
| 96 | 8.22 to 8.34 | 0.20 | 0.01 | 0.866 | F 89% |
| 97 | 8.37 to 8.46 | 0.18 | 0.03 | 0.861 | F 80% |
| 98 | 8.45 to 8.53 | 0.26 | 0.03 | 0.860 | F 95% |
| 99 | 8.55 to 8.72 | 0.15 | 0.01 | 0.855 | F 76% |
| 100 | 9.21 to 9.25 | 0.24 | 0.01 | 0.836 | F 98% |
| 101 | 9.39 to 9.43 | 0.63 | 0.03 | 0.831 | F 95% |
| 102 | 9.48 to 9.56 | 0.73 | 0.04 | 0.827 | F 89% |
| 103 | 9.70 to 9.81 | 0.65 | 0.01 | 0.820 | F 85% |
| 104 | 10.43 to 10.51 | 0.35 | 0.01 | 0.796 | F 90% |
| 105 | 12.73 to 12.92 | 0.43 | 0.01 | 0.713 | F 98% |
| 106 | 13.37 to 13.79 | 0.41 | 0.03 | 0.688 | F 98% |
| 107 | 13.71 to 14.08 | 0.34 | 0.03 | 0.674 | F 98% |
| 108 | 14.05 to 14.43 | 0.31 | 0.02 | 0.662 | F 98% |
| 109 | 14.40 to 14.78 | 0.27 | 0.01 | 0.647 | F 98% |
| 110 | 14.94 to 15.23 | 0.35 | 0.02 | 0.628 | F 98% |
| 111 | 15.10 to 15.45 | 0.33 | 0.03 | 0.622 | F 98% |
| 112 | 15.81 to 16.58 | 0.17 | 0.04 | 0.592 | F 98% |
| 113 | 17.36 to 17.45 | 0.06 | 0.00 | 0.544 | F 100% |
| 114 | 17.42 to 17.47 | 0.06 | 0.00 | 0.543 | F 100% |
| 115 | 17.47 to 17.53 | 0.07 | 0.00 | 0.540 | F 100% |
| 116 | 17.53 to 17.61 | 0.07 | 0.00 | 0.538 | F 100% |
| 117 | 18.18 to 18.23 | 0.07 | 0.00 | 0.516 | F 99% |
| 118 | 18.26 to 18.38 | 0.09 | 0.00 | 0.512 | F 98% |
| 119 | 18.41 to 18.42 | 0.10 | 0.00 | 0.508 | F 100% |
| 120 | 18.42 to 18.44 | 0.12 | 0.00 | 0.508 | F 99% |
| 121 | 18.45 to 18.46 | 0.11 | 0.00 | 0.507 | F 100% |
| 122 | 18.47 to 18.49 | 0.13 | 0.00 | 0.506 | F 100% |
| 123 | 18.83 to 18.86 | 0.12 | 0.02 | 0.493 | F 93% |
| 124 | 18.86 to 18.92 | 0.11 | 0.01 | 0.492 | F 91% |
| 125 | 18.90 to 18.99 | 0.10 | 0.02 | 0.490 | F 89% |
| 126 | 18.96 to 19.02 | 0.08 | 0.01 | 0.488 | F 88% |
| 127 | 19.01 to 19.06 | 0.08 | 0.01 | 0.487 | F 87% |
| 128 | 19.03 to 19.11 | 0.08 | 0.01 | 0.485 | F 87% |
| 129 | 19.08 to 19.18 | 0.10 | 0.02 | 0.483 | F 88% |
| 130 | 19.16 to 19.25 | 0.10 | 0.01 | 0.481 | F 87% |
| 131 | 19.22 to 19.31 | 0.09 | 0.01 | 0.479 | F 87% |
| 132 | 19.27 to 19.39 | 0.08 | 0.01 | 0.476 | F 86% |
| 133 | 19.36 to 19.43 | 0.09 | 0.01 | 0.474 | F 86% |
| 134 | 19.40 to 19.51 | 0.09 | 0.02 | 0.472 | F 86% |
| 135 | 19.48 to 19.64 | 0.08 | 0.01 | 0.469 | F 85% |
| 136 | 19.57 to 19.80 | 0.08 | 0.01 | 0.464 | F 85% |
| 137 | 20.05 to 20.12 | 0.05 | 0.00 | 0.451 | F 96% |
| 138 | 20.52 to 20.76 | 0.02 | 0.00 | 0.434 | F 83% |
| 139 | 20.87 to 21.03 | 0.03 | 0.00 | 0.423 | F 94% |
| 140 | 21.26 to 21.36 | 0.06 | 0.01 | 0.412 | F 90% |
| 141 | 21.43 to 21.56 | 0.05 | 0.01 | 0.406 | F 84% |
| 142 | 21.84 to 21.99 | 0.07 | 0.00 | 0.393 | F 88% |
| 143 | 22.06 to 22.27 | 0.04 | 0.00 | 0.386 | F 78% |
| 144 | 23.02 to 23.07 | 0.05 | 0.00 | 0.358 | F 96% |

#### Expansion to first order

Warming at a fixed cell builds up a thermal pressure, positive in compression, whose slope with temperature is Σ c·γᵢ/V over the modes, where c is a mode's heat capacity. Letting the cell yield turns that into α = S·Σ c·γ/V. At 300 K, Cv = 2.4685 k per atom and V = 14.267 Å³ per atom, so Cv/V = 2.3889 MPa/K.

| Direction | γ, weighted by heat capacity | Thermal pressure's slope (MPa/K) | α (10⁻⁶/K) |
| --- | --- | --- | --- |
| xx | 1.003 | 2.397 | 48.93 |
| yy | 1.105 | 2.641 | 81.90 |
| zz | 0.994 | 2.375 | 55.49 |
| yz | 0.038 | 0.092 | 38.92 |
| xz | 0.049 | 0.116 | 41.60 |
| xy | 0.022 | 0.053 | 35.63 |

The first three add up to a volume coefficient of 186.3×10⁻⁶/K, and the shears are engineering strains. The tensor's principal values are 31.1, 50.9, 104.3×10⁻⁶/K. Zero-point motion alone swells the static cell by 1.55% in volume. The heat capacity at constant pressure adds T·V·α·C·α, which is 0.1474 k per atom at 300 K.

| T (K) | γ = αBV/Cv | α along a (10⁻⁶/K) | along b | along c | α volume | Volume over the static one (%) | Cp (J/(K mol of atoms)) |
| --- | --- | --- | --- | --- | --- | --- | --- |
| 30 | 2.645 | 17.78 | 36.02 | 33.38 | 71.46 | 1.632 | 3.176 |
| 40 | 2.365 | 23.52 | 47.47 | 44.05 | 94.53 | 1.716 | 4.716 |
| 50 | 2.130 | 28.04 | 55.95 | 51.98 | 112.09 | 1.820 | 6.226 |
| 75 | 1.743 | 35.55 | 69.29 | 64.32 | 140.30 | 2.139 | 9.584 |
| 100 | 1.535 | 39.91 | 76.61 | 70.93 | 156.08 | 2.511 | 12.178 |
| 125 | 1.406 | 42.64 | 80.96 | 74.79 | 165.69 | 2.914 | 14.178 |
| 150 | 1.316 | 44.49 | 83.72 | 77.22 | 171.98 | 3.337 | 15.802 |
| 200 | 1.192 | 46.79 | 86.86 | 80.01 | 179.51 | 4.217 | 18.359 |
| 250 | 1.113 | 48.11 | 88.52 | 81.51 | 183.72 | 5.126 | 20.283 |
| 300 | 1.061 | 48.94 | 89.50 | 82.41 | 186.32 | 6.052 | 21.750 |

Under 30 K the mesh is too coarse for the few modes that count. By 350 K the strain from warming has passed 1.7% in the mean or 3% in one direction, and a theory of first order gives no value.

#### The quasi-harmonic approximation over volume

At each of these volumes the cell's shape and the atoms were relaxed in the static potential, and the phonons were calculated again. Energies are in meV per atom, the static one being measured from the static minimum.

| Change (%) | Volume (Å³/atom) | Static energy | Static pressure (GPa) | Lowest mode (THz) | Mean (THz) | Phonons' free energy at 0 K | 300 K | 600 K | 900 K | In the fit |
| --- | --- | --- | --- | --- | --- | --- | --- | --- | --- | --- |
| −3.5 | 13.767 | 0.86 | 0.588 | 0.16 | 8.663 | 53.74 | 9.69 | −101.70 | −250.86 | yes |
| −2.0 | 13.981 | 0.26 | 0.307 | 0.15 | 8.609 | 53.40 | 8.52 | −103.96 | −254.22 | yes |
| −1.0 | 14.124 | 0.06 | 0.144 | 0.15 | 8.575 | 53.20 | 7.75 | −105.44 | −256.43 | yes |
| 0.0 | 14.267 | 0.00 | 0.000 | 0.13 | 8.544 | 53.00 | 7.01 | −106.88 | −258.57 | yes |
| 1.0 | 14.409 | 0.06 | −0.128 | 0.06 | 8.515 | 52.82 | 6.30 | −108.25 | −260.61 | yes |
| 2.0 | 14.552 | 0.22 | −0.242 | 0.10i | 8.487 | 52.65 | 5.59 | −109.65 | −262.70 | no |
| 3.5 | 14.766 | 0.65 | −0.388 | 0.19i | 8.449 | 52.41 | 4.58 | −111.61 | −265.61 | no |
| 5.0 | 14.980 | 1.25 | −0.507 | 0.23i | 8.414 | 52.20 | 3.60 | −113.50 | −268.43 | no |
| 7.0 | 15.265 | 2.27 | −0.631 | 0.30i | 8.372 | 51.94 | 2.29 | −116.06 | −272.25 | no |
| 9.5 | 15.622 | 3.80 | −0.742 | 0.38i | 8.327 | 51.66 | 0.75 | −119.10 | −276.78 | no |

Modes that are imaginary or under 0.1 THz are left out of the sums, and take their entropy with them. So the fit uses the longest run of volumes round the static one in which a real lowest mode keeps a third of its frequency, the share that is left out changes by under 0.05%, the cell relaxed, and the results lie on smooth curves.

Fewer than five volumes remain, or the least free energy lies outside them even at 0 K, so this route gives no value.

#### Error bars

The first-order calculation was repeated with a supercell of 1248 atoms, a mesh of 6×4×4 and strains of ±1.0%. Its lowest mode is 0.17i THz. At 300 K the two runs give the following.

| Run | α along a (10⁻⁶/K) | along b | along c | α volume | γ = αBV/Cv | Static B (GPa) | Cp (J/(K mol of atoms)) | Entropy (J/(K mol of atoms)) |
| --- | --- | --- | --- | --- | --- | --- | --- | --- |
| Main | 48.94 | 89.50 | 82.41 | 186.32 | 1.06 | 13.61 | 21.75 | 28.20 |
| Repeated | 49.82 | 90.29 | 84.23 | 188.45 | 1.08 | 13.66 | 21.77 | 28.16 |

| Value | Source | Arithmetic | Change |
| --- | --- | --- | --- |
| Volume expansion, first order (10⁻⁶/K) | supercell, mesh and strain | 188.45 − 186.32 | 2.13 |
| Grüneisen parameter, αBV/Cv | supercell, mesh and strain | 1.08 − 1.06 | 0.02 |
| Cp (J/(K mol of atoms)) | supercell, mesh and strain | 21.77 − 21.75 | 0.02 |
| Cp (J/(K mol of atoms)) | the expansion's bar | 2 × 2.13/186.32 × 1.23, which is Cp − Cv | 0.03 |
| Vibrational entropy (J/(K mol of atoms)) | supercell, mesh and strain | 28.16 − 28.20 | −0.04 |
| Static bulk modulus (GPa) | supercell, mesh and strain | 13.66 − 13.61 | 0.05 |

A value's bar is the root of the sum of the squares of its changes, and at least one in the last place that is printed.

### The polymorph's values

| At 300 K | Value | Error bar | The bar covers | Spread among orderings |
| --- | --- | --- | --- | --- |
| Volume expansion, first order (10⁻⁶/K) | 187.2 | ±3.8 | supercell, mesh and strain | 0.9 |
| Grüneisen parameter, αBV/Cv | 1.07 | ±0.03 | supercell, mesh and strain | 0.00 |
| Cp (J/(K mol of atoms)) | 21.77 | ±0.07 | supercell, mesh and strain; the expansion's bar | 0.01 |
| Vibrational entropy (J/(K mol of atoms)) | 28.19 | ±0.03 | supercell, mesh and strain | 0.01 |
| Static bulk modulus (GPa) | 13.7 | ±0.1 | supercell, mesh and strain | 0.0 |
| Cp (J/(g K)) | 0.451 | ±0.001 | supercell, mesh and strain; the expansion's bar | 0.000 |
| Debye temperature of the hot limit, from the mean square frequency (K) | 668 | not calculated | nothing | 0 |

The linear expansion of ordering F3-4 at 300 K, to first order and in 10⁻⁶/K, is:

| Run | Along a | Along b | Along c | Least principal value | Middle | Greatest |
| --- | --- | --- | --- | --- | --- | --- |
| Main | 50.1 | 89.2 | 82.5 | 31.1 | 50.8 | 104.7 |
| Repeated with other settings | 51.3 | 90.4 | 85.0 | 31.9 | 53.0 | 106.5 |

As a test, six supercells were drawn from the harmonic phonons' own distribution of displacements, with zero-point motion. This is the rms force that the harmonic constants miss in them, as a share of the whole, at the first of 100, 300 and 600 K where it passes 40%. The test's supercell is smaller than the phonons', and has harmonic constants of its own. A large share need not shift an element's mean frequency much.

| T (K) | All atoms of ordering F3-4 | F | Sb | Ta | Bi |
| --- | --- | --- | --- | --- | --- |
| 600 | 46% | 50% | 37% | 41% | 39% |

| T (K) | All atoms of ordering F3-9 | F | Sb | Ta | Bi |
| --- | --- | --- | --- | --- | --- |
| 600 | 45% | 49% | 43% | 40% | 38% |

| T (K) | All atoms of ordering F3-1 | F | Sb | Ta | Bi |
| --- | --- | --- | --- | --- | --- |
| 600 | 44% | 48% | 38% | 34% | 40% |

Each error bar is the weighted mean of the orderings' own. No bar covers anharmonicity beyond the quasi-harmonic level or the functional's error. For ordering F3-4 the route over volume gave too little to compare with, so the expansion's bar lacks the two theories' difference, which may be its largest part. For ordering F3-9 the route over volume gave too little to compare with, so the expansion's bar lacks the two theories' difference, which may be its largest part. For ordering F3-1 the route over volume gave too little to compare with, so the expansion's bar lacks the two theories' difference, which may be its largest part. With the force constants interpolated between the supercell's own wave vectors, ordering F3-4 has imaginary modes down to 0.14i THz, which are left out of any sum that meets them. At q = (−1/6, 1/12, −1/12) in the conventional cell's reciprocal axes, interpolation gives 0.14i THz, and a supercell that holds that wave vector gives 0.40 THz. So that mode is an artefact of the interpolation. With the force constants interpolated between the supercell's own wave vectors, ordering F3-1 has imaginary modes down to 0.07i THz, which are left out of any sum that meets them. At q = (−2/13, 1/13, −1/13) in the conventional cell's reciprocal axes, interpolation gives 0.07i THz, and a supercell that holds that wave vector gives 0.37 THz. So that mode is an artefact of the interpolation. In ordering F3-4 46% of the rms force at 600 K isn't harmonic, so its values at that temperature and above are rough. In ordering F3-9 45% of the rms force at 600 K isn't harmonic, so its values at that temperature and above are rough. In ordering F3-1 44% of the rms force at 600 K isn't harmonic, so its values at that temperature and above are rough. No separate long-range electric term is added to the phonons, so the splitting of longitudinal from transverse optical modes is missing at Γ and rough near it. Values above room temperature assume that the phase survives.

## Thermal conductivity of the lattice of polymorph F3

The phonons here are calculated in the learned interatomic potential that was used for the structure search.

Phonons carry heat in two ways. Each mode travels as a particle until it is scattered, which gives κ = Σ c·v·v·τ/V from its heat capacity c, group velocity v and lifetime τ. Where branches lie closer together than their widths, heat also passes between them like a wave. That second part, the coherence, comes from the terms of the Green–Kubo formula that join two different branches at one wave vector, each weighted by a Lorentzian of their difference in frequency with the sum of their widths. It is negligible in simple crystals, but its share grows with temperature, and it can dominate in large or soft cells. Both need the modes' widths, and so the cubic part of the energy.

Polymorph F3 is an ensemble of orderings. The values are for ordering F3-4 (P1, 48 atoms), ordering F3-9 (P1, 48 atoms) and ordering F3-1 (P1, 48 atoms), which stand for 57%, 33% and 10% of its weight at 300 K, each for itself and for any uncalculated orderings that are assigned to it. Its values are their averages with those weights, scaled to add up to one, at every temperature, and a spread is their weighted standard deviation. Each is a periodic ordering, so disorder within a crystal isn't included.

### Ordering F3-4

The structure (48 atoms in the primitive cell) is at rest in the potential, and its harmonic constants come from a supercell of 3120 atoms.

#### How anharmonic it is

Six supercells were drawn at each temperature from the harmonic phonons' own distribution of displacements, with zero-point motion and without modes under 0.3 THz. The measure is the rms of the force that the harmonic constants miss, over the rms of the whole force. The test's supercell is smaller than the phonons', and has harmonic constants of its own. Perturbation theory is taken here to be rough where that passes 0.4.

| T (K) | All atoms | F | Sb | Ta | Bi |
| --- | --- | --- | --- | --- | --- |
| 100 | 0.193 | 0.196 | 0.190 | 0.161 | 0.194 |
| 300 | 0.320 | 0.340 | 0.264 | 0.337 | 0.289 |
| 600 | 0.458 | 0.503 | 0.366 | 0.406 | 0.391 |

#### Third-order force constants

Each atom of the primitive cell was moved by ±0.03 Å along each axis, together with each atom within 5.27 Å of it, in a supercell of 192 atoms. That took 81,288 supercells. From the force F on a third atom, Φ = −[F(+,+) − F(+,−) − F(−,+) + F(−,−)]/(4h²), where h is the step. The constants were kept for the 50,496 ordered sets of three atoms, the first in the primitive cell, that all lie within that range of one another. They should not depend on the order of the three, and averaging over the orders changed them by 0.21%. They should also sum to zero over any one atom, since moving the whole crystal costs nothing. The cut-off breaks that rule slightly, and restoring it changed them by 0.55%.

#### Widths

A mode decays into two others, or merges with one, at a rate given by the golden rule, and its width is that rate over 2π. The sum runs over a mesh of 100 wave vectors, of which 51 are distinct, with tetrahedra for the conservation of energy. Natural isotopes add a width that doesn't depend on temperature. Widths here are full widths in THz, and a lifetime is τ = 1/(2π × width). These are the optical modes at Γ. The rule fails for a mode that is wider than its frequency, and overstates the isotopes' width in a flat branch. No separate long-range electric term is added to the phonons, so the splitting of longitudinal from transverse optical modes is missing at Γ and rough near it.

| Mode | THz | Width at 100 K | 300 K | 600 K | From isotopes | Lifetime at 300 K (ps) |
| --- | --- | --- | --- | --- | --- | --- |
| 4 | 1.13 | 0.0138 | 0.0470 | 0.0953 | 0.0000 | 3.39 |
| 5 | 1.18 | 0.0141 | 0.0485 | 0.0983 | 0.0000 | 3.28 |
| 6 | 1.23 | 0.0125 | 0.0422 | 0.0856 | 0.0000 | 3.77 |
| 7 | 1.27 | 0.0152 | 0.0516 | 0.1047 | 0.0000 | 3.08 |
| 8 | 1.37 | 0.0162 | 0.0557 | 0.1131 | 0.0000 | 2.86 |
| 9 | 1.39 | 0.0153 | 0.0530 | 0.1077 | 0.0000 | 3.00 |
| 10 | 1.44 | 0.0181 | 0.0624 | 0.1266 | 0.0000 | 2.55 |
| 11 | 1.48 | 0.0180 | 0.0621 | 0.1262 | 0.0000 | 2.56 |
| 12 | 1.51 | 0.0181 | 0.0614 | 0.1245 | 0.0000 | 2.59 |
| 13 | 1.61 | 0.0162 | 0.0559 | 0.1136 | 0.0000 | 2.85 |
| 14 | 1.62 | 0.0184 | 0.0617 | 0.1250 | 0.0000 | 2.58 |
| 15 | 1.71 | 0.0236 | 0.0802 | 0.1627 | 0.0000 | 1.98 |
| 16 | 1.81 | 0.0239 | 0.0800 | 0.1621 | 0.0000 | 1.99 |
| 17 | 1.89 | 0.0258 | 0.0865 | 0.1751 | 0.0000 | 1.84 |
| 18 | 1.98 | 0.0333 | 0.1135 | 0.2304 | 0.0000 | 1.40 |
| 19 | 2.02 | 0.0354 | 0.1223 | 0.2488 | 0.0000 | 1.30 |
| 20 | 2.12 | 0.0409 | 0.1361 | 0.2754 | 0.0000 | 1.17 |
| 21 | 2.30 | 0.0480 | 0.1588 | 0.3212 | 0.0000 | 1.00 |
| 22 | 2.45 | 0.0484 | 0.1626 | 0.3294 | 0.0000 | 0.979 |
| 23 | 2.54 | 0.0515 | 0.1765 | 0.3588 | 0.0000 | 0.902 |
| 24 | 2.55 | 0.0544 | 0.1787 | 0.3615 | 0.0000 | 0.890 |
| 25 | 2.62 | 0.0530 | 0.1795 | 0.3642 | 0.0000 | 0.887 |
| 26 | 2.66 | 0.0526 | 0.1781 | 0.3615 | 0.0000 | 0.893 |
| 27 | 2.71 | 0.0372 | 0.1300 | 0.2649 | 0.0000 | 1.22 |
| 28 | 2.84 | 0.0452 | 0.1544 | 0.3139 | 0.0000 | 1.03 |
| 29 | 2.95 | 0.0520 | 0.1756 | 0.3560 | 0.0000 | 0.906 |
| 30 | 2.99 | 0.0465 | 0.1630 | 0.3326 | 0.0000 | 0.977 |
| 31 | 3.10 | 0.0474 | 0.1639 | 0.3337 | 0.0000 | 0.971 |
| 32 | 3.13 | 0.0522 | 0.1753 | 0.3557 | 0.0000 | 0.908 |
| 33 | 3.20 | 0.0466 | 0.1561 | 0.3169 | 0.0000 | 1.02 |
| 34 | 3.28 | 0.0430 | 0.1462 | 0.2975 | 0.0000 | 1.09 |
| 35 | 3.38 | 0.0572 | 0.1924 | 0.3903 | 0.0000 | 0.827 |
| 36 | 3.43 | 0.0639 | 0.2186 | 0.4449 | 0.0000 | 0.728 |
| 37 | 3.47 | 0.0587 | 0.1999 | 0.4065 | 0.0000 | 0.796 |
| 38 | 3.50 | 0.0535 | 0.1791 | 0.3648 | 0.0000 | 0.888 |
| 39 | 3.59 | 0.0719 | 0.2386 | 0.4838 | 0.0000 | 0.667 |
| 40 | 3.63 | 0.0736 | 0.2403 | 0.4862 | 0.0000 | 0.662 |
| 41 | 3.75 | 0.0751 | 0.2395 | 0.4836 | 0.0000 | 0.665 |
| 42 | 3.78 | 0.0731 | 0.2350 | 0.4753 | 0.0000 | 0.677 |
| 43 | 3.83 | 0.0650 | 0.2140 | 0.4344 | 0.0000 | 0.744 |
| 44 | 3.86 | 0.0678 | 0.2222 | 0.4507 | 0.0000 | 0.716 |
| 45 | 3.92 | 0.0687 | 0.2216 | 0.4489 | 0.0000 | 0.718 |
| 46 | 4.11 | 0.0564 | 0.1832 | 0.3711 | 0.0000 | 0.869 |
| 47 | 4.12 | 0.0591 | 0.1945 | 0.3953 | 0.0000 | 0.818 |
| 48 | 4.20 | 0.0738 | 0.2376 | 0.4812 | 0.0000 | 0.670 |
| 49 | 4.25 | 0.0597 | 0.1933 | 0.3924 | 0.0000 | 0.823 |
| 50 | 4.32 | 0.0631 | 0.2053 | 0.4164 | 0.0000 | 0.775 |
| 51 | 4.44 | 0.0589 | 0.1894 | 0.3857 | 0.0001 | 0.840 |
| 52 | 4.51 | 0.0793 | 0.2544 | 0.5171 | 0.0000 | 0.626 |
| 53 | 4.68 | 0.0636 | 0.2074 | 0.4213 | 0.0000 | 0.767 |
| 54 | 4.76 | 0.0605 | 0.2041 | 0.4175 | 0.0000 | 0.780 |
| 55 | 4.78 | 0.0609 | 0.1985 | 0.4027 | 0.0000 | 0.802 |
| 56 | 5.00 | 0.0832 | 0.2560 | 0.5159 | 0.0000 | 0.622 |
| 57 | 5.01 | 0.0768 | 0.2457 | 0.4989 | 0.0000 | 0.648 |
| 58 | 5.09 | 0.0845 | 0.2685 | 0.5439 | 0.0000 | 0.593 |
| 59 | 5.21 | 0.0703 | 0.2140 | 0.4308 | 0.0000 | 0.744 |
| 60 | 5.36 | 0.0694 | 0.2104 | 0.4229 | 0.0000 | 0.756 |
| 61 | 5.46 | 0.0523 | 0.1610 | 0.3247 | 0.0000 | 0.989 |
| 62 | 5.58 | 0.0762 | 0.2228 | 0.4459 | 0.0000 | 0.714 |
| 63 | 5.64 | 0.0708 | 0.2109 | 0.4231 | 0.0000 | 0.755 |
| 64 | 5.68 | 0.0565 | 0.1695 | 0.3403 | 0.0000 | 0.939 |
| 65 | 5.73 | 0.0649 | 0.1909 | 0.3822 | 0.0000 | 0.834 |
| 66 | 5.81 | 0.0641 | 0.1924 | 0.3876 | 0.0000 | 0.827 |
| 67 | 5.85 | 0.0633 | 0.1818 | 0.3635 | 0.0000 | 0.875 |
| 68 | 5.90 | 0.0655 | 0.1936 | 0.3884 | 0.0000 | 0.822 |
| 69 | 5.95 | 0.0560 | 0.1616 | 0.3231 | 0.0000 | 0.985 |
| 70 | 6.05 | 0.0796 | 0.2373 | 0.4762 | 0.0000 | 0.671 |
| 71 | 6.08 | 0.0812 | 0.2354 | 0.4712 | 0.0000 | 0.676 |
| 72 | 6.11 | 0.0792 | 0.2330 | 0.4670 | 0.0000 | 0.683 |
| 73 | 6.23 | 0.0678 | 0.1969 | 0.3947 | 0.0000 | 0.808 |
| 74 | 6.29 | 0.0589 | 0.1686 | 0.3371 | 0.0000 | 0.944 |
| 75 | 6.37 | 0.0710 | 0.2043 | 0.4084 | 0.0000 | 0.779 |
| 76 | 6.44 | 0.0572 | 0.1614 | 0.3223 | 0.0000 | 0.986 |
| 77 | 6.52 | 0.0776 | 0.2196 | 0.4381 | 0.0000 | 0.725 |
| 78 | 6.66 | 0.0936 | 0.2632 | 0.5245 | 0.0000 | 0.605 |
| 79 | 6.80 | 0.0653 | 0.1806 | 0.3593 | 0.0000 | 0.881 |
| 80 | 6.83 | 0.0708 | 0.2038 | 0.4077 | 0.0000 | 0.781 |
| 81 | 6.90 | 0.0845 | 0.2373 | 0.4735 | 0.0000 | 0.671 |
| 82 | 6.97 | 0.0685 | 0.1949 | 0.3899 | 0.0000 | 0.816 |
| 83 | 7.06 | 0.0546 | 0.1538 | 0.3074 | 0.0000 | 1.03 |
| 84 | 7.07 | 0.0712 | 0.2037 | 0.4076 | 0.0000 | 0.781 |
| 85 | 7.18 | 0.0717 | 0.2118 | 0.4249 | 0.0000 | 0.752 |
| 86 | 7.25 | 0.0583 | 0.1595 | 0.3176 | 0.0000 | 0.998 |
| 87 | 7.36 | 0.0661 | 0.1828 | 0.3642 | 0.0000 | 0.871 |
| 88 | 7.39 | 0.0576 | 0.1567 | 0.3119 | 0.0000 | 1.02 |
| 89 | 7.48 | 0.0563 | 0.1521 | 0.3026 | 0.0000 | 1.05 |
| 90 | 7.53 | 0.0579 | 0.1588 | 0.3162 | 0.0000 | 1.00 |
| 91 | 7.65 | 0.0556 | 0.1502 | 0.2984 | 0.0000 | 1.06 |
| 92 | 7.68 | 0.0671 | 0.1753 | 0.3464 | 0.0000 | 0.908 |
| 93 | 7.79 | 0.0662 | 0.1801 | 0.3589 | 0.0000 | 0.884 |
| 94 | 7.87 | 0.0610 | 0.1730 | 0.3472 | 0.0003 | 0.919 |
| 95 | 8.18 | 0.0672 | 0.1830 | 0.3653 | 0.0003 | 0.869 |
| 96 | 8.25 | 0.0529 | 0.1412 | 0.2807 | 0.0000 | 1.13 |
| 97 | 8.34 | 0.0435 | 0.1239 | 0.2493 | 0.0000 | 1.28 |
| 98 | 8.49 | 0.0495 | 0.1487 | 0.3025 | 0.0000 | 1.07 |
| 99 | 8.68 | 0.0980 | 0.2543 | 0.5041 | 0.0001 | 0.626 |
| 100 | 8.70 | 0.0692 | 0.1826 | 0.3633 | 0.0002 | 0.871 |
| 101 | 9.39 | 0.2084 | 0.5488 | 1.0911 | 0.0000 | 0.290 |
| 102 | 9.47 | 0.1934 | 0.5099 | 1.0144 | 0.0000 | 0.312 |
| 103 | 9.74 | 0.1759 | 0.5022 | 1.0135 | 0.0000 | 0.317 |
| 104 | 10.41 | 0.1256 | 0.3622 | 0.7323 | 0.0000 | 0.439 |
| 105 | 12.98 | 0.1501 | 0.3809 | 0.7534 | 0.0000 | 0.418 |
| 106 | 13.29 | 0.1519 | 0.3498 | 0.6818 | 0.0000 | 0.455 |
| 107 | 13.62 | 0.1178 | 0.2748 | 0.5364 | 0.0000 | 0.579 |
| 108 | 14.29 | 0.1537 | 0.3510 | 0.6835 | 0.0000 | 0.453 |
| 109 | 14.54 | 0.1950 | 0.4730 | 0.9318 | 0.0000 | 0.336 |
| 110 | 14.66 | 0.3436 | 0.7673 | 1.4890 | 0.0000 | 0.207 |
| 111 | 15.33 | 0.1063 | 0.2496 | 0.4891 | 0.0000 | 0.638 |
| 112 | 15.55 | 0.1345 | 0.2999 | 0.5819 | 0.0000 | 0.531 |
| 113 | 17.36 | 0.0153 | 0.0374 | 0.0730 | 0.0000 | 4.26 |
| 114 | 17.43 | 0.0155 | 0.0387 | 0.0758 | 0.0000 | 4.12 |
| 115 | 17.54 | 0.0138 | 0.0360 | 0.0710 | 0.0000 | 4.42 |
| 116 | 17.62 | 0.0160 | 0.0443 | 0.0885 | 0.0000 | 3.59 |
| 117 | 18.26 | 0.0533 | 0.1097 | 0.2064 | 0.0000 | 1.45 |
| 118 | 18.32 | 0.0334 | 0.0712 | 0.1351 | 0.0000 | 2.23 |
| 119 | 18.42 | 0.0234 | 0.0458 | 0.0852 | 0.0000 | 3.48 |
| 120 | 18.44 | 0.0667 | 0.1312 | 0.2443 | 0.0000 | 1.21 |
| 121 | 18.46 | 0.0154 | 0.0311 | 0.0584 | 0.0000 | 5.11 |
| 122 | 18.50 | 0.0407 | 0.0805 | 0.1501 | 0.0000 | 1.98 |
| 123 | 18.85 | 0.0126 | 0.0261 | 0.0492 | 0.0000 | 6.09 |
| 124 | 18.86 | 0.0166 | 0.0325 | 0.0605 | 0.0000 | 4.90 |
| 125 | 18.88 | 0.0098 | 0.0203 | 0.0383 | 0.0000 | 7.84 |
| 126 | 18.96 | 0.0102 | 0.0232 | 0.0444 | 0.0000 | 6.87 |
| 127 | 19.00 | 0.0110 | 0.0229 | 0.0433 | 0.0000 | 6.94 |
| 128 | 19.03 | 0.0060 | 0.0135 | 0.0258 | 0.0000 | 11.8 |
| 129 | 19.08 | 0.0091 | 0.0189 | 0.0357 | 0.0000 | 8.41 |
| 130 | 19.11 | 0.0071 | 0.0159 | 0.0303 | 0.0000 | 10.0 |
| 131 | 19.23 | 0.0074 | 0.0155 | 0.0292 | 0.0000 | 10.3 |
| 132 | 19.29 | 0.0070 | 0.0166 | 0.0320 | 0.0000 | 9.61 |
| 133 | 19.34 | 0.0066 | 0.0150 | 0.0288 | 0.0000 | 10.6 |
| 134 | 19.50 | 0.0083 | 0.0176 | 0.0334 | 0.0000 | 9.02 |
| 135 | 19.53 | 0.0117 | 0.0253 | 0.0479 | 0.0000 | 6.30 |
| 136 | 19.65 | 0.0119 | 0.0258 | 0.0489 | 0.0000 | 6.17 |
| 137 | 20.01 | 0.0450 | 0.0836 | 0.1538 | 0.0000 | 1.90 |
| 138 | 20.37 | 0.0162 | 0.0326 | 0.0609 | 0.0000 | 4.88 |
| 139 | 20.75 | 0.0092 | 0.0239 | 0.0470 | 0.0000 | 6.66 |
| 140 | 21.28 | 0.0069 | 0.0129 | 0.0237 | 0.0000 | 12.3 |
| 141 | 21.44 | 0.0140 | 0.0254 | 0.0464 | 0.0298 | 2.88 |
| 142 | 21.79 | 0.0142 | 0.0343 | 0.0664 | 0.0001 | 4.64 |
| 143 | 22.08 | 0.0186 | 0.0306 | 0.0545 | 0.0086 | 4.06 |
| 144 | 22.95 | 0.0272 | 0.0484 | 0.0875 | 0.0000 | 3.29 |

Over the whole mesh at 300 K, with the branches numbered by frequency and the means weighted by heat capacity:

| Branch | Mean THz | Heat capacity (kJ/(m³ K)) | Mean speed (km/s) | Mean width (THz) | Particle conductivity (mW/(m K)) |
| --- | --- | --- | --- | --- | --- |
| 1 | 0.69 | 20.0 | 1.272 | 0.0233 | 114.7 |
| 2 | 0.76 | 20.0 | 1.260 | 0.0236 | 110.3 |
| 3 | 0.92 | 20.0 | 1.024 | 0.0320 | 72.6 |
| 4 | 1.04 | 20.1 | 0.651 | 0.0377 | 17.2 |
| 5 | 1.11 | 20.1 | 0.599 | 0.0418 | 13.0 |
| 6 | 1.18 | 20.1 | 0.496 | 0.0448 | 7.7 |
| 7 | 1.25 | 20.1 | 0.471 | 0.0461 | 6.8 |
| 8 | 1.32 | 20.1 | 0.433 | 0.0510 | 4.8 |
| 9 | 1.37 | 20.1 | 0.389 | 0.0521 | 4.0 |
| 10 | 1.42 | 20.1 | 0.329 | 0.0578 | 2.7 |
| 11 | 1.47 | 20.1 | 0.279 | 0.0592 | 1.8 |
| 12 | 1.52 | 20.1 | 0.282 | 0.0593 | 1.8 |
| 13 | 1.57 | 20.1 | 0.286 | 0.0594 | 2.2 |
| 14 | 1.61 | 20.1 | 0.242 | 0.0616 | 1.3 |
| 15 | 1.67 | 20.1 | 0.255 | 0.0662 | 1.3 |
| 16 | 1.75 | 20.1 | 0.231 | 0.0714 | 0.9 |
| 17 | 1.84 | 20.1 | 0.231 | 0.0770 | 0.9 |
| 18 | 1.94 | 20.0 | 0.216 | 0.0878 | 0.7 |
| 19 | 2.16 | 20.0 | 0.314 | 0.1517 | 0.8 |
| 20 | 2.25 | 20.0 | 0.336 | 0.1650 | 0.9 |
| 21 | 2.32 | 20.0 | 0.310 | 0.1717 | 0.7 |
| 22 | 2.40 | 20.0 | 0.235 | 0.1749 | 0.4 |
| 23 | 2.47 | 19.9 | 0.329 | 0.1768 | 0.8 |
| 24 | 2.54 | 19.9 | 0.308 | 0.1766 | 0.7 |
| 25 | 2.61 | 19.9 | 0.307 | 0.1712 | 0.7 |
| 26 | 2.68 | 19.9 | 0.257 | 0.1623 | 0.6 |
| 27 | 2.75 | 19.9 | 0.288 | 0.1635 | 0.7 |
| 28 | 2.81 | 19.9 | 0.264 | 0.1676 | 0.6 |
| 29 | 2.89 | 19.8 | 0.326 | 0.1798 | 0.8 |
| 30 | 2.99 | 19.8 | 0.336 | 0.1869 | 0.8 |
| 31 | 3.09 | 19.8 | 0.361 | 0.1716 | 1.1 |
| 32 | 3.17 | 19.8 | 0.294 | 0.1740 | 0.7 |
| 33 | 3.24 | 19.8 | 0.245 | 0.1754 | 0.5 |
| 34 | 3.29 | 19.7 | 0.238 | 0.1834 | 0.4 |
| 35 | 3.37 | 19.7 | 0.199 | 0.1849 | 0.3 |
| 36 | 3.41 | 19.7 | 0.204 | 0.1877 | 0.3 |
| 37 | 3.46 | 19.7 | 0.215 | 0.1979 | 0.3 |
| 38 | 3.51 | 19.7 | 0.205 | 0.2003 | 0.3 |
| 39 | 3.61 | 19.6 | 0.227 | 0.2213 | 0.3 |
| 40 | 3.66 | 19.6 | 0.228 | 0.2265 | 0.3 |
| 41 | 3.73 | 19.6 | 0.241 | 0.2180 | 0.3 |
| 42 | 3.78 | 19.6 | 0.189 | 0.2129 | 0.2 |
| 43 | 3.83 | 19.6 | 0.168 | 0.2115 | 0.2 |
| 44 | 3.89 | 19.6 | 0.219 | 0.2157 | 0.3 |
| 45 | 3.98 | 19.5 | 0.220 | 0.2064 | 0.3 |
| 46 | 4.05 | 19.5 | 0.289 | 0.1992 | 0.5 |
| 47 | 4.13 | 19.5 | 0.229 | 0.2062 | 0.3 |
| 48 | 4.20 | 19.5 | 0.225 | 0.1912 | 0.4 |
| 49 | 4.27 | 19.4 | 0.240 | 0.2050 | 0.3 |
| 50 | 4.34 | 19.4 | 0.231 | 0.2158 | 0.3 |
| 51 | 4.44 | 19.4 | 0.299 | 0.2265 | 0.5 |
| 52 | 4.54 | 19.3 | 0.363 | 0.2293 | 0.8 |
| 53 | 4.65 | 19.3 | 0.376 | 0.2297 | 0.8 |
| 54 | 4.77 | 19.2 | 0.254 | 0.2414 | 0.4 |
| 55 | 4.87 | 19.2 | 0.268 | 0.2413 | 0.4 |
| 56 | 4.96 | 19.2 | 0.197 | 0.2427 | 0.2 |
| 57 | 5.07 | 19.1 | 0.276 | 0.2547 | 0.4 |
| 58 | 5.15 | 19.1 | 0.247 | 0.2326 | 0.3 |
| 59 | 5.25 | 19.1 | 0.301 | 0.2220 | 0.6 |
| 60 | 5.36 | 19.0 | 0.285 | 0.2001 | 0.5 |
| 61 | 5.48 | 19.0 | 0.262 | 0.1888 | 0.5 |
| 62 | 5.56 | 18.9 | 0.215 | 0.1929 | 0.3 |
| 63 | 5.64 | 18.9 | 0.231 | 0.2001 | 0.3 |
| 64 | 5.70 | 18.9 | 0.196 | 0.2000 | 0.2 |
| 65 | 5.77 | 18.8 | 0.215 | 0.2010 | 0.3 |
| 66 | 5.84 | 18.8 | 0.221 | 0.2023 | 0.3 |
| 67 | 5.91 | 18.8 | 0.270 | 0.2036 | 0.4 |
| 68 | 5.99 | 18.7 | 0.251 | 0.2093 | 0.4 |
| 69 | 6.06 | 18.7 | 0.243 | 0.2211 | 0.3 |
| 70 | 6.12 | 18.7 | 0.254 | 0.2183 | 0.3 |
| 71 | 6.17 | 18.6 | 0.236 | 0.2167 | 0.3 |
| 72 | 6.23 | 18.6 | 0.268 | 0.2102 | 0.4 |
| 73 | 6.29 | 18.6 | 0.259 | 0.2136 | 0.4 |
| 74 | 6.36 | 18.5 | 0.224 | 0.2102 | 0.3 |
| 75 | 6.42 | 18.5 | 0.248 | 0.2112 | 0.3 |
| 76 | 6.50 | 18.5 | 0.272 | 0.2240 | 0.4 |
| 77 | 6.59 | 18.4 | 0.294 | 0.2162 | 0.5 |
| 78 | 6.68 | 18.4 | 0.300 | 0.2104 | 0.6 |
| 79 | 6.77 | 18.3 | 0.223 | 0.2120 | 0.3 |
| 80 | 6.83 | 18.3 | 0.276 | 0.1908 | 0.5 |
| 81 | 6.93 | 18.2 | 0.296 | 0.1939 | 0.6 |
| 82 | 7.00 | 18.2 | 0.201 | 0.1902 | 0.3 |
| 83 | 7.08 | 18.2 | 0.203 | 0.1965 | 0.3 |
| 84 | 7.15 | 18.1 | 0.200 | 0.1880 | 0.3 |
| 85 | 7.22 | 18.1 | 0.186 | 0.1806 | 0.2 |
| 86 | 7.29 | 18.1 | 0.175 | 0.1920 | 0.2 |
| 87 | 7.38 | 18.0 | 0.167 | 0.1707 | 0.2 |
| 88 | 7.43 | 18.0 | 0.127 | 0.1589 | 0.1 |
| 89 | 7.51 | 17.9 | 0.176 | 0.1551 | 0.2 |
| 90 | 7.57 | 17.9 | 0.140 | 0.1678 | 0.1 |
| 91 | 7.63 | 17.9 | 0.107 | 0.1634 | 0.1 |
| 92 | 7.68 | 17.8 | 0.116 | 0.1600 | 0.1 |
| 93 | 7.81 | 17.8 | 0.087 | 0.1930 | 0.0 |
| 94 | 7.87 | 17.7 | 0.045 | 0.1733 | 0.0 |
| 95 | 8.20 | 17.5 | 0.114 | 0.1753 | 0.1 |
| 96 | 8.29 | 17.5 | 0.101 | 0.1339 | 0.1 |
| 97 | 8.37 | 17.4 | 0.196 | 0.1376 | 0.3 |
| 98 | 8.54 | 17.3 | 0.166 | 0.1655 | 0.2 |
| 99 | 8.67 | 17.2 | 0.051 | 0.2060 | 0.0 |
| 100 | 8.71 | 17.2 | 0.069 | 0.2016 | 0.0 |
| 101 | 9.42 | 16.8 | 0.073 | 0.5318 | 0.0 |
| 102 | 9.48 | 16.7 | 0.128 | 0.5227 | 0.0 |
| 103 | 9.77 | 16.5 | 0.138 | 0.5163 | 0.0 |
| 104 | 10.43 | 16.1 | 0.108 | 0.3694 | 0.0 |
| 105 | 13.05 | 14.2 | 0.346 | 0.3644 | 0.4 |
| 106 | 13.38 | 14.0 | 0.782 | 0.3838 | 1.8 |
| 107 | 13.85 | 13.6 | 0.958 | 0.3581 | 2.2 |
| 108 | 14.26 | 13.3 | 1.045 | 0.4861 | 2.0 |
| 109 | 14.60 | 13.1 | 0.528 | 0.5444 | 0.4 |
| 110 | 14.87 | 12.9 | 0.568 | 0.4266 | 0.6 |
| 111 | 15.45 | 12.4 | 0.400 | 0.3055 | 0.4 |
| 112 | 15.85 | 12.1 | 1.324 | 0.3824 | 3.9 |
| 113 | 17.39 | 11.0 | 0.125 | 0.0367 | 0.3 |
| 114 | 17.44 | 11.0 | 0.085 | 0.0377 | 0.1 |
| 115 | 17.51 | 10.9 | 0.095 | 0.0380 | 0.2 |
| 116 | 17.58 | 10.9 | 0.133 | 0.0409 | 0.3 |
| 117 | 18.28 | 10.4 | 0.088 | 0.1081 | 0.0 |
| 118 | 18.35 | 10.3 | 0.123 | 0.0848 | 0.1 |
| 119 | 18.42 | 10.3 | 0.020 | 0.0474 | 0.0 |
| 120 | 18.44 | 10.2 | 0.035 | 0.1302 | 0.0 |
| 121 | 18.46 | 10.2 | 0.023 | 0.0407 | 0.0 |
| 122 | 18.50 | 10.2 | 0.023 | 0.0789 | 0.0 |
| 123 | 18.85 | 10.0 | 0.042 | 0.0284 | 0.0 |
| 124 | 18.88 | 9.9 | 0.075 | 0.0244 | 0.2 |
| 125 | 18.93 | 9.9 | 0.124 | 0.0215 | 0.5 |
| 126 | 18.99 | 9.9 | 0.111 | 0.0201 | 0.4 |
| 127 | 19.03 | 9.8 | 0.099 | 0.0175 | 0.4 |
| 128 | 19.07 | 9.8 | 0.113 | 0.0175 | 0.5 |
| 129 | 19.11 | 9.8 | 0.126 | 0.0180 | 0.6 |
| 130 | 19.17 | 9.7 | 0.252 | 0.0219 | 1.9 |
| 131 | 19.26 | 9.7 | 0.153 | 0.0191 | 0.8 |
| 132 | 19.32 | 9.6 | 0.136 | 0.0178 | 0.7 |
| 133 | 19.40 | 9.6 | 0.187 | 0.0168 | 1.5 |
| 134 | 19.51 | 9.5 | 0.203 | 0.0235 | 1.3 |
| 135 | 19.60 | 9.4 | 0.269 | 0.0261 | 2.0 |
| 136 | 19.72 | 9.4 | 0.237 | 0.0275 | 1.9 |
| 137 | 20.03 | 9.1 | 0.102 | 0.0870 | 0.1 |
| 138 | 20.44 | 8.9 | 0.451 | 0.0311 | 4.4 |
| 139 | 20.82 | 8.6 | 0.217 | 0.0295 | 1.0 |
| 140 | 21.33 | 8.3 | 0.146 | 0.0219 | 0.7 |
| 141 | 21.45 | 8.2 | 0.087 | 0.0482 | 0.1 |
| 142 | 21.85 | 8.0 | 0.312 | 0.0387 | 1.4 |
| 143 | 22.13 | 7.8 | 0.235 | 0.0461 | 0.7 |
| 144 | 22.98 | 7.3 | 0.092 | 0.0406 | 0.1 |

The heat capacity comes to 2.39 MJ/(m³ K), and the last column to 0.431 W/(m K). The mean mode moves at 0.28 km/s and has a width of 0.17 THz, against a mean spacing between branches of 23.01/144 = 0.16 THz. Weighted by the particle conductivity, the median speed is 1.38 km/s, the median lifetime 7.1 ps and the median mean free path 10 nm.

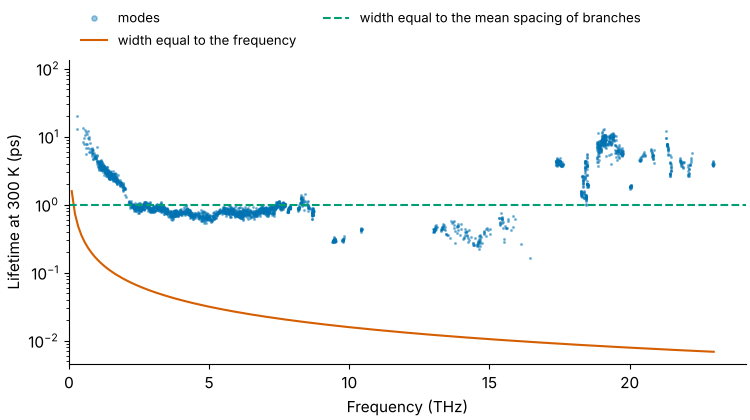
The lifetimes at 300 K of 2,500 modes of ordering F3-4, picked at random from the mesh's distinct wave vectors. Modes below the dashed line overlap their neighbours, as do some above it where branches crowd. Below the solid line a mode would hardly oscillate, and none of those drawn lies there.

#### The conductivity

Conductivities are in W/(m K). x, y and z are the Cartesian axes in which the conventional cell's unit vectors are a = (1.000, 0.000, 0.000), b = (0.340, 0.941, 0.000), c = (0.230, 0.352, 0.907).

| T (K) | xx | yy | zz | yz | xz | xy | Mean as particles | Mean between branches | Mean in total | Width ÷ frequency, capped at 100%, mean by heat capacity |
| --- | --- | --- | --- | --- | --- | --- | --- | --- | --- | --- |
| 50 | 2.965 | 2.687 | 3.638 | 0.282 | −1.243 | −0.104 | 3.049 | 0.047 | 3.097 | 0.6% |
| 100 | 1.369 | 1.227 | 1.665 | 0.113 | −0.573 | −0.042 | 1.275 | 0.145 | 1.420 | 1.4% |
| 150 | 1.008 | 0.893 | 1.207 | 0.069 | −0.415 | −0.026 | 0.827 | 0.209 | 1.036 | 2.0% |
| 200 | 0.859 | 0.753 | 1.013 | 0.050 | −0.344 | −0.019 | 0.625 | 0.250 | 0.875 | 2.6% |
| 300 | 0.726 | 0.625 | 0.838 | 0.030 | −0.275 | −0.015 | 0.431 | 0.299 | 0.730 | 3.7% |
| 400 | 0.662 | 0.563 | 0.753 | 0.020 | −0.237 | −0.014 | 0.331 | 0.328 | 0.659 | 4.7% |
| 500 | 0.624 | 0.525 | 0.700 | 0.014 | −0.213 | −0.015 | 0.269 | 0.347 | 0.617 | 5.7% |
| 600 | 0.599 | 0.501 | 0.665 | 0.010 | −0.194 | −0.017 | 0.227 | 0.362 | 0.588 | 6.8% |
| 750 | 0.575 | 0.479 | 0.630 | 0.006 | −0.173 | −0.019 | 0.183 | 0.378 | 0.561 | 8.4% |
| 900 | 0.561 | 0.466 | 0.607 | 0.003 | −0.157 | −0.020 | 0.153 | 0.391 | 0.545 | 10.0% |

At 300 K the principal values are 0.501, 0.623 and 1.06, and the terms between branches give 41% of the mean. From 300 to 600 K the mean goes as T to the power −0.31, where particles with a classical heat capacity would give −1. The value at 50 K hangs on few modes, and is the least sure.

With the heat capacity C, the mean conductivity gives the diffusivity κ/C, which sets how fast a change of temperature spreads, and the effusivity √(κC), which sets how much heat a surface takes up.

| T (K) | κ (W/(m K)) | C (MJ/(m³ K)) | Diffusivity (mm²/s) | Effusivity (W √s/(m² K)) |
| --- | --- | --- | --- | --- |
| 100 | 1.42 | 1.39 | 1.03 | 1400 |
| 300 | 0.730 | 2.39 | 0.305 | 1320 |
| 600 | 0.588 | 2.74 | 0.214 | 1270 |

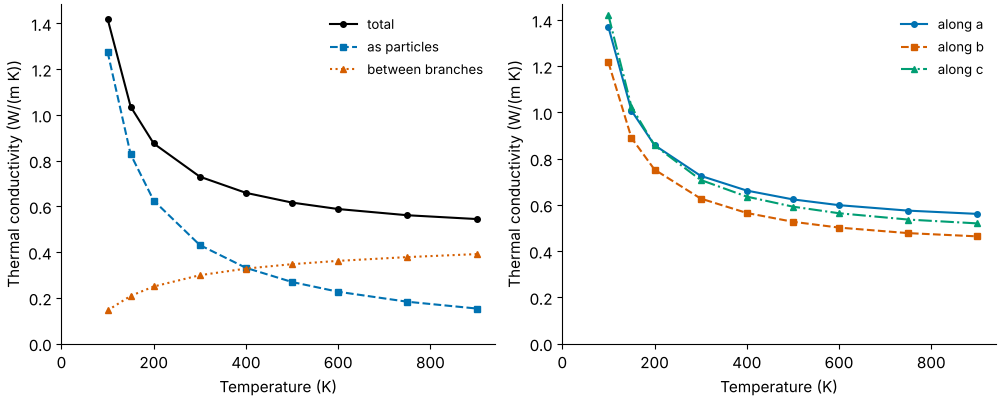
The lattice's thermal conductivity of ordering F3-4, from the first run (on a mesh, with Lorentzian lines), as the mean over directions with its two parts (left), and in total along the conventional cell's axes (right).

#### Which phonons carry it

| Frequency (THz) | Particle conductivity at 300 K (mW/(m K)) |
| --- | --- |
| 0.00 to 1.15 | 330.0 |
| 1.15 to 2.30 | 36.7 |
| 2.30 to 3.45 | 9.9 |
| 3.45 to 4.60 | 5.6 |
| 4.60 to 5.75 | 5.0 |
| 5.75 to 6.90 | 6.1 |
| 6.90 to 8.05 | 2.6 |
| 8.05 to 9.20 | 0.8 |
| 9.20 to 10.35 | 0.1 |
| 10.35 to 11.50 | 0.0 |
| 11.50 to 12.66 | 0.0 |
| 12.66 to 13.81 | 2.8 |
| 13.81 to 14.96 | 4.5 |
| 14.96 to 16.11 | 3.8 |
| 16.11 to 17.26 | 0.7 |
| 17.26 to 18.41 | 1.1 |
| 18.41 to 19.56 | 9.0 |
| 19.56 to 20.71 | 8.1 |
| 20.71 to 21.86 | 2.3 |
| 21.86 to 23.01 | 1.8 |

| Mean free path up to (nm) | Share of the particle conductivity |
| --- | --- |
| 0.12 | 0.3% |
| 0.24 | 2.7% |
| 0.48 | 7.6% |
| 0.96 | 12.2% |
| 1.9 | 17.5% |
| 3.9 | 26.9% |
| 7.7 | 40.0% |
| 15 | 61.3% |
| 31 | 88.2% |

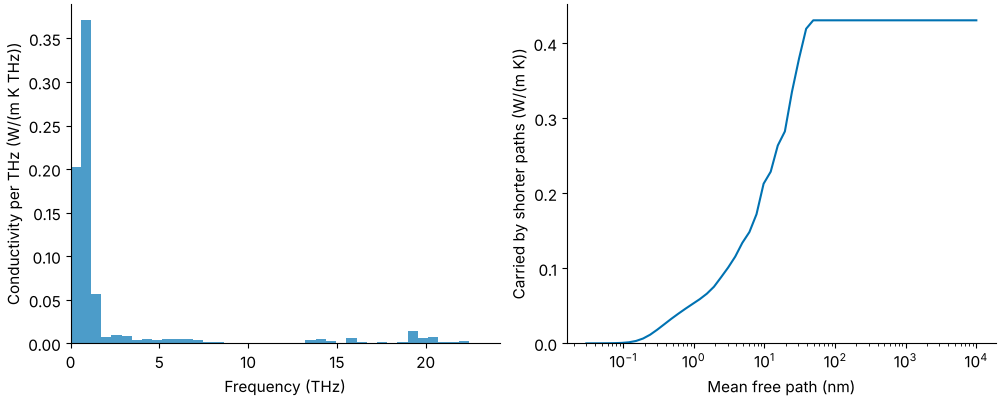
Which phonons of ordering F3-4 carry the particle part of the conductivity at 300 K, by frequency (left) and accumulated over mean free path (right). Half of it comes from under 0.7 THz, and half from paths shorter than 10 nm.

Walls a distance L apart add a rate of about v/L to each mode. This is the mean conductivity with them, taking the terms between branches as unchanged, beside that of an isotopically pure crystal.

| T (K) | Large crystal | L = 10 nm | L = 30 nm | L = 100 nm | L = 1,000 nm | No isotopes |
| --- | --- | --- | --- | --- | --- | --- |
| 100 | 1.42 | 0.504 | 0.747 | 1.04 | 1.36 | 1.42 |
| 300 | 0.730 | 0.527 | 0.613 | 0.680 | 0.724 | 0.730 |
| 600 | 0.588 | 0.514 | 0.552 | 0.575 | 0.587 | 0.589 |

#### Convergence

At 300 K, as means over directions in W/(m K):

| Run | Wave vectors | Range of the constants (Å) | As particles | Between branches | Total |
| --- | --- | --- | --- | --- | --- |
| Main | 100 | 5.27 | 0.431 | 0.299 | 0.730 |
| Coarser mesh | 36 | 5.27 | 0.400 | 0.294 | 0.693 |
| Coarser mesh and shorter range | 36 | 4.32 | 0.431 | 0.295 | 0.726 |

The runs' differences give an error bar on the mean at 300 K. Where the finer mesh gives more, what a mesh misses is taken to go as its spacing.

| Source | Arithmetic | Change (W/(m K)) |
| --- | --- | --- |
| Mesh, carried on to an endless one | (0.730 − 0.693)/(∛(100/36) − 1) | 0.091 |
| Range of the constants | 0.726 − 0.693 | 0.033 |

The root of the sum of their squares is 0.097 W/(m K).

A finite mesh misses the longest sound waves, and relaxation times treat collisions that keep the crystal momentum as if they resisted the flow. Both tend to make the value too low, and leaving out four-phonon scattering and defects makes it too high.

### Ordering F3-9

The structure (48 atoms in the primitive cell) is at rest in the potential, and its harmonic constants come from a supercell of 3120 atoms.

#### How anharmonic it is

Six supercells were drawn at each temperature from the harmonic phonons' own distribution of displacements, with zero-point motion and without modes under 0.3 THz. The measure is the rms of the force that the harmonic constants miss, over the rms of the whole force. The test's supercell is smaller than the phonons', and has harmonic constants of its own. Perturbation theory is taken here to be rough where that passes 0.4.

| T (K) | All atoms | F | Sb | Ta | Bi |
| --- | --- | --- | --- | --- | --- |
| 100 | 0.191 | 0.190 | 0.169 | 0.187 | 0.197 |
| 300 | 0.323 | 0.350 | 0.306 | 0.290 | 0.285 |
| 600 | 0.454 | 0.495 | 0.427 | 0.398 | 0.383 |

#### Third-order force constants

Each atom of the primitive cell was moved by ±0.03 Å along each axis, together with each atom within 5.24 Å of it, in a supercell of 192 atoms. That took 81,072 supercells. From the force F on a third atom, Φ = −[F(+,+) − F(+,−) − F(−,+) + F(−,−)]/(4h²), where h is the step. The constants were kept for the 50,256 ordered sets of three atoms, the first in the primitive cell, that all lie within that range of one another. They should not depend on the order of the three, and averaging over the orders changed them by 0.21%. They should also sum to zero over any one atom, since moving the whole crystal costs nothing. The cut-off breaks that rule slightly, and restoring it changed them by 0.58%.

#### Widths

A mode decays into two others, or merges with one, at a rate given by the golden rule, and its width is that rate over 2π. The sum runs over a mesh of 100 wave vectors, of which 51 are distinct, with tetrahedra for the conservation of energy. Natural isotopes add a width that doesn't depend on temperature. Widths here are full widths in THz, and a lifetime is τ = 1/(2π × width). These are the optical modes at Γ. The rule fails for a mode that is wider than its frequency, and overstates the isotopes' width in a flat branch. No separate long-range electric term is added to the phonons, so the splitting of longitudinal from transverse optical modes is missing at Γ and rough near it.

| Mode | THz | Width at 100 K | 300 K | 600 K | From isotopes | Lifetime at 300 K (ps) |
| --- | --- | --- | --- | --- | --- | --- |
| 4 | 1.15 | 0.0153 | 0.0520 | 0.1054 | 0.0000 | 3.06 |
| 5 | 1.17 | 0.0139 | 0.0475 | 0.0965 | 0.0000 | 3.35 |
| 6 | 1.21 | 0.0126 | 0.0428 | 0.0868 | 0.0000 | 3.72 |
| 7 | 1.27 | 0.0162 | 0.0548 | 0.1110 | 0.0000 | 2.90 |
| 8 | 1.38 | 0.0170 | 0.0576 | 0.1169 | 0.0000 | 2.76 |
| 9 | 1.39 | 0.0144 | 0.0505 | 0.1029 | 0.0000 | 3.15 |
| 10 | 1.44 | 0.0166 | 0.0572 | 0.1160 | 0.0000 | 2.78 |
| 11 | 1.46 | 0.0200 | 0.0686 | 0.1391 | 0.0000 | 2.32 |
| 12 | 1.52 | 0.0163 | 0.0557 | 0.1131 | 0.0000 | 2.86 |
| 13 | 1.59 | 0.0166 | 0.0558 | 0.1130 | 0.0000 | 2.85 |
| 14 | 1.64 | 0.0206 | 0.0692 | 0.1403 | 0.0000 | 2.30 |
| 15 | 1.71 | 0.0249 | 0.0848 | 0.1719 | 0.0000 | 1.88 |
| 16 | 1.75 | 0.0234 | 0.0799 | 0.1622 | 0.0000 | 1.99 |
| 17 | 1.87 | 0.0263 | 0.0879 | 0.1779 | 0.0000 | 1.81 |
| 18 | 1.98 | 0.0263 | 0.0876 | 0.1773 | 0.0000 | 1.82 |
| 19 | 2.02 | 0.0444 | 0.1517 | 0.3078 | 0.0000 | 1.05 |
| 20 | 2.11 | 0.0435 | 0.1444 | 0.2921 | 0.0000 | 1.10 |
| 21 | 2.30 | 0.0469 | 0.1561 | 0.3160 | 0.0000 | 1.02 |
| 22 | 2.44 | 0.0516 | 0.1737 | 0.3520 | 0.0000 | 0.916 |
| 23 | 2.53 | 0.0536 | 0.1780 | 0.3603 | 0.0000 | 0.894 |
| 24 | 2.54 | 0.0543 | 0.1781 | 0.3598 | 0.0000 | 0.894 |
| 25 | 2.60 | 0.0503 | 0.1735 | 0.3531 | 0.0000 | 0.917 |
| 26 | 2.64 | 0.0500 | 0.1689 | 0.3427 | 0.0000 | 0.942 |
| 27 | 2.69 | 0.0364 | 0.1272 | 0.2594 | 0.0000 | 1.25 |
| 28 | 2.81 | 0.0492 | 0.1669 | 0.3387 | 0.0000 | 0.954 |
| 29 | 2.93 | 0.0577 | 0.1921 | 0.3890 | 0.0000 | 0.828 |
| 30 | 3.00 | 0.0589 | 0.2024 | 0.4115 | 0.0000 | 0.786 |
| 31 | 3.06 | 0.0465 | 0.1594 | 0.3241 | 0.0000 | 0.998 |
| 32 | 3.14 | 0.0486 | 0.1659 | 0.3377 | 0.0000 | 0.959 |
| 33 | 3.17 | 0.0512 | 0.1747 | 0.3551 | 0.0000 | 0.911 |
| 34 | 3.34 | 0.0493 | 0.1669 | 0.3391 | 0.0000 | 0.954 |
| 35 | 3.41 | 0.0531 | 0.1793 | 0.3642 | 0.0000 | 0.888 |
| 36 | 3.45 | 0.0550 | 0.1892 | 0.3850 | 0.0000 | 0.841 |
| 37 | 3.47 | 0.0551 | 0.1861 | 0.3782 | 0.0000 | 0.855 |
| 38 | 3.50 | 0.0617 | 0.2162 | 0.4418 | 0.0000 | 0.736 |
| 39 | 3.57 | 0.0673 | 0.2263 | 0.4594 | 0.0000 | 0.703 |
| 40 | 3.65 | 0.0714 | 0.2329 | 0.4712 | 0.0000 | 0.683 |
| 41 | 3.73 | 0.0692 | 0.2338 | 0.4758 | 0.0000 | 0.681 |
| 42 | 3.77 | 0.0776 | 0.2438 | 0.4916 | 0.0000 | 0.653 |
| 43 | 3.80 | 0.0730 | 0.2353 | 0.4761 | 0.0000 | 0.676 |
| 44 | 3.99 | 0.0652 | 0.2067 | 0.4178 | 0.0000 | 0.770 |
| 45 | 4.02 | 0.0742 | 0.2357 | 0.4776 | 0.0002 | 0.675 |
| 46 | 4.10 | 0.0621 | 0.2216 | 0.4586 | 0.0000 | 0.718 |
| 47 | 4.11 | 0.0534 | 0.1750 | 0.3556 | 0.0000 | 0.910 |
| 48 | 4.19 | 0.0576 | 0.1925 | 0.3941 | 0.0000 | 0.827 |
| 49 | 4.32 | 0.0722 | 0.2238 | 0.4512 | 0.0000 | 0.711 |
| 50 | 4.35 | 0.0666 | 0.2157 | 0.4373 | 0.0000 | 0.738 |
| 51 | 4.37 | 0.0719 | 0.2312 | 0.4685 | 0.0000 | 0.688 |
| 52 | 4.48 | 0.0607 | 0.2006 | 0.4084 | 0.0000 | 0.793 |
| 53 | 4.54 | 0.0887 | 0.2805 | 0.5676 | 0.0000 | 0.567 |
| 54 | 4.75 | 0.0733 | 0.2311 | 0.4675 | 0.0000 | 0.689 |
| 55 | 4.84 | 0.0698 | 0.2363 | 0.4832 | 0.0000 | 0.673 |
| 56 | 4.92 | 0.0625 | 0.2173 | 0.4495 | 0.0000 | 0.732 |
| 57 | 4.97 | 0.0818 | 0.2509 | 0.5047 | 0.0000 | 0.634 |
| 58 | 5.10 | 0.0851 | 0.2608 | 0.5248 | 0.0000 | 0.610 |
| 59 | 5.30 | 0.0801 | 0.2456 | 0.4940 | 0.0000 | 0.648 |
| 60 | 5.35 | 0.0532 | 0.1606 | 0.3233 | 0.0000 | 0.991 |
| 61 | 5.46 | 0.0574 | 0.1781 | 0.3593 | 0.0000 | 0.894 |
| 62 | 5.55 | 0.0559 | 0.1672 | 0.3357 | 0.0000 | 0.952 |
| 63 | 5.61 | 0.0622 | 0.1827 | 0.3655 | 0.0000 | 0.871 |
| 64 | 5.64 | 0.0729 | 0.2166 | 0.4345 | 0.0000 | 0.735 |
| 65 | 5.65 | 0.0697 | 0.2061 | 0.4136 | 0.0000 | 0.772 |
| 66 | 5.72 | 0.0746 | 0.2201 | 0.4410 | 0.0000 | 0.723 |
| 67 | 5.89 | 0.0596 | 0.1813 | 0.3652 | 0.0000 | 0.878 |
| 68 | 5.93 | 0.0804 | 0.2316 | 0.4630 | 0.0000 | 0.687 |
| 69 | 6.00 | 0.0681 | 0.1985 | 0.3975 | 0.0000 | 0.802 |
| 70 | 6.03 | 0.0682 | 0.2070 | 0.4167 | 0.0000 | 0.769 |
| 71 | 6.07 | 0.0690 | 0.2042 | 0.4100 | 0.0000 | 0.779 |
| 72 | 6.23 | 0.0719 | 0.2071 | 0.4145 | 0.0000 | 0.768 |
| 73 | 6.25 | 0.0553 | 0.1598 | 0.3196 | 0.0000 | 0.996 |
| 74 | 6.29 | 0.0825 | 0.2388 | 0.4778 | 0.0000 | 0.666 |
| 75 | 6.38 | 0.0541 | 0.1657 | 0.3339 | 0.0000 | 0.961 |
| 76 | 6.49 | 0.0893 | 0.2629 | 0.5272 | 0.0000 | 0.605 |
| 77 | 6.51 | 0.0627 | 0.1781 | 0.3554 | 0.0000 | 0.894 |
| 78 | 6.64 | 0.0722 | 0.2189 | 0.4406 | 0.0000 | 0.727 |
| 79 | 6.74 | 0.0624 | 0.1767 | 0.3526 | 0.0000 | 0.901 |
| 80 | 6.74 | 0.0810 | 0.2222 | 0.4413 | 0.0000 | 0.716 |
| 81 | 6.89 | 0.0739 | 0.2070 | 0.4129 | 0.0000 | 0.769 |
| 82 | 7.00 | 0.0769 | 0.2166 | 0.4325 | 0.0000 | 0.735 |
| 83 | 7.09 | 0.0648 | 0.1852 | 0.3710 | 0.0000 | 0.859 |
| 84 | 7.13 | 0.0604 | 0.1731 | 0.3463 | 0.0000 | 0.919 |
| 85 | 7.16 | 0.0652 | 0.1910 | 0.3832 | 0.0000 | 0.833 |
| 86 | 7.27 | 0.0599 | 0.1681 | 0.3354 | 0.0000 | 0.947 |
| 87 | 7.35 | 0.0605 | 0.1636 | 0.3250 | 0.0000 | 0.973 |
| 88 | 7.41 | 0.0598 | 0.1642 | 0.3276 | 0.0000 | 0.969 |
| 89 | 7.50 | 0.0627 | 0.1687 | 0.3352 | 0.0000 | 0.943 |
| 90 | 7.60 | 0.0565 | 0.1498 | 0.2967 | 0.0000 | 1.06 |
| 91 | 7.70 | 0.0510 | 0.1341 | 0.2652 | 0.0000 | 1.19 |
| 92 | 7.79 | 0.0666 | 0.1815 | 0.3633 | 0.0000 | 0.877 |
| 93 | 7.86 | 0.0636 | 0.1725 | 0.3444 | 0.0000 | 0.922 |
| 94 | 8.17 | 0.0560 | 0.1582 | 0.3193 | 0.0023 | 0.992 |
| 95 | 8.20 | 0.0575 | 0.1556 | 0.3111 | 0.0000 | 1.02 |
| 96 | 8.31 | 0.0418 | 0.1097 | 0.2176 | 0.0031 | 1.41 |
| 97 | 8.38 | 0.0659 | 0.1733 | 0.3444 | 0.0001 | 0.918 |
| 98 | 8.42 | 0.0491 | 0.1438 | 0.2923 | 0.0012 | 1.10 |
| 99 | 8.69 | 0.0618 | 0.1753 | 0.3529 | 0.0002 | 0.907 |
| 100 | 8.76 | 0.0909 | 0.2449 | 0.4886 | 0.0000 | 0.650 |
| 101 | 9.34 | 0.2062 | 0.5263 | 1.0399 | 0.0000 | 0.302 |
| 102 | 9.49 | 0.1808 | 0.4770 | 0.9491 | 0.0000 | 0.334 |
| 103 | 9.56 | 0.1847 | 0.5276 | 1.0645 | 0.0000 | 0.302 |
| 104 | 9.78 | 0.1659 | 0.4691 | 0.9453 | 0.0000 | 0.339 |
| 105 | 12.95 | 0.1850 | 0.4724 | 0.9371 | 0.0000 | 0.337 |
| 106 | 13.01 | 0.1612 | 0.3864 | 0.7560 | 0.0000 | 0.412 |
| 107 | 13.68 | 0.1323 | 0.3011 | 0.5862 | 0.0000 | 0.529 |
| 108 | 14.26 | 0.2238 | 0.4799 | 0.9217 | 0.0000 | 0.332 |
| 109 | 14.47 | 0.2925 | 0.6594 | 1.2816 | 0.0000 | 0.241 |
| 110 | 14.59 | 0.2493 | 0.5680 | 1.1051 | 0.0000 | 0.280 |
| 111 | 15.47 | 0.1002 | 0.2259 | 0.4395 | 0.0000 | 0.705 |
| 112 | 15.80 | 0.1104 | 0.2989 | 0.6039 | 0.0000 | 0.532 |
| 113 | 17.35 | 0.0144 | 0.0362 | 0.0711 | 0.0000 | 4.39 |
| 114 | 17.43 | 0.0138 | 0.0349 | 0.0686 | 0.0000 | 4.56 |
| 115 | 17.56 | 0.0149 | 0.0408 | 0.0811 | 0.0000 | 3.90 |
| 116 | 17.59 | 0.0134 | 0.0358 | 0.0709 | 0.0000 | 4.45 |
| 117 | 18.17 | 0.0540 | 0.1112 | 0.2094 | 0.0000 | 1.43 |
| 118 | 18.36 | 0.0508 | 0.1025 | 0.1921 | 0.0000 | 1.55 |
| 119 | 18.41 | 0.0147 | 0.0293 | 0.0547 | 0.0000 | 5.44 |
| 120 | 18.44 | 0.0285 | 0.0553 | 0.1029 | 0.0000 | 2.88 |
| 121 | 18.48 | 0.0359 | 0.0708 | 0.1319 | 0.0000 | 2.25 |
| 122 | 18.50 | 0.0475 | 0.0948 | 0.1772 | 0.0000 | 1.68 |
| 123 | 18.84 | 0.0138 | 0.0287 | 0.0542 | 0.0000 | 5.54 |
| 124 | 18.89 | 0.0102 | 0.0225 | 0.0427 | 0.0000 | 7.09 |
| 125 | 18.93 | 0.0088 | 0.0180 | 0.0339 | 0.0000 | 8.83 |
| 126 | 18.97 | 0.0109 | 0.0216 | 0.0403 | 0.0000 | 7.37 |
| 127 | 19.03 | 0.0098 | 0.0211 | 0.0401 | 0.0000 | 7.53 |
| 128 | 19.04 | 0.0076 | 0.0163 | 0.0310 | 0.0000 | 9.74 |
| 129 | 19.07 | 0.0108 | 0.0228 | 0.0430 | 0.0000 | 6.99 |
| 130 | 19.17 | 0.0066 | 0.0149 | 0.0285 | 0.0000 | 10.7 |
| 131 | 19.21 | 0.0082 | 0.0166 | 0.0311 | 0.0000 | 9.60 |
| 132 | 19.27 | 0.0089 | 0.0187 | 0.0354 | 0.0000 | 8.51 |
| 133 | 19.34 | 0.0067 | 0.0149 | 0.0285 | 0.0000 | 10.7 |
| 134 | 19.43 | 0.0170 | 0.0291 | 0.0528 | 0.0000 | 5.47 |
| 135 | 19.64 | 0.0103 | 0.0223 | 0.0424 | 0.0000 | 7.12 |
| 136 | 19.69 | 0.0096 | 0.0206 | 0.0390 | 0.0000 | 7.72 |
| 137 | 20.05 | 0.1052 | 0.1984 | 0.3652 | 0.0000 | 0.802 |
| 138 | 20.35 | 0.0130 | 0.0277 | 0.0523 | 0.0000 | 5.75 |
| 139 | 20.81 | 0.0122 | 0.0296 | 0.0575 | 0.0000 | 5.38 |
| 140 | 21.23 | 0.0074 | 0.0137 | 0.0250 | 0.0000 | 11.7 |
| 141 | 21.47 | 0.0337 | 0.0570 | 0.1023 | 0.0128 | 2.28 |
| 142 | 21.63 | 0.0172 | 0.0472 | 0.0937 | 0.0001 | 3.37 |
| 143 | 22.15 | 0.0162 | 0.0297 | 0.0542 | 0.0223 | 3.06 |
| 144 | 22.90 | 0.0285 | 0.0525 | 0.0958 | 0.0000 | 3.03 |

Over the whole mesh at 300 K, with the branches numbered by frequency and the means weighted by heat capacity:

| Branch | Mean THz | Heat capacity (kJ/(m³ K)) | Mean speed (km/s) | Mean width (THz) | Particle conductivity (mW/(m K)) |
| --- | --- | --- | --- | --- | --- |
| 1 | 0.69 | 20.0 | 1.280 | 0.0237 | 112.1 |
| 2 | 0.76 | 20.0 | 1.252 | 0.0243 | 99.2 |
| 3 | 0.92 | 19.9 | 1.086 | 0.0332 | 73.0 |
| 4 | 1.04 | 20.1 | 0.675 | 0.0396 | 17.6 |
| 5 | 1.11 | 20.1 | 0.623 | 0.0428 | 13.5 |
| 6 | 1.18 | 20.1 | 0.559 | 0.0461 | 9.4 |
| 7 | 1.25 | 20.1 | 0.500 | 0.0467 | 7.5 |
| 8 | 1.31 | 20.1 | 0.464 | 0.0515 | 5.4 |
| 9 | 1.36 | 20.1 | 0.461 | 0.0521 | 5.6 |
| 10 | 1.42 | 20.1 | 0.369 | 0.0561 | 3.6 |
| 11 | 1.46 | 20.1 | 0.338 | 0.0594 | 2.9 |
| 12 | 1.52 | 20.1 | 0.276 | 0.0601 | 1.7 |
| 13 | 1.56 | 20.1 | 0.305 | 0.0604 | 2.2 |
| 14 | 1.61 | 20.1 | 0.289 | 0.0646 | 1.7 |
| 15 | 1.66 | 20.1 | 0.248 | 0.0683 | 1.2 |
| 16 | 1.72 | 20.1 | 0.212 | 0.0730 | 0.8 |
| 17 | 1.83 | 20.0 | 0.252 | 0.0796 | 1.1 |
| 18 | 1.90 | 20.0 | 0.328 | 0.0831 | 1.7 |
| 19 | 2.15 | 20.0 | 0.285 | 0.1571 | 0.7 |
| 20 | 2.23 | 20.0 | 0.366 | 0.1647 | 1.1 |
| 21 | 2.32 | 20.0 | 0.295 | 0.1753 | 0.6 |
| 22 | 2.39 | 19.9 | 0.241 | 0.1821 | 0.4 |
| 23 | 2.45 | 19.9 | 0.300 | 0.1845 | 0.6 |
| 24 | 2.53 | 19.9 | 0.295 | 0.1850 | 0.6 |
| 25 | 2.59 | 19.9 | 0.318 | 0.1783 | 0.7 |
| 26 | 2.68 | 19.9 | 0.282 | 0.1687 | 0.6 |
| 27 | 2.73 | 19.9 | 0.336 | 0.1700 | 0.8 |
| 28 | 2.80 | 19.9 | 0.328 | 0.1714 | 0.8 |
| 29 | 2.87 | 19.8 | 0.324 | 0.1774 | 0.8 |
| 30 | 2.97 | 19.8 | 0.326 | 0.1838 | 0.7 |
| 31 | 3.09 | 19.8 | 0.464 | 0.1776 | 1.7 |
| 32 | 3.18 | 19.8 | 0.345 | 0.1884 | 0.8 |
| 33 | 3.24 | 19.7 | 0.317 | 0.1923 | 0.8 |
| 34 | 3.30 | 19.7 | 0.248 | 0.1983 | 0.4 |
| 35 | 3.37 | 19.7 | 0.245 | 0.1932 | 0.4 |
| 36 | 3.43 | 19.7 | 0.190 | 0.2044 | 0.2 |
| 37 | 3.47 | 19.7 | 0.189 | 0.2100 | 0.2 |
| 38 | 3.52 | 19.7 | 0.249 | 0.2135 | 0.4 |
| 39 | 3.60 | 19.6 | 0.207 | 0.2165 | 0.3 |
| 40 | 3.66 | 19.6 | 0.178 | 0.2202 | 0.2 |
| 41 | 3.73 | 19.6 | 0.233 | 0.2262 | 0.3 |
| 42 | 3.80 | 19.6 | 0.273 | 0.2195 | 0.4 |
| 43 | 3.87 | 19.6 | 0.257 | 0.2136 | 0.4 |
| 44 | 3.94 | 19.5 | 0.234 | 0.2109 | 0.3 |
| 45 | 3.98 | 19.5 | 0.226 | 0.2173 | 0.3 |
| 46 | 4.05 | 19.5 | 0.261 | 0.2093 | 0.4 |
| 47 | 4.12 | 19.5 | 0.246 | 0.1964 | 0.4 |
| 48 | 4.22 | 19.4 | 0.249 | 0.2005 | 0.4 |
| 49 | 4.28 | 19.4 | 0.219 | 0.2145 | 0.3 |
| 50 | 4.34 | 19.4 | 0.221 | 0.2239 | 0.3 |
| 51 | 4.42 | 19.4 | 0.265 | 0.2220 | 0.4 |
| 52 | 4.52 | 19.3 | 0.348 | 0.2354 | 0.6 |
| 53 | 4.63 | 19.3 | 0.396 | 0.2309 | 0.9 |
| 54 | 4.73 | 19.3 | 0.255 | 0.2354 | 0.4 |
| 55 | 4.83 | 19.2 | 0.252 | 0.2519 | 0.3 |
| 56 | 4.91 | 19.2 | 0.304 | 0.2279 | 0.5 |
| 57 | 5.04 | 19.1 | 0.359 | 0.2421 | 0.7 |
| 58 | 5.15 | 19.1 | 0.325 | 0.2329 | 0.8 |
| 59 | 5.26 | 19.0 | 0.299 | 0.2326 | 0.5 |
| 60 | 5.38 | 19.0 | 0.244 | 0.1912 | 0.4 |
| 61 | 5.48 | 18.9 | 0.244 | 0.1938 | 0.4 |
| 62 | 5.56 | 18.9 | 0.209 | 0.2066 | 0.3 |
| 63 | 5.64 | 18.9 | 0.263 | 0.2088 | 0.4 |
| 64 | 5.71 | 18.8 | 0.284 | 0.2023 | 0.5 |
| 65 | 5.78 | 18.8 | 0.256 | 0.2066 | 0.4 |
| 66 | 5.86 | 18.8 | 0.269 | 0.2101 | 0.4 |
| 67 | 5.91 | 18.7 | 0.257 | 0.2102 | 0.4 |
| 68 | 5.98 | 18.7 | 0.277 | 0.2124 | 0.5 |
| 69 | 6.05 | 18.7 | 0.282 | 0.2124 | 0.5 |
| 70 | 6.10 | 18.7 | 0.310 | 0.2147 | 0.5 |
| 71 | 6.17 | 18.6 | 0.277 | 0.2182 | 0.4 |
| 72 | 6.23 | 18.6 | 0.261 | 0.2133 | 0.4 |
| 73 | 6.31 | 18.6 | 0.267 | 0.2070 | 0.4 |
| 74 | 6.37 | 18.5 | 0.264 | 0.2009 | 0.4 |
| 75 | 6.43 | 18.5 | 0.257 | 0.2030 | 0.4 |
| 76 | 6.51 | 18.5 | 0.298 | 0.2108 | 0.5 |
| 77 | 6.57 | 18.4 | 0.257 | 0.2150 | 0.4 |
| 78 | 6.64 | 18.4 | 0.327 | 0.2238 | 0.6 |
| 79 | 6.74 | 18.3 | 0.296 | 0.2206 | 0.5 |
| 80 | 6.82 | 18.3 | 0.305 | 0.2088 | 0.5 |
| 81 | 6.94 | 18.2 | 0.335 | 0.2062 | 0.7 |
| 82 | 7.03 | 18.2 | 0.216 | 0.2057 | 0.3 |
| 83 | 7.11 | 18.1 | 0.216 | 0.1846 | 0.3 |
| 84 | 7.18 | 18.1 | 0.181 | 0.1802 | 0.2 |
| 85 | 7.25 | 18.1 | 0.223 | 0.1679 | 0.5 |
| 86 | 7.31 | 18.0 | 0.194 | 0.1626 | 0.3 |
| 87 | 7.38 | 18.0 | 0.166 | 0.1698 | 0.2 |
| 88 | 7.46 | 18.0 | 0.175 | 0.1598 | 0.2 |
| 89 | 7.52 | 17.9 | 0.179 | 0.1549 | 0.2 |
| 90 | 7.59 | 17.9 | 0.137 | 0.1606 | 0.1 |
| 91 | 7.67 | 17.8 | 0.188 | 0.1449 | 0.3 |
| 92 | 7.80 | 17.8 | 0.057 | 0.1756 | 0.0 |
| 93 | 7.84 | 17.7 | 0.082 | 0.1800 | 0.0 |
| 94 | 8.15 | 17.6 | 0.142 | 0.1610 | 0.1 |
| 95 | 8.28 | 17.5 | 0.195 | 0.1475 | 0.3 |
| 96 | 8.35 | 17.4 | 0.161 | 0.1410 | 0.2 |
| 97 | 8.41 | 17.4 | 0.142 | 0.1514 | 0.2 |
| 98 | 8.52 | 17.3 | 0.236 | 0.1421 | 0.5 |
| 99 | 8.67 | 17.2 | 0.070 | 0.1693 | 0.0 |
| 100 | 8.75 | 17.2 | 0.069 | 0.2435 | 0.0 |
| 101 | 9.38 | 16.8 | 0.141 | 0.5551 | 0.0 |
| 102 | 9.46 | 16.7 | 0.124 | 0.5023 | 0.0 |
| 103 | 9.64 | 16.6 | 0.348 | 0.5147 | 0.3 |
| 104 | 9.80 | 16.5 | 0.223 | 0.4709 | 0.1 |
| 105 | 12.97 | 14.3 | 0.413 | 0.4523 | 0.4 |
| 106 | 13.21 | 14.1 | 1.060 | 0.4114 | 2.9 |
| 107 | 13.85 | 13.6 | 0.721 | 0.3646 | 1.2 |
| 108 | 14.22 | 13.3 | 0.962 | 0.4960 | 1.6 |
| 109 | 14.53 | 13.1 | 0.567 | 0.6093 | 0.4 |
| 110 | 14.83 | 12.9 | 0.785 | 0.4317 | 1.2 |
| 111 | 15.63 | 12.3 | 0.461 | 0.3073 | 0.6 |
| 112 | 16.04 | 12.0 | 1.071 | 0.4230 | 2.3 |
| 113 | 17.39 | 11.0 | 0.161 | 0.0339 | 0.5 |
| 114 | 17.45 | 11.0 | 0.081 | 0.0370 | 0.1 |
| 115 | 17.52 | 10.9 | 0.119 | 0.0387 | 0.3 |
| 116 | 17.57 | 10.9 | 0.119 | 0.0382 | 0.3 |
| 117 | 18.23 | 10.4 | 0.151 | 0.1341 | 0.1 |
| 118 | 18.33 | 10.3 | 0.103 | 0.1008 | 0.1 |
| 119 | 18.42 | 10.3 | 0.028 | 0.0302 | 0.0 |
| 120 | 18.43 | 10.2 | 0.036 | 0.0374 | 0.0 |
| 121 | 18.48 | 10.2 | 0.020 | 0.0750 | 0.0 |
| 122 | 18.49 | 10.2 | 0.026 | 0.0907 | 0.0 |
| 123 | 18.88 | 9.9 | 0.114 | 0.0227 | 0.4 |
| 124 | 18.92 | 9.9 | 0.072 | 0.0203 | 0.2 |
| 125 | 18.95 | 9.9 | 0.102 | 0.0196 | 0.4 |
| 126 | 18.99 | 9.9 | 0.127 | 0.0210 | 0.5 |
| 127 | 19.04 | 9.8 | 0.116 | 0.0206 | 0.4 |
| 128 | 19.09 | 9.8 | 0.146 | 0.0197 | 0.7 |
| 129 | 19.14 | 9.7 | 0.176 | 0.0193 | 1.2 |
| 130 | 19.19 | 9.7 | 0.144 | 0.0187 | 0.8 |
| 131 | 19.27 | 9.7 | 0.161 | 0.0194 | 0.9 |
| 132 | 19.31 | 9.6 | 0.163 | 0.0173 | 0.9 |
| 133 | 19.42 | 9.6 | 0.234 | 0.0211 | 2.2 |
| 134 | 19.48 | 9.5 | 0.257 | 0.0228 | 2.5 |
| 135 | 19.62 | 9.4 | 0.187 | 0.0211 | 1.0 |
| 136 | 19.70 | 9.4 | 0.224 | 0.0246 | 1.3 |
| 137 | 20.10 | 9.1 | 0.138 | 0.2288 | 0.1 |
| 138 | 20.52 | 8.8 | 0.602 | 0.0296 | 7.8 |
| 139 | 20.87 | 8.6 | 0.198 | 0.0266 | 0.9 |
| 140 | 21.29 | 8.3 | 0.179 | 0.0217 | 0.9 |
| 141 | 21.46 | 8.2 | 0.176 | 0.0659 | 0.2 |
| 142 | 21.71 | 8.0 | 0.338 | 0.0448 | 1.5 |
| 143 | 22.15 | 7.8 | 0.271 | 0.0455 | 1.0 |
| 144 | 22.92 | 7.3 | 0.081 | 0.0612 | 0.1 |

The heat capacity comes to 2.39 MJ/(m³ K), and the last column to 0.435 W/(m K). The mean mode moves at 0.30 km/s and has a width of 0.18 THz, against a mean spacing between branches of 22.95/144 = 0.16 THz. Weighted by the particle conductivity, the median speed is 1.33 km/s, the median lifetime 6.5 ps and the median mean free path 9.2 nm.

#### The conductivity

Conductivities are in W/(m K). x, y and z are the Cartesian axes in which the conventional cell's unit vectors are a = (1.000, 0.000, 0.000), b = (0.335, 0.942, 0.000), c = (0.228, 0.351, 0.908).

| T (K) | xx | yy | zz | yz | xz | xy | Mean as particles | Mean between branches | Mean in total | Width ÷ frequency, capped at 100%, mean by heat capacity |
| --- | --- | --- | --- | --- | --- | --- | --- | --- | --- | --- |
| 50 | 2.860 | 2.851 | 3.441 | 0.187 | −1.159 | 0.052 | 2.998 | 0.052 | 3.050 | 0.6% |
| 100 | 1.338 | 1.311 | 1.600 | 0.072 | −0.546 | 0.023 | 1.266 | 0.150 | 1.416 | 1.4% |
| 150 | 0.987 | 0.955 | 1.168 | 0.041 | −0.396 | 0.018 | 0.826 | 0.211 | 1.037 | 2.1% |
| 200 | 0.840 | 0.805 | 0.983 | 0.025 | −0.327 | 0.016 | 0.627 | 0.249 | 0.876 | 2.7% |
| 300 | 0.708 | 0.667 | 0.816 | 0.010 | −0.259 | 0.014 | 0.435 | 0.295 | 0.730 | 3.8% |
| 400 | 0.645 | 0.598 | 0.734 | 0.003 | −0.223 | 0.010 | 0.336 | 0.323 | 0.659 | 4.8% |
| 500 | 0.608 | 0.555 | 0.686 | −0.001 | −0.199 | 0.005 | 0.274 | 0.342 | 0.616 | 5.9% |
| 600 | 0.584 | 0.527 | 0.653 | −0.003 | −0.182 | 0.002 | 0.231 | 0.357 | 0.588 | 7.0% |
| 750 | 0.562 | 0.501 | 0.621 | −0.005 | −0.163 | −0.003 | 0.187 | 0.375 | 0.561 | 8.6% |
| 900 | 0.550 | 0.486 | 0.600 | −0.005 | −0.148 | −0.006 | 0.157 | 0.389 | 0.545 | 10.2% |

At 300 K the principal values are 0.496, 0.669 and 1.03, and the terms between branches give 40% of the mean. From 300 to 600 K the mean goes as T to the power −0.31, where particles with a classical heat capacity would give −1. The value at 50 K hangs on few modes, and is the least sure.

With the heat capacity C, the mean conductivity gives the diffusivity κ/C, which sets how fast a change of temperature spreads, and the effusivity √(κC), which sets how much heat a surface takes up.

| T (K) | κ (W/(m K)) | C (MJ/(m³ K)) | Diffusivity (mm²/s) | Effusivity (W √s/(m² K)) |
| --- | --- | --- | --- | --- |
| 100 | 1.42 | 1.38 | 1.02 | 1400 |
| 300 | 0.730 | 2.39 | 0.305 | 1320 |
| 600 | 0.588 | 2.74 | 0.215 | 1270 |

#### Which phonons carry it

| Frequency (THz) | Particle conductivity at 300 K (mW/(m K)) |
| --- | --- |
| 0.00 to 1.15 | 317.9 |
| 1.15 to 2.30 | 44.0 |
| 2.30 to 3.44 | 11.0 |
| 3.44 to 4.59 | 6.0 |
| 4.59 to 5.74 | 5.7 |
| 5.74 to 6.89 | 7.3 |
| 6.89 to 8.03 | 3.4 |
| 8.03 to 9.18 | 1.4 |
| 9.18 to 10.33 | 0.5 |
| 10.33 to 11.48 | 0.0 |
| 11.48 to 12.62 | 0.0 |
| 12.62 to 13.77 | 3.5 |
| 13.77 to 14.92 | 3.9 |
| 14.92 to 16.07 | 2.1 |
| 16.07 to 17.21 | 1.1 |
| 17.21 to 18.36 | 1.4 |
| 18.36 to 19.51 | 9.7 |
| 19.51 to 20.66 | 9.6 |
| 20.66 to 21.80 | 5.3 |
| 21.80 to 22.95 | 1.2 |

| Mean free path up to (nm) | Share of the particle conductivity |
| --- | --- |
| 0.12 | 0.3% |
| 0.24 | 2.7% |
| 0.48 | 8.6% |
| 0.96 | 13.2% |
| 1.9 | 19.5% |
| 3.9 | 29.5% |
| 7.7 | 43.4% |
| 15 | 66.3% |
| 31 | 92.6% |

Walls a distance L apart add a rate of about v/L to each mode. This is the mean conductivity with them, taking the terms between branches as unchanged, beside that of an isotopically pure crystal.

| T (K) | Large crystal | L = 10 nm | L = 30 nm | L = 100 nm | L = 1,000 nm | No isotopes |
| --- | --- | --- | --- | --- | --- | --- |
| 100 | 1.42 | 0.534 | 0.783 | 1.07 | 1.36 | 1.42 |
| 300 | 0.730 | 0.538 | 0.622 | 0.686 | 0.725 | 0.731 |
| 600 | 0.588 | 0.518 | 0.555 | 0.576 | 0.587 | 0.589 |

#### Convergence

At 300 K, as means over directions in W/(m K):

| Run | Wave vectors | Range of the constants (Å) | As particles | Between branches | Total |
| --- | --- | --- | --- | --- | --- |
| Main | 100 | 5.24 | 0.435 | 0.295 | 0.730 |
| Coarser mesh | 36 | 5.24 | 0.415 | 0.290 | 0.706 |
| Coarser mesh and shorter range | 36 | 4.30 | 0.447 | 0.292 | 0.738 |

The runs' differences give an error bar on the mean at 300 K. Where the finer mesh gives more, what a mesh misses is taken to go as its spacing.

| Source | Arithmetic | Change (W/(m K)) |
| --- | --- | --- |
| Mesh, carried on to an endless one | (0.730 − 0.706)/(∛(100/36) − 1) | 0.059 |
| Range of the constants | 0.738 − 0.706 | 0.032 |

The root of the sum of their squares is 0.067 W/(m K).

A finite mesh misses the longest sound waves, and relaxation times treat collisions that keep the crystal momentum as if they resisted the flow. Both tend to make the value too low, and leaving out four-phonon scattering and defects makes it too high.

### Ordering F3-1

The structure (48 atoms in the primitive cell) is at rest in the potential, and its harmonic constants come from a supercell of 3120 atoms.

#### How anharmonic it is

Six supercells were drawn at each temperature from the harmonic phonons' own distribution of displacements, with zero-point motion and without modes under 0.3 THz. The measure is the rms of the force that the harmonic constants miss, over the rms of the whole force. The test's supercell is smaller than the phonons', and has harmonic constants of its own. Perturbation theory is taken here to be rough where that passes 0.4.

| T (K) | All atoms | F | Sb | Ta | Bi |
| --- | --- | --- | --- | --- | --- |
| 100 | 0.198 | 0.199 | 0.194 | 0.190 | 0.198 |
| 300 | 0.320 | 0.340 | 0.296 | 0.282 | 0.296 |
| 600 | 0.445 | 0.482 | 0.375 | 0.344 | 0.398 |

#### Third-order force constants

Each atom of the primitive cell was moved by ±0.03 Å along each axis, together with each atom within 5.23 Å of it, in a supercell of 192 atoms. That took 81,000 supercells. From the force F on a third atom, Φ = −[F(+,+) − F(+,−) − F(−,+) + F(−,−)]/(4h²), where h is the step. The constants were kept for the 50,118 ordered sets of three atoms, the first in the primitive cell, that all lie within that range of one another. They should not depend on the order of the three, and averaging over the orders changed them by 0.20%. They should also sum to zero over any one atom, since moving the whole crystal costs nothing. The cut-off breaks that rule slightly, and restoring it changed them by 0.57%.

#### Widths

A mode decays into two others, or merges with one, at a rate given by the golden rule, and its width is that rate over 2π. The sum runs over a mesh of 100 wave vectors, of which 51 are distinct, with tetrahedra for the conservation of energy. Natural isotopes add a width that doesn't depend on temperature. Widths here are full widths in THz, and a lifetime is τ = 1/(2π × width). These are the optical modes at Γ. The rule fails for a mode that is wider than its frequency, and overstates the isotopes' width in a flat branch. No separate long-range electric term is added to the phonons, so the splitting of longitudinal from transverse optical modes is missing at Γ and rough near it.

| Mode | THz | Width at 100 K | 300 K | 600 K | From isotopes | Lifetime at 300 K (ps) |
| --- | --- | --- | --- | --- | --- | --- |
| 4 | 1.15 | 0.0159 | 0.0541 | 0.1097 | 0.0000 | 2.94 |
| 5 | 1.16 | 0.0138 | 0.0470 | 0.0954 | 0.0000 | 3.38 |
| 6 | 1.23 | 0.0126 | 0.0431 | 0.0875 | 0.0000 | 3.69 |
| 7 | 1.27 | 0.0154 | 0.0521 | 0.1055 | 0.0000 | 3.05 |
| 8 | 1.37 | 0.0160 | 0.0552 | 0.1122 | 0.0000 | 2.88 |
| 9 | 1.39 | 0.0175 | 0.0600 | 0.1217 | 0.0000 | 2.65 |
| 10 | 1.43 | 0.0173 | 0.0595 | 0.1208 | 0.0000 | 2.67 |
| 11 | 1.48 | 0.0184 | 0.0626 | 0.1271 | 0.0000 | 2.54 |
| 12 | 1.50 | 0.0187 | 0.0635 | 0.1289 | 0.0000 | 2.50 |
| 13 | 1.61 | 0.0161 | 0.0551 | 0.1118 | 0.0000 | 2.89 |
| 14 | 1.63 | 0.0222 | 0.0738 | 0.1494 | 0.0000 | 2.16 |
| 15 | 1.70 | 0.0223 | 0.0761 | 0.1543 | 0.0000 | 2.09 |
| 16 | 1.77 | 0.0215 | 0.0730 | 0.1480 | 0.0000 | 2.18 |
| 17 | 1.88 | 0.0265 | 0.0886 | 0.1793 | 0.0000 | 1.80 |
| 18 | 1.97 | 0.0343 | 0.1154 | 0.2338 | 0.0000 | 1.38 |
| 19 | 2.03 | 0.0381 | 0.1338 | 0.2729 | 0.0000 | 1.19 |
| 20 | 2.11 | 0.0416 | 0.1386 | 0.2805 | 0.0000 | 1.15 |
| 21 | 2.28 | 0.0520 | 0.1730 | 0.3500 | 0.0000 | 0.920 |
| 22 | 2.43 | 0.0495 | 0.1669 | 0.3384 | 0.0000 | 0.954 |
| 23 | 2.53 | 0.0501 | 0.1682 | 0.3409 | 0.0000 | 0.946 |
| 24 | 2.56 | 0.0535 | 0.1758 | 0.3556 | 0.0000 | 0.905 |
| 25 | 2.61 | 0.0499 | 0.1668 | 0.3381 | 0.0000 | 0.954 |
| 26 | 2.64 | 0.0548 | 0.1868 | 0.3791 | 0.0000 | 0.852 |
| 27 | 2.70 | 0.0331 | 0.1142 | 0.2323 | 0.0000 | 1.39 |
| 28 | 2.82 | 0.0464 | 0.1582 | 0.3214 | 0.0000 | 1.01 |
| 29 | 2.94 | 0.0564 | 0.1880 | 0.3807 | 0.0000 | 0.847 |
| 30 | 3.01 | 0.0477 | 0.1666 | 0.3396 | 0.0000 | 0.956 |
| 31 | 3.06 | 0.0503 | 0.1741 | 0.3550 | 0.0000 | 0.914 |
| 32 | 3.12 | 0.0471 | 0.1592 | 0.3239 | 0.0000 | 1.000 |
| 33 | 3.18 | 0.0540 | 0.1817 | 0.3685 | 0.0000 | 0.876 |
| 34 | 3.31 | 0.0450 | 0.1580 | 0.3229 | 0.0000 | 1.01 |
| 35 | 3.38 | 0.0611 | 0.2049 | 0.4162 | 0.0000 | 0.777 |
| 36 | 3.42 | 0.0650 | 0.2271 | 0.4632 | 0.0000 | 0.701 |
| 37 | 3.45 | 0.0542 | 0.1801 | 0.3651 | 0.0000 | 0.884 |
| 38 | 3.53 | 0.0592 | 0.1975 | 0.4008 | 0.0000 | 0.806 |
| 39 | 3.58 | 0.0679 | 0.2238 | 0.4531 | 0.0000 | 0.711 |
| 40 | 3.67 | 0.0685 | 0.2279 | 0.4627 | 0.0000 | 0.698 |
| 41 | 3.70 | 0.0779 | 0.2518 | 0.5090 | 0.0000 | 0.632 |
| 42 | 3.78 | 0.0691 | 0.2303 | 0.4676 | 0.0000 | 0.691 |
| 43 | 3.84 | 0.0684 | 0.2251 | 0.4566 | 0.0000 | 0.707 |
| 44 | 3.90 | 0.0673 | 0.2182 | 0.4417 | 0.0000 | 0.729 |
| 45 | 4.00 | 0.0693 | 0.2206 | 0.4462 | 0.0000 | 0.721 |
| 46 | 4.04 | 0.0696 | 0.2278 | 0.4638 | 0.0000 | 0.699 |
| 47 | 4.16 | 0.0513 | 0.1749 | 0.3588 | 0.0000 | 0.910 |
| 48 | 4.19 | 0.0518 | 0.1799 | 0.3698 | 0.0000 | 0.885 |
| 49 | 4.26 | 0.0674 | 0.2153 | 0.4356 | 0.0000 | 0.739 |
| 50 | 4.32 | 0.0719 | 0.2301 | 0.4651 | 0.0000 | 0.692 |
| 51 | 4.47 | 0.0658 | 0.2051 | 0.4134 | 0.0000 | 0.776 |
| 52 | 4.49 | 0.0856 | 0.2720 | 0.5503 | 0.0000 | 0.585 |
| 53 | 4.63 | 0.0616 | 0.2036 | 0.4139 | 0.0000 | 0.782 |
| 54 | 4.72 | 0.0684 | 0.2287 | 0.4680 | 0.0000 | 0.696 |
| 55 | 4.94 | 0.0653 | 0.2074 | 0.4207 | 0.0000 | 0.767 |
| 56 | 5.01 | 0.0705 | 0.2202 | 0.4448 | 0.0000 | 0.723 |
| 57 | 5.05 | 0.0721 | 0.2260 | 0.4564 | 0.0000 | 0.704 |
| 58 | 5.08 | 0.0923 | 0.3117 | 0.6421 | 0.0000 | 0.511 |
| 59 | 5.17 | 0.0636 | 0.1986 | 0.4015 | 0.0000 | 0.801 |
| 60 | 5.31 | 0.0537 | 0.1643 | 0.3308 | 0.0000 | 0.968 |
| 61 | 5.45 | 0.0694 | 0.2083 | 0.4183 | 0.0000 | 0.764 |
| 62 | 5.49 | 0.0712 | 0.2144 | 0.4313 | 0.0000 | 0.742 |
| 63 | 5.62 | 0.0762 | 0.2232 | 0.4470 | 0.0000 | 0.713 |
| 64 | 5.64 | 0.0732 | 0.2243 | 0.4518 | 0.0000 | 0.710 |
| 65 | 5.71 | 0.0567 | 0.1707 | 0.3430 | 0.0000 | 0.932 |
| 66 | 5.81 | 0.0650 | 0.1896 | 0.3795 | 0.0000 | 0.840 |
| 67 | 5.92 | 0.0665 | 0.1970 | 0.3950 | 0.0000 | 0.808 |
| 68 | 5.95 | 0.0751 | 0.2186 | 0.4372 | 0.0000 | 0.728 |
| 69 | 6.01 | 0.0801 | 0.2351 | 0.4708 | 0.0000 | 0.677 |
| 70 | 6.06 | 0.0660 | 0.1910 | 0.3822 | 0.0000 | 0.833 |
| 71 | 6.07 | 0.0612 | 0.1764 | 0.3525 | 0.0000 | 0.902 |
| 72 | 6.17 | 0.0664 | 0.1928 | 0.3862 | 0.0000 | 0.825 |
| 73 | 6.20 | 0.0843 | 0.2537 | 0.5099 | 0.0000 | 0.627 |
| 74 | 6.27 | 0.0549 | 0.1617 | 0.3249 | 0.0000 | 0.984 |
| 75 | 6.37 | 0.0578 | 0.1709 | 0.3426 | 0.0000 | 0.931 |
| 76 | 6.42 | 0.0735 | 0.2060 | 0.4102 | 0.0000 | 0.773 |
| 77 | 6.55 | 0.0660 | 0.1838 | 0.3661 | 0.0000 | 0.866 |
| 78 | 6.65 | 0.0820 | 0.2345 | 0.4699 | 0.0000 | 0.679 |
| 79 | 6.71 | 0.0844 | 0.2323 | 0.4620 | 0.0000 | 0.685 |
| 80 | 6.85 | 0.0646 | 0.1872 | 0.3755 | 0.0000 | 0.850 |
| 81 | 6.96 | 0.0894 | 0.2568 | 0.5138 | 0.0000 | 0.620 |
| 82 | 7.00 | 0.0586 | 0.1650 | 0.3296 | 0.0000 | 0.965 |
| 83 | 7.06 | 0.0739 | 0.2072 | 0.4132 | 0.0000 | 0.768 |
| 84 | 7.10 | 0.0565 | 0.1617 | 0.3235 | 0.0000 | 0.984 |
| 85 | 7.15 | 0.0746 | 0.2190 | 0.4388 | 0.0000 | 0.727 |
| 86 | 7.23 | 0.0675 | 0.1897 | 0.3790 | 0.0000 | 0.839 |
| 87 | 7.27 | 0.0622 | 0.1745 | 0.3484 | 0.0000 | 0.912 |
| 88 | 7.32 | 0.0632 | 0.1710 | 0.3397 | 0.0000 | 0.931 |
| 89 | 7.46 | 0.0524 | 0.1427 | 0.2838 | 0.0000 | 1.11 |
| 90 | 7.54 | 0.0629 | 0.1739 | 0.3475 | 0.0000 | 0.915 |
| 91 | 7.59 | 0.0540 | 0.1462 | 0.2903 | 0.0000 | 1.09 |
| 92 | 7.65 | 0.0592 | 0.1568 | 0.3106 | 0.0000 | 1.01 |
| 93 | 7.75 | 0.0594 | 0.1586 | 0.3143 | 0.0000 | 1.00 |
| 94 | 7.77 | 0.0635 | 0.1692 | 0.3351 | 0.0000 | 0.941 |
| 95 | 8.05 | 0.0691 | 0.1992 | 0.4006 | 0.0004 | 0.797 |
| 96 | 8.24 | 0.0452 | 0.1144 | 0.2249 | 0.0014 | 1.37 |
| 97 | 8.40 | 0.0577 | 0.1573 | 0.3144 | 0.0018 | 1.00 |
| 98 | 8.45 | 0.0781 | 0.2083 | 0.4152 | 0.0000 | 0.764 |
| 99 | 8.55 | 0.0576 | 0.1641 | 0.3311 | 0.0000 | 0.970 |
| 100 | 9.23 | 0.1120 | 0.2945 | 0.5864 | 0.0001 | 0.540 |
| 101 | 9.39 | 0.2246 | 0.5729 | 1.1322 | 0.0000 | 0.278 |
| 102 | 9.49 | 0.2034 | 0.5682 | 1.1422 | 0.0000 | 0.280 |
| 103 | 9.71 | 0.1897 | 0.5200 | 1.0420 | 0.0000 | 0.306 |
| 104 | 10.43 | 0.1309 | 0.3891 | 0.7899 | 0.0000 | 0.409 |
| 105 | 12.74 | 0.1549 | 0.4096 | 0.8154 | 0.0000 | 0.389 |
| 106 | 13.36 | 0.1265 | 0.3027 | 0.5936 | 0.0000 | 0.526 |
| 107 | 13.70 | 0.2271 | 0.4984 | 0.9619 | 0.0000 | 0.319 |
| 108 | 14.24 | 0.1394 | 0.3266 | 0.6373 | 0.0000 | 0.487 |
| 109 | 14.38 | 0.3352 | 0.7009 | 1.3402 | 0.0000 | 0.227 |
| 110 | 15.01 | 0.1977 | 0.4381 | 0.8474 | 0.0000 | 0.363 |
| 111 | 15.08 | 0.0962 | 0.2619 | 0.5266 | 0.0000 | 0.608 |
| 112 | 15.85 | 0.1403 | 0.3357 | 0.6639 | 0.0000 | 0.474 |
| 113 | 17.36 | 0.0162 | 0.0401 | 0.0785 | 0.0000 | 3.97 |
| 114 | 17.42 | 0.0149 | 0.0367 | 0.0716 | 0.0000 | 4.34 |
| 115 | 17.54 | 0.0162 | 0.0415 | 0.0816 | 0.0000 | 3.84 |
| 116 | 17.61 | 0.0147 | 0.0401 | 0.0798 | 0.0000 | 3.97 |
| 117 | 18.20 | 0.0186 | 0.0430 | 0.0830 | 0.0000 | 3.70 |
| 118 | 18.28 | 0.0461 | 0.0958 | 0.1806 | 0.0000 | 1.66 |
| 119 | 18.42 | 0.0167 | 0.0336 | 0.0629 | 0.0000 | 4.74 |
| 120 | 18.43 | 0.0374 | 0.0751 | 0.1404 | 0.0000 | 2.12 |
| 121 | 18.46 | 0.0252 | 0.0495 | 0.0922 | 0.0000 | 3.22 |
| 122 | 18.48 | 0.0510 | 0.1023 | 0.1912 | 0.0000 | 1.56 |
| 123 | 18.84 | 0.0229 | 0.0442 | 0.0820 | 0.0000 | 3.60 |
| 124 | 18.85 | 0.0094 | 0.0212 | 0.0406 | 0.0000 | 7.49 |
| 125 | 18.89 | 0.0120 | 0.0240 | 0.0449 | 0.0000 | 6.64 |
| 126 | 18.96 | 0.0085 | 0.0191 | 0.0366 | 0.0000 | 8.32 |
| 127 | 19.02 | 0.0176 | 0.0333 | 0.0618 | 0.0000 | 4.77 |
| 128 | 19.03 | 0.0151 | 0.0286 | 0.0530 | 0.0000 | 5.56 |
| 129 | 19.09 | 0.0064 | 0.0140 | 0.0266 | 0.0000 | 11.4 |
| 130 | 19.16 | 0.0088 | 0.0179 | 0.0336 | 0.0000 | 8.91 |
| 131 | 19.21 | 0.0074 | 0.0159 | 0.0301 | 0.0000 | 10.0 |
| 132 | 19.27 | 0.0081 | 0.0193 | 0.0373 | 0.0000 | 8.23 |
| 133 | 19.36 | 0.0070 | 0.0158 | 0.0303 | 0.0000 | 10.1 |
| 134 | 19.46 | 0.0123 | 0.0234 | 0.0434 | 0.0000 | 6.81 |
| 135 | 19.54 | 0.0126 | 0.0275 | 0.0523 | 0.0000 | 5.79 |
| 136 | 19.57 | 0.0089 | 0.0204 | 0.0392 | 0.0000 | 7.79 |
| 137 | 20.04 | 0.0713 | 0.1319 | 0.2420 | 0.0000 | 1.21 |
| 138 | 20.54 | 0.0126 | 0.0252 | 0.0469 | 0.0000 | 6.33 |
| 139 | 20.87 | 0.0121 | 0.0277 | 0.0533 | 0.0000 | 5.75 |
| 140 | 21.26 | 0.0064 | 0.0117 | 0.0213 | 0.0000 | 13.6 |
| 141 | 21.42 | 0.0139 | 0.0249 | 0.0453 | 0.0000 | 6.39 |
| 142 | 21.86 | 0.0149 | 0.0376 | 0.0735 | 0.0000 | 4.23 |
| 143 | 22.07 | 0.0114 | 0.0197 | 0.0353 | 0.0061 | 6.18 |
| 144 | 23.02 | 0.0166 | 0.0337 | 0.0628 | 0.0000 | 4.72 |

Over the whole mesh at 300 K, with the branches numbered by frequency and the means weighted by heat capacity:

| Branch | Mean THz | Heat capacity (kJ/(m³ K)) | Mean speed (km/s) | Mean width (THz) | Particle conductivity (mW/(m K)) |
| --- | --- | --- | --- | --- | --- |
| 1 | 0.68 | 19.9 | 1.261 | 0.0234 | 109.0 |
| 2 | 0.76 | 19.9 | 1.235 | 0.0239 | 98.7 |
| 3 | 0.92 | 19.9 | 1.035 | 0.0321 | 71.2 |
| 4 | 1.04 | 20.1 | 0.645 | 0.0385 | 16.0 |
| 5 | 1.11 | 20.1 | 0.619 | 0.0425 | 13.5 |
| 6 | 1.17 | 20.1 | 0.521 | 0.0447 | 8.8 |
| 7 | 1.25 | 20.1 | 0.478 | 0.0469 | 6.8 |
| 8 | 1.31 | 20.1 | 0.439 | 0.0510 | 4.8 |
| 9 | 1.36 | 20.1 | 0.371 | 0.0537 | 3.5 |
| 10 | 1.42 | 20.1 | 0.312 | 0.0582 | 2.4 |
| 11 | 1.46 | 20.1 | 0.290 | 0.0609 | 1.9 |
| 12 | 1.51 | 20.1 | 0.288 | 0.0608 | 1.7 |
| 13 | 1.56 | 20.1 | 0.270 | 0.0617 | 1.6 |
| 14 | 1.61 | 20.1 | 0.233 | 0.0645 | 1.1 |
| 15 | 1.67 | 20.0 | 0.250 | 0.0668 | 1.3 |
| 16 | 1.73 | 20.0 | 0.223 | 0.0715 | 0.9 |
| 17 | 1.84 | 20.0 | 0.224 | 0.0770 | 0.9 |
| 18 | 1.93 | 20.0 | 0.238 | 0.0845 | 0.9 |
| 19 | 2.15 | 20.0 | 0.274 | 0.1562 | 0.6 |
| 20 | 2.23 | 19.9 | 0.327 | 0.1692 | 0.8 |
| 21 | 2.31 | 19.9 | 0.284 | 0.1774 | 0.6 |
| 22 | 2.39 | 19.9 | 0.220 | 0.1810 | 0.3 |
| 23 | 2.46 | 19.9 | 0.324 | 0.1799 | 0.7 |
| 24 | 2.53 | 19.9 | 0.295 | 0.1766 | 0.7 |
| 25 | 2.60 | 19.9 | 0.328 | 0.1756 | 0.8 |
| 26 | 2.68 | 19.9 | 0.262 | 0.1605 | 0.6 |
| 27 | 2.73 | 19.8 | 0.301 | 0.1647 | 0.7 |
| 28 | 2.81 | 19.8 | 0.274 | 0.1687 | 0.6 |
| 29 | 2.88 | 19.8 | 0.342 | 0.1753 | 0.9 |
| 30 | 2.98 | 19.8 | 0.347 | 0.1862 | 0.8 |
| 31 | 3.07 | 19.8 | 0.325 | 0.1797 | 0.8 |
| 32 | 3.15 | 19.7 | 0.226 | 0.1781 | 0.4 |
| 33 | 3.24 | 19.7 | 0.245 | 0.1816 | 0.5 |
| 34 | 3.30 | 19.7 | 0.176 | 0.1909 | 0.2 |
| 35 | 3.36 | 19.7 | 0.220 | 0.1945 | 0.3 |
| 36 | 3.42 | 19.7 | 0.223 | 0.1958 | 0.3 |
| 37 | 3.46 | 19.7 | 0.199 | 0.2041 | 0.2 |
| 38 | 3.53 | 19.6 | 0.191 | 0.2071 | 0.2 |
| 39 | 3.60 | 19.6 | 0.236 | 0.2207 | 0.3 |
| 40 | 3.66 | 19.6 | 0.222 | 0.2321 | 0.3 |
| 41 | 3.72 | 19.6 | 0.206 | 0.2242 | 0.2 |
| 42 | 3.78 | 19.6 | 0.183 | 0.2255 | 0.2 |
| 43 | 3.84 | 19.5 | 0.180 | 0.2219 | 0.2 |
| 44 | 3.92 | 19.5 | 0.198 | 0.2000 | 0.2 |
| 45 | 3.98 | 19.5 | 0.196 | 0.2080 | 0.2 |
| 46 | 4.03 | 19.5 | 0.205 | 0.2093 | 0.3 |
| 47 | 4.11 | 19.4 | 0.247 | 0.2050 | 0.4 |
| 48 | 4.20 | 19.4 | 0.215 | 0.1968 | 0.3 |
| 49 | 4.29 | 19.4 | 0.215 | 0.2220 | 0.3 |
| 50 | 4.37 | 19.4 | 0.327 | 0.2227 | 0.6 |
| 51 | 4.47 | 19.3 | 0.283 | 0.2384 | 0.4 |
| 52 | 4.56 | 19.3 | 0.348 | 0.2403 | 0.7 |
| 53 | 4.68 | 19.2 | 0.298 | 0.2383 | 0.6 |
| 54 | 4.77 | 19.2 | 0.298 | 0.2250 | 1.0 |
| 55 | 4.87 | 19.2 | 0.289 | 0.2299 | 0.5 |
| 56 | 4.95 | 19.1 | 0.218 | 0.2315 | 0.3 |
| 57 | 5.03 | 19.1 | 0.254 | 0.2377 | 0.3 |
| 58 | 5.12 | 19.1 | 0.291 | 0.2266 | 0.5 |
| 59 | 5.26 | 19.0 | 0.299 | 0.1984 | 0.6 |
| 60 | 5.38 | 19.0 | 0.244 | 0.2078 | 0.4 |
| 61 | 5.45 | 18.9 | 0.198 | 0.2140 | 0.2 |
| 62 | 5.52 | 18.9 | 0.234 | 0.2061 | 0.3 |
| 63 | 5.61 | 18.9 | 0.255 | 0.1918 | 0.4 |
| 64 | 5.71 | 18.8 | 0.234 | 0.2079 | 0.3 |
| 65 | 5.80 | 18.8 | 0.269 | 0.2084 | 0.4 |
| 66 | 5.87 | 18.7 | 0.227 | 0.2059 | 0.3 |
| 67 | 5.94 | 18.7 | 0.221 | 0.2079 | 0.3 |
| 68 | 5.99 | 18.7 | 0.245 | 0.2026 | 0.3 |
| 69 | 6.05 | 18.7 | 0.273 | 0.2116 | 0.4 |
| 70 | 6.12 | 18.6 | 0.278 | 0.2139 | 0.4 |
| 71 | 6.18 | 18.6 | 0.236 | 0.2130 | 0.3 |
| 72 | 6.24 | 18.6 | 0.247 | 0.2044 | 0.4 |
| 73 | 6.30 | 18.5 | 0.223 | 0.2075 | 0.3 |
| 74 | 6.37 | 18.5 | 0.221 | 0.2096 | 0.3 |
| 75 | 6.42 | 18.5 | 0.213 | 0.1980 | 0.3 |
| 76 | 6.48 | 18.4 | 0.223 | 0.2098 | 0.3 |
| 77 | 6.57 | 18.4 | 0.310 | 0.2117 | 0.6 |
| 78 | 6.65 | 18.4 | 0.306 | 0.2125 | 0.7 |
| 79 | 6.76 | 18.3 | 0.330 | 0.2203 | 0.7 |
| 80 | 6.86 | 18.3 | 0.240 | 0.2115 | 0.3 |
| 81 | 6.95 | 18.2 | 0.191 | 0.2032 | 0.2 |
| 82 | 7.04 | 18.2 | 0.228 | 0.2079 | 0.3 |
| 83 | 7.10 | 18.1 | 0.217 | 0.1879 | 0.4 |
| 84 | 7.16 | 18.1 | 0.160 | 0.1951 | 0.2 |
| 85 | 7.23 | 18.1 | 0.221 | 0.1783 | 0.4 |
| 86 | 7.28 | 18.0 | 0.164 | 0.1805 | 0.2 |
| 87 | 7.32 | 18.0 | 0.192 | 0.1844 | 0.2 |
| 88 | 7.38 | 18.0 | 0.173 | 0.1758 | 0.2 |
| 89 | 7.46 | 17.9 | 0.169 | 0.1432 | 0.2 |
| 90 | 7.53 | 17.9 | 0.195 | 0.1533 | 0.3 |
| 91 | 7.61 | 17.8 | 0.125 | 0.1585 | 0.1 |
| 92 | 7.67 | 17.8 | 0.129 | 0.1502 | 0.1 |
| 93 | 7.73 | 17.8 | 0.103 | 0.1514 | 0.1 |
| 94 | 7.80 | 17.7 | 0.059 | 0.1596 | 0.0 |
| 95 | 8.04 | 17.6 | 0.047 | 0.2064 | 0.0 |
| 96 | 8.26 | 17.5 | 0.140 | 0.1115 | 0.2 |
| 97 | 8.42 | 17.4 | 0.124 | 0.1630 | 0.1 |
| 98 | 8.47 | 17.3 | 0.088 | 0.2037 | 0.1 |
| 99 | 8.63 | 17.2 | 0.271 | 0.1537 | 0.6 |
| 100 | 9.23 | 16.9 | 0.045 | 0.3057 | 0.0 |
| 101 | 9.41 | 16.7 | 0.057 | 0.5440 | 0.0 |
| 102 | 9.51 | 16.7 | 0.116 | 0.5708 | 0.0 |
| 103 | 9.74 | 16.5 | 0.136 | 0.5046 | 0.0 |
| 104 | 10.45 | 16.1 | 0.103 | 0.3636 | 0.0 |
| 105 | 12.80 | 14.4 | 0.294 | 0.4189 | 0.2 |
| 106 | 13.50 | 13.9 | 0.761 | 0.3530 | 1.8 |
| 107 | 13.86 | 13.6 | 0.913 | 0.4175 | 1.8 |
| 108 | 14.20 | 13.3 | 0.782 | 0.4586 | 1.1 |
| 109 | 14.59 | 13.0 | 0.516 | 0.6353 | 0.4 |
| 110 | 15.11 | 12.7 | 0.381 | 0.3428 | 0.4 |
| 111 | 15.26 | 12.5 | 0.450 | 0.2962 | 0.6 |
| 112 | 16.08 | 11.9 | 0.978 | 0.3724 | 2.1 |
| 113 | 17.40 | 11.0 | 0.152 | 0.0386 | 0.4 |
| 114 | 17.45 | 10.9 | 0.094 | 0.0396 | 0.2 |
| 115 | 17.51 | 10.9 | 0.109 | 0.0397 | 0.2 |
| 116 | 17.57 | 10.8 | 0.148 | 0.0364 | 0.4 |
| 117 | 18.20 | 10.4 | 0.076 | 0.0458 | 0.1 |
| 118 | 18.32 | 10.3 | 0.150 | 0.1299 | 0.1 |
| 119 | 18.42 | 10.2 | 0.020 | 0.0373 | 0.0 |
| 120 | 18.43 | 10.2 | 0.025 | 0.0873 | 0.0 |
| 121 | 18.46 | 10.2 | 0.019 | 0.0464 | 0.0 |
| 122 | 18.48 | 10.2 | 0.022 | 0.0871 | 0.0 |
| 123 | 18.85 | 9.9 | 0.046 | 0.0371 | 0.1 |
| 124 | 18.89 | 9.9 | 0.097 | 0.0221 | 0.3 |
| 125 | 18.94 | 9.9 | 0.128 | 0.0218 | 0.5 |
| 126 | 18.99 | 9.8 | 0.100 | 0.0214 | 0.3 |
| 127 | 19.03 | 9.8 | 0.092 | 0.0276 | 0.2 |
| 128 | 19.07 | 9.8 | 0.113 | 0.0200 | 0.4 |
| 129 | 19.12 | 9.7 | 0.185 | 0.0199 | 1.1 |
| 130 | 19.19 | 9.7 | 0.137 | 0.0160 | 0.7 |
| 131 | 19.26 | 9.7 | 0.158 | 0.0169 | 1.0 |
| 132 | 19.33 | 9.6 | 0.187 | 0.0174 | 1.3 |
| 133 | 19.39 | 9.6 | 0.150 | 0.0181 | 0.8 |
| 134 | 19.47 | 9.5 | 0.191 | 0.0239 | 1.2 |
| 135 | 19.55 | 9.5 | 0.247 | 0.0236 | 1.8 |
| 136 | 19.69 | 9.4 | 0.342 | 0.0241 | 3.4 |
| 137 | 20.08 | 9.1 | 0.089 | 0.1682 | 0.0 |
| 138 | 20.61 | 8.7 | 0.316 | 0.0264 | 2.3 |
| 139 | 20.94 | 8.5 | 0.216 | 0.0304 | 0.9 |
| 140 | 21.29 | 8.3 | 0.126 | 0.0210 | 0.5 |
| 141 | 21.47 | 8.2 | 0.225 | 0.0379 | 0.9 |
| 142 | 21.90 | 7.9 | 0.198 | 0.0343 | 0.7 |
| 143 | 22.13 | 7.8 | 0.289 | 0.0392 | 1.3 |
| 144 | 23.04 | 7.2 | 0.078 | 0.0293 | 0.1 |

The heat capacity comes to 2.39 MJ/(m³ K), and the last column to 0.406 W/(m K). The mean mode moves at 0.27 km/s and has a width of 0.17 THz, against a mean spacing between branches of 23.07/144 = 0.16 THz. Weighted by the particle conductivity, the median speed is 1.32 km/s, the median lifetime 6.9 ps and the median mean free path 9.8 nm.

#### The conductivity

Conductivities are in W/(m K). x, y and z are the Cartesian axes in which the conventional cell's unit vectors are a = (1.000, 0.000, 0.000), b = (0.340, 0.941, 0.001), c = (0.230, 0.352, 0.907).

| T (K) | xx | yy | zz | yz | xz | xy | Mean as particles | Mean between branches | Mean in total | Width ÷ frequency, capped at 100%, mean by heat capacity |
| --- | --- | --- | --- | --- | --- | --- | --- | --- | --- | --- |
| 50 | 2.746 | 2.621 | 3.367 | 0.220 | −1.106 | −0.058 | 2.864 | 0.047 | 2.911 | 0.6% |
| 100 | 1.282 | 1.207 | 1.557 | 0.087 | −0.514 | −0.020 | 1.204 | 0.144 | 1.349 | 1.4% |
| 150 | 0.951 | 0.880 | 1.138 | 0.053 | −0.375 | −0.010 | 0.782 | 0.207 | 0.989 | 2.1% |
| 200 | 0.814 | 0.741 | 0.961 | 0.037 | −0.312 | −0.006 | 0.591 | 0.248 | 0.839 | 2.7% |
| 300 | 0.693 | 0.616 | 0.801 | 0.021 | −0.251 | −0.004 | 0.406 | 0.297 | 0.703 | 3.7% |
| 400 | 0.636 | 0.556 | 0.724 | 0.013 | −0.219 | −0.005 | 0.312 | 0.326 | 0.638 | 4.8% |
| 500 | 0.603 | 0.520 | 0.677 | 0.007 | −0.197 | −0.007 | 0.254 | 0.346 | 0.600 | 5.8% |
| 600 | 0.581 | 0.497 | 0.646 | 0.004 | −0.181 | −0.009 | 0.213 | 0.361 | 0.575 | 6.9% |
| 750 | 0.561 | 0.476 | 0.615 | 0.000 | −0.163 | −0.012 | 0.172 | 0.378 | 0.551 | 8.5% |
| 900 | 0.549 | 0.464 | 0.594 | −0.002 | −0.148 | −0.015 | 0.144 | 0.392 | 0.536 | 10.1% |

At 300 K the principal values are 0.489, 0.616 and 1.01, and the terms between branches give 42% of the mean. From 300 to 600 K the mean goes as T to the power −0.29, where particles with a classical heat capacity would give −1. The value at 50 K hangs on few modes, and is the least sure.

With the heat capacity C, the mean conductivity gives the diffusivity κ/C, which sets how fast a change of temperature spreads, and the effusivity √(κC), which sets how much heat a surface takes up.

| T (K) | κ (W/(m K)) | C (MJ/(m³ K)) | Diffusivity (mm²/s) | Effusivity (W √s/(m² K)) |
| --- | --- | --- | --- | --- |
| 100 | 1.35 | 1.38 | 0.975 | 1370 |
| 300 | 0.703 | 2.39 | 0.295 | 1300 |
| 600 | 0.575 | 2.74 | 0.210 | 1250 |

#### Which phonons carry it

| Frequency (THz) | Particle conductivity at 300 K (mW/(m K)) |
| --- | --- |
| 0.00 to 1.15 | 311.9 |
| 1.15 to 2.31 | 34.7 |
| 2.31 to 3.46 | 9.1 |
| 3.46 to 4.61 | 4.9 |
| 4.61 to 5.77 | 5.5 |
| 5.77 to 6.92 | 6.3 |
| 6.92 to 8.07 | 2.9 |
| 8.07 to 9.23 | 1.0 |
| 9.23 to 10.38 | 0.1 |
| 10.38 to 11.54 | 0.0 |
| 11.54 to 12.69 | 0.0 |
| 12.69 to 13.84 | 2.6 |
| 13.84 to 15.00 | 2.8 |
| 15.00 to 16.15 | 2.0 |
| 16.15 to 17.30 | 1.0 |
| 17.30 to 18.46 | 1.4 |
| 18.46 to 19.61 | 9.9 |
| 19.61 to 20.76 | 5.6 |
| 20.76 to 21.92 | 2.7 |
| 21.92 to 23.07 | 1.7 |

| Mean free path up to (nm) | Share of the particle conductivity |
| --- | --- |
| 0.12 | 0.4% |
| 0.24 | 2.8% |
| 0.48 | 8.0% |
| 0.96 | 12.2% |
| 1.9 | 18.1% |
| 3.9 | 26.9% |
| 7.7 | 42.0% |
| 15 | 62.8% |
| 31 | 94.2% |

Walls a distance L apart add a rate of about v/L to each mode. This is the mean conductivity with them, taking the terms between branches as unchanged, beside that of an isotopically pure crystal.

| T (K) | Large crystal | L = 10 nm | L = 30 nm | L = 100 nm | L = 1,000 nm | No isotopes |
| --- | --- | --- | --- | --- | --- | --- |
| 100 | 1.35 | 0.497 | 0.733 | 1.01 | 1.30 | 1.35 |
| 300 | 0.703 | 0.518 | 0.599 | 0.660 | 0.698 | 0.704 |
| 600 | 0.575 | 0.508 | 0.542 | 0.563 | 0.573 | 0.575 |

#### Convergence

At 300 K, as means over directions in W/(m K):

| Run | Wave vectors | Range of the constants (Å) | As particles | Between branches | Total |
| --- | --- | --- | --- | --- | --- |
| Main | 100 | 5.23 | 0.406 | 0.297 | 0.703 |
| Coarser mesh | 36 | 5.23 | 0.383 | 0.293 | 0.676 |
| Coarser mesh and shorter range | 36 | 4.29 | 0.411 | 0.294 | 0.706 |

The runs' differences give an error bar on the mean at 300 K. Where the finer mesh gives more, what a mesh misses is taken to go as its spacing.

| Source | Arithmetic | Change (W/(m K)) |
| --- | --- | --- |
| Mesh, carried on to an endless one | (0.703 − 0.676)/(∛(100/36) − 1) | 0.067 |
| Range of the constants | 0.706 − 0.676 | 0.030 |

The root of the sum of their squares is 0.073 W/(m K).

A finite mesh misses the longest sound waves, and relaxation times treat collisions that keep the crystal momentum as if they resisted the flow. Both tend to make the value too low, and leaving out four-phonon scattering and defects makes it too high.

### The polymorph's values

| T (K) | Mean over directions (W/(m K)) | Share from coherence between branches | Spread among orderings |
| --- | --- | --- | --- |
| 100 | 1.41 | 10% | 0.021 |
| 200 | 0.872 | 29% | 0.011 |
| 300 | 0.727 | 41% | 0.0080 |
| 600 | 0.587 | 61% | 0.0041 |
| 900 | 0.544 | 72% | 0.0026 |

At 300 K the mean is 0.73 ± 0.08 W/(m K). That bar is the mean's alone, and covers the mesh and the range of the third-order constants, but those constants weren't tested against DFT for ordering F3-4, ordering F3-9 or ordering F3-1. It doesn't cover the harmonic supercell's size, four-phonon scattering, the shift of frequencies with temperature or defects, which may matter more.

At 300 K ordering F3-4 conducts 0.726, 0.627 and 0.708 W/(m K) along its conventional axes a, b and c. Half of its particle part comes from mean free paths under 10 nm, and grains of 30 nm would bring the average over the orderings down to 0.614 W/(m K).

The error bar is the weighted mean of the orderings' own, which are 0.097 for ordering F3-4, 0.067 for ordering F3-9 and 0.073 for ordering F3-1. The formula for the coherence counts beating within one layer, chain or molecular unit as flow, even where no force joins that unit to the next. So it can overstate the conductivity across weak bonds, and with it the mean, which the bar doesn't cover. With the force constants interpolated between the supercell's own wave vectors, ordering F3-4 has imaginary modes down to 0.14i THz, which are left out of any sum that meets them. At q = (−1/6, 1/12, −1/12) in the conventional cell's reciprocal axes, interpolation gives 0.14i THz, and a supercell that holds that wave vector gives 0.40 THz. So that mode is an artefact of the interpolation. With the force constants interpolated between the supercell's own wave vectors, ordering F3-1 has imaginary modes down to 0.07i THz, which are left out of any sum that meets them. At q = (−2/13, 1/13, −1/13) in the conventional cell's reciprocal axes, interpolation gives 0.07i THz, and a supercell that holds that wave vector gives 0.37 THz. So that mode is an artefact of the interpolation. In ordering F3-4 46% of the rms force at 600 K isn't harmonic, so its values at that temperature and above are rough. In ordering F3-9 45% of the rms force at 600 K isn't harmonic, so its values at that temperature and above are rough. In ordering F3-1 44% of the rms force at 600 K isn't harmonic, so its values at that temperature and above are rough. No separate long-range electric term is added to the phonons, so the splitting of longitudinal from transverse optical modes is missing at Γ and rough near it. The values are for a perfect crystal, and assume that the phase survives at each temperature.



Further known sources of error: the mesh of k-points or wave vectors.

## Inelastic neutron scattering of polymorph F3

The phonons here are calculated in the learned interatomic potential that was used for the structure search.

A neutron that creates a phonon loses that phonon's energy, so the scattering at each momentum transfer Q maps the spectrum. For one mode of angular frequency ω and eigenvector e, the strength is |Σ b·exp(−Q·U·Q/2)·(Q·e)/√m|²·(n + 1)·ħ/(2ω). Σ runs over the primitive cell's N atoms, b is the natural element's coherent scattering length in pymatgen's table, U the atom's mean square displacement, m its mass and n the mode's occupation. The dynamical matrix is taken at Q with the atoms' positions in its phases, so e already holds the phase factor through which the atoms interfere. S(Q, E) is the sum of the strengths in an energy bin, averaged over the directions of Q, and divided by N and by the bin's width. Modes under 0.1 THz are left out.

Polymorph F3 is an ensemble of orderings. This covers ordering F3-4 (P1, 48 atoms), ordering F3-9 (P1, 48 atoms) and ordering F3-1 (P1, 48 atoms), which stand for 57%, 33% and 10% of its weight at 300 K, each for itself and for any uncalculated orderings that are assigned to it.

### Ordering F3-4

The phonons are the learned potential's, from a supercell of 3120 atoms. In each of 40 shells of Q, 0.25 1/Å thick, 100 vectors were drawn at random. The table gives S(Q, E) in thousandths of fm² per meV and atom, averaged over ranges of Q in 1/Å. Empty rows are skipped. Below the optical modes the scattering comes from few of the vectors, and is the least sure. Warming fills the low modes, but its thermal factor also weakens every one-phonon line, so the warm spectrum can lie under the cold one at high energies.

| Energy (meV) | 20 K, Q 0 to 2 | 20 K, Q 2 to 4 | 20 K, Q 4 to 6 | 20 K, Q 6 to 8 | 20 K, Q 8 to 10 | 300 K, Q 2 to 10 |
| --- | --- | --- | --- | --- | --- | --- |
| 0.0 to 2.5 | 2.3 | 19.0 | 34.0 | 103.0 | 135.2 | 297.1 |
| 2.5 to 4.9 | 5.2 | 54.3 | 179.1 | 289.6 | 339.1 | 577.6 |
| 4.9 to 7.4 | 7.2 | 73.2 | 177.1 | 364.8 | 446.9 | 483.2 |
| 7.4 to 9.9 | 2.5 | 42.0 | 107.6 | 181.0 | 229.8 | 170.6 |
| 9.9 to 12.4 | 3.0 | 57.3 | 147.5 | 242.2 | 311.3 | 187.1 |
| 12.4 to 14.8 | 3.6 | 47.6 | 125.5 | 206.8 | 267.5 | 134.7 |
| 14.8 to 17.3 | 4.2 | 43.3 | 108.5 | 180.5 | 236.3 | 107.1 |
| 17.3 to 19.8 | 2.7 | 26.6 | 67.6 | 113.0 | 151.3 | 61.1 |
| 19.8 to 22.3 | 2.4 | 23.1 | 59.1 | 97.1 | 135.5 | 49.2 |
| 22.3 to 24.7 | 3.3 | 26.3 | 64.6 | 111.5 | 152.2 | 50.4 |
| 24.7 to 27.2 | 4.6 | 27.5 | 64.8 | 114.7 | 155.5 | 48.0 |
| 27.2 to 29.7 | 4.4 | 22.2 | 49.3 | 86.8 | 121.8 | 35.9 |
| 29.7 to 32.2 | 5.1 | 22.2 | 49.1 | 84.6 | 124.9 | 33.6 |
| 32.2 to 34.6 | 2.7 | 11.4 | 25.0 | 45.1 | 66.6 | 17.5 |
| 34.6 to 37.1 | 2.0 | 7.6 | 17.7 | 33.0 | 46.2 | 12.3 |
| 37.1 to 39.6 | 0.9 | 3.9 | 10.6 | 19.4 | 25.3 | 8.1 |
| 39.6 to 42.1 | 0.4 | 1.8 | 4.9 | 8.2 | 12.1 | 3.7 |
| 42.1 to 44.5 | 0.4 | 1.7 | 4.7 | 8.3 | 11.6 | 3.4 |
| 52.0 to 54.4 | 0.3 | 1.6 | 4.0 | 7.7 | 10.1 | 3.2 |
| 54.4 to 56.9 | 0.3 | 2.0 | 4.9 | 9.0 | 11.4 | 3.8 |
| 56.9 to 59.4 | 0.3 | 2.2 | 6.2 | 10.3 | 14.1 | 4.5 |
| 59.4 to 61.8 | 0.4 | 2.9 | 7.7 | 12.9 | 18.3 | 5.6 |
| 61.8 to 64.3 | 0.3 | 1.8 | 4.4 | 7.3 | 10.2 | 3.1 |
| 64.3 to 66.8 | 0.1 | 1.0 | 2.8 | 4.7 | 7.9 | 2.0 |
| 66.8 to 69.3 | 0.0 | 0.1 | 0.6 | 0.7 | 1.3 | 0.3 |
| 71.7 to 74.2 | 0.3 | 4.7 | 12.8 | 21.9 | 28.3 | 7.0 |
| 74.2 to 76.7 | 1.6 | 7.0 | 16.7 | 30.2 | 45.3 | 10.0 |
| 76.7 to 79.2 | 1.4 | 7.3 | 19.0 | 29.9 | 48.1 | 10.8 |
| 79.2 to 81.6 | 1.2 | 6.2 | 16.9 | 25.9 | 44.7 | 9.4 |
| 81.6 to 84.1 | 0.2 | 1.3 | 3.0 | 5.5 | 8.3 | 1.9 |
| 84.1 to 86.6 | 0.3 | 1.9 | 4.7 | 8.4 | 11.9 | 2.7 |
| 86.6 to 89.1 | 0.3 | 1.8 | 4.3 | 7.5 | 12.0 | 2.7 |
| 89.1 to 91.5 | 0.2 | 1.4 | 3.6 | 6.0 | 9.2 | 2.1 |
| 91.5 to 94.0 | 0.0 | 0.3 | 0.8 | 1.4 | 1.5 | 0.4 |
| 94.0 to 96.5 | 0.3 | 0.9 | 2.1 | 3.8 | 6.1 | 1.4 |

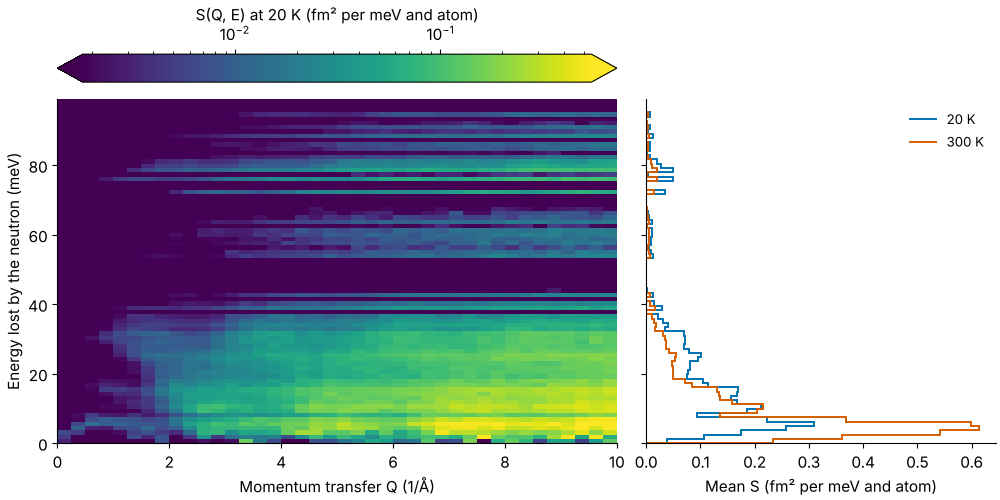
The coherent one-phonon scattering by a powder of ordering F3-4 at 20 K (left, on a logarithmic scale), and its mean over Q from 2 to 10 1/Å at two temperatures (right). The speckle comes from sampling 100 vectors in each shell of Q.

These are the peaks of the mean spectrum at 20 K. A peak is a bin, 1.24 meV wide, that stands over three combined standard errors above the dip between it and any higher one. The search starts after the first bin that lies wholly above 0.1 THz, and at most the ten highest are listed.

| Energy (meV) | THz | S (fm² per meV and atom) | Standard error of S over ten batches of directions |
| --- | --- | --- | --- |
| 5.6 | 1.35 | 0.3090 | ±0.0067 |
| 10.5 | 2.54 | 0.2110 | ±0.0044 |
| 15.5 | 3.74 | 0.1701 | ±0.0024 |
| 25.4 | 6.13 | 0.1017 | ±0.0010 |
| 34.0 | 8.23 | 0.0395 | ±0.0006 |
| 39.0 | 9.42 | 0.0296 | ±0.0007 |
| 72.4 | 17.50 | 0.0339 | ±0.0007 |
| 76.1 | 18.39 | 0.0496 | ±0.0008 |
| 78.5 | 18.99 | 0.0496 | ±0.0005 |
| 88.4 | 21.39 | 0.0128 | ±0.0001 |

### Ordering F3-9

The phonons are the learned potential's, from a supercell of 3120 atoms. In each of 40 shells of Q, 0.25 1/Å thick, 100 vectors were drawn at random. The table gives S(Q, E) in thousandths of fm² per meV and atom, averaged over ranges of Q in 1/Å. Empty rows are skipped. Below the optical modes the scattering comes from few of the vectors, and is the least sure. Warming fills the low modes, but its thermal factor also weakens every one-phonon line, so the warm spectrum can lie under the cold one at high energies.

| Energy (meV) | 20 K, Q 0 to 2 | 20 K, Q 2 to 4 | 20 K, Q 4 to 6 | 20 K, Q 6 to 8 | 20 K, Q 8 to 10 | 300 K, Q 2 to 10 |
| --- | --- | --- | --- | --- | --- | --- |
| 0.0 to 2.5 | 2.2 | 20.5 | 39.8 | 106.3 | 147.1 | 320.9 |
| 2.5 to 4.9 | 5.2 | 55.6 | 175.7 | 298.0 | 345.9 | 577.3 |
| 4.9 to 7.4 | 7.3 | 74.0 | 178.8 | 367.3 | 452.2 | 482.0 |
| 7.4 to 9.9 | 2.5 | 42.7 | 110.0 | 182.8 | 235.1 | 172.2 |
| 9.9 to 12.3 | 2.9 | 57.5 | 148.1 | 243.2 | 309.2 | 184.9 |
| 12.3 to 14.8 | 3.5 | 47.6 | 126.5 | 202.5 | 265.5 | 131.3 |
| 14.8 to 17.3 | 4.2 | 41.4 | 101.3 | 174.8 | 227.1 | 101.2 |
| 17.3 to 19.7 | 3.2 | 29.1 | 75.1 | 123.5 | 162.6 | 65.8 |
| 19.7 to 22.2 | 2.2 | 20.8 | 52.1 | 86.2 | 120.8 | 43.3 |
| 22.2 to 24.7 | 3.2 | 26.8 | 67.5 | 116.1 | 160.2 | 51.7 |
| 24.7 to 27.2 | 4.5 | 28.9 | 66.3 | 116.1 | 158.8 | 48.5 |
| 27.2 to 29.6 | 4.0 | 20.0 | 44.6 | 76.9 | 108.7 | 32.1 |
| 29.6 to 32.1 | 4.7 | 21.3 | 47.7 | 83.7 | 123.1 | 32.5 |
| 32.1 to 34.6 | 2.8 | 11.3 | 25.3 | 45.6 | 67.0 | 17.3 |
| 34.6 to 37.0 | 2.7 | 10.2 | 23.0 | 42.9 | 59.3 | 15.6 |
| 37.0 to 39.5 | 1.0 | 4.1 | 10.8 | 20.1 | 25.7 | 8.2 |
| 39.5 to 42.0 | 0.8 | 3.5 | 9.9 | 16.5 | 24.4 | 7.3 |
| 51.8 to 54.3 | 0.5 | 2.3 | 5.6 | 11.1 | 13.5 | 4.4 |
| 54.3 to 56.8 | 0.2 | 1.1 | 2.8 | 4.8 | 7.3 | 2.1 |
| 56.8 to 59.2 | 0.3 | 2.6 | 6.9 | 11.3 | 14.7 | 4.8 |
| 59.2 to 61.7 | 0.4 | 3.0 | 7.6 | 12.4 | 19.2 | 5.5 |
| 61.7 to 64.2 | 0.0 | 0.5 | 1.1 | 2.4 | 2.3 | 0.8 |
| 64.2 to 66.6 | 0.3 | 2.1 | 5.5 | 9.0 | 13.2 | 3.7 |
| 66.6 to 69.1 | 0.0 | 0.3 | 1.3 | 1.9 | 3.2 | 0.8 |
| 71.6 to 74.0 | 0.3 | 4.7 | 12.8 | 22.1 | 28.4 | 6.9 |
| 74.0 to 76.5 | 1.6 | 7.0 | 16.8 | 30.2 | 45.3 | 10.0 |
| 76.5 to 79.0 | 1.2 | 5.9 | 14.9 | 23.6 | 37.2 | 8.3 |
| 79.0 to 81.5 | 1.3 | 7.4 | 20.1 | 31.1 | 53.8 | 11.3 |
| 81.5 to 83.9 | 0.3 | 1.5 | 3.8 | 6.5 | 9.9 | 2.2 |
| 83.9 to 86.4 | 0.2 | 1.5 | 3.7 | 6.4 | 9.3 | 2.1 |
| 86.4 to 88.9 | 0.4 | 2.0 | 4.8 | 8.5 | 13.2 | 2.9 |
| 88.9 to 91.3 | 0.1 | 1.2 | 3.0 | 4.9 | 7.2 | 1.7 |
| 91.3 to 93.8 | 0.1 | 0.8 | 2.0 | 3.5 | 4.9 | 1.1 |
| 93.8 to 96.3 | 0.3 | 0.9 | 2.1 | 3.8 | 6.2 | 1.3 |

These are the peaks of the mean spectrum at 20 K. A peak is a bin, 1.23 meV wide, that stands over three combined standard errors above the dip between it and any higher one. The search starts after the first bin that lies wholly above 0.1 THz, and at most the ten highest are listed.

| Energy (meV) | THz | S (fm² per meV and atom) | Standard error of S over ten batches of directions |
| --- | --- | --- | --- |
| 5.6 | 1.34 | 0.3075 | ±0.0074 |
| 10.5 | 2.54 | 0.2089 | ±0.0052 |
| 14.2 | 3.43 | 0.1833 | ±0.0032 |
| 25.3 | 6.12 | 0.1000 | ±0.0013 |
| 30.2 | 7.31 | 0.0777 | ±0.0012 |
| 33.9 | 8.21 | 0.0393 | ±0.0009 |
| 38.9 | 9.40 | 0.0304 | ±0.0009 |
| 72.2 | 17.46 | 0.0340 | ±0.0007 |
| 75.9 | 18.35 | 0.0482 | ±0.0008 |
| 78.4 | 18.95 | 0.0408 | ±0.0004 |

### Ordering F3-1

The phonons are the learned potential's, from a supercell of 3120 atoms. In each of 40 shells of Q, 0.25 1/Å thick, 100 vectors were drawn at random. The table gives S(Q, E) in thousandths of fm² per meV and atom, averaged over ranges of Q in 1/Å. Empty rows are skipped. Below the optical modes the scattering comes from few of the vectors, and is the least sure. Warming fills the low modes, but its thermal factor also weakens every one-phonon line, so the warm spectrum can lie under the cold one at high energies.

| Energy (meV) | 20 K, Q 0 to 2 | 20 K, Q 2 to 4 | 20 K, Q 4 to 6 | 20 K, Q 6 to 8 | 20 K, Q 8 to 10 | 300 K, Q 2 to 10 |
| --- | --- | --- | --- | --- | --- | --- |
| 0.0 to 2.5 | 2.5 | 21.1 | 38.7 | 101.3 | 131.1 | 297.2 |
| 2.5 to 5.0 | 5.4 | 55.6 | 180.1 | 298.9 | 351.4 | 583.4 |
| 5.0 to 7.4 | 7.1 | 72.9 | 175.6 | 361.2 | 441.7 | 472.4 |
| 7.4 to 9.9 | 2.5 | 44.0 | 112.7 | 189.5 | 239.9 | 175.3 |
| 9.9 to 12.4 | 2.9 | 55.6 | 142.7 | 236.2 | 302.1 | 179.1 |
| 12.4 to 14.9 | 3.7 | 48.0 | 127.9 | 208.3 | 271.2 | 134.3 |
| 14.9 to 17.4 | 4.2 | 41.9 | 105.1 | 175.1 | 230.2 | 102.5 |
| 17.4 to 19.8 | 2.6 | 26.9 | 66.6 | 110.9 | 149.8 | 59.4 |
| 19.8 to 22.3 | 2.4 | 22.6 | 57.3 | 95.3 | 131.5 | 47.0 |
| 22.3 to 24.8 | 3.4 | 26.1 | 65.7 | 112.1 | 154.2 | 50.2 |
| 24.8 to 27.3 | 4.7 | 28.8 | 67.2 | 117.6 | 158.6 | 48.9 |
| 27.3 to 29.8 | 4.2 | 20.8 | 46.7 | 83.2 | 114.7 | 33.8 |
| 29.8 to 32.3 | 6.2 | 26.2 | 58.0 | 99.3 | 149.0 | 39.2 |
| 32.3 to 34.7 | 1.4 | 6.2 | 13.3 | 24.0 | 36.4 | 9.1 |
| 34.7 to 37.2 | 1.5 | 6.4 | 14.0 | 26.8 | 36.1 | 10.1 |
| 37.2 to 39.7 | 1.5 | 6.1 | 15.8 | 29.4 | 39.5 | 11.6 |
| 39.7 to 42.2 | 0.4 | 1.7 | 4.9 | 8.1 | 12.0 | 3.6 |
| 42.2 to 44.7 | 0.4 | 1.7 | 4.6 | 8.3 | 11.6 | 3.3 |
| 52.1 to 54.6 | 0.3 | 1.7 | 4.1 | 7.7 | 10.2 | 3.2 |
| 54.6 to 57.1 | 0.4 | 1.9 | 4.9 | 9.1 | 11.9 | 3.8 |
| 57.1 to 59.5 | 0.3 | 2.4 | 6.9 | 11.4 | 15.2 | 4.8 |
| 59.5 to 62.0 | 0.2 | 1.8 | 4.2 | 7.1 | 10.3 | 3.1 |
| 62.0 to 64.5 | 0.3 | 2.5 | 6.9 | 11.7 | 16.1 | 4.8 |
| 64.5 to 67.0 | 0.2 | 1.0 | 2.6 | 4.1 | 6.8 | 1.8 |
| 67.0 to 69.5 | 0.0 | 0.3 | 1.0 | 1.4 | 2.5 | 0.6 |
| 69.5 to 71.9 | 0.0 | 0.6 | 1.8 | 2.6 | 3.8 | 0.9 |
| 71.9 to 74.4 | 0.3 | 4.1 | 10.9 | 19.2 | 24.5 | 6.0 |
| 74.4 to 76.9 | 1.6 | 6.9 | 16.7 | 30.1 | 45.0 | 9.9 |
| 76.9 to 79.4 | 1.5 | 7.7 | 20.1 | 31.3 | 50.9 | 11.3 |
| 79.4 to 81.9 | 1.1 | 6.0 | 16.0 | 25.0 | 42.7 | 8.9 |
| 81.9 to 84.4 | 0.2 | 1.0 | 2.5 | 4.6 | 7.0 | 1.6 |
| 84.4 to 86.8 | 0.2 | 1.7 | 4.5 | 7.8 | 11.3 | 2.5 |
| 86.8 to 89.3 | 0.4 | 1.9 | 4.7 | 8.0 | 12.4 | 2.8 |
| 89.3 to 91.8 | 0.2 | 1.6 | 4.0 | 6.9 | 10.2 | 2.3 |
| 91.8 to 94.3 | 0.0 | 0.1 | 0.4 | 0.5 | 0.5 | 0.2 |
| 94.3 to 96.8 | 0.3 | 0.9 | 2.1 | 3.8 | 6.1 | 1.3 |

These are the peaks of the mean spectrum at 20 K. A peak is a bin, 1.24 meV wide, that stands over three combined standard errors above the dip between it and any higher one. The search starts after the first bin that lies wholly above 0.1 THz, and at most the ten highest are listed.

| Energy (meV) | THz | S (fm² per meV and atom) | Standard error of S over ten batches of directions |
| --- | --- | --- | --- |
| 5.6 | 1.35 | 0.3088 | ±0.0066 |
| 10.5 | 2.55 | 0.2079 | ±0.0036 |
| 14.3 | 3.45 | 0.1823 | ±0.0036 |
| 20.5 | 4.95 | 0.0905 | ±0.0019 |
| 25.4 | 6.15 | 0.0976 | ±0.0012 |
| 30.4 | 7.35 | 0.0864 | ±0.0012 |
| 35.4 | 8.55 | 0.0406 | ±0.0007 |
| 39.1 | 9.45 | 0.0295 | ±0.0008 |
| 76.3 | 18.45 | 0.0387 | ±0.0007 |
| 78.8 | 19.05 | 0.0424 | ±0.0004 |

### Limits

As a test, six supercells were drawn from the harmonic phonons' own distribution of displacements, with zero-point motion. This is the rms force that the harmonic constants miss in them, as a share of the whole, at the first of 100, 300 and 600 K where it passes 40%. The test's supercell is smaller than the phonons', and has harmonic constants of its own. A large share need not shift an element's mean frequency much.

| T (K) | All atoms of ordering F3-4 | F | Sb | Ta | Bi |
| --- | --- | --- | --- | --- | --- |
| 600 | 46% | 50% | 37% | 41% | 39% |

| T (K) | All atoms of ordering F3-9 | F | Sb | Ta | Bi |
| --- | --- | --- | --- | --- | --- |
| 600 | 45% | 49% | 43% | 40% | 38% |

| T (K) | All atoms of ordering F3-1 | F | Sb | Ta | Bi |
| --- | --- | --- | --- | --- | --- |
| 600 | 44% | 48% | 38% | 34% | 40% |

The bars cover the sampling alone. Incoherent scattering, absorption, scattering by several phonons and the modes' widths are left out, as is which Q and E an instrument can reach. With the force constants interpolated between the supercell's own wave vectors, ordering F3-4 has imaginary modes down to 0.14i THz, which are left out of any sum that meets them. At q = (−1/6, 1/12, −1/12) in the conventional cell's reciprocal axes, interpolation gives 0.14i THz, and a supercell that holds that wave vector gives 0.40 THz. So that mode is an artefact of the interpolation. With the force constants interpolated between the supercell's own wave vectors, ordering F3-1 has imaginary modes down to 0.07i THz, which are left out of any sum that meets them. At q = (−2/13, 1/13, −1/13) in the conventional cell's reciprocal axes, interpolation gives 0.07i THz, and a supercell that holds that wave vector gives 0.37 THz. So that mode is an artefact of the interpolation. In ordering F3-4 46% of the rms force at 600 K isn't harmonic, so its values at that temperature and above are rough. In ordering F3-9 45% of the rms force at 600 K isn't harmonic, so its values at that temperature and above are rough. In ordering F3-1 44% of the rms force at 600 K isn't harmonic, so its values at that temperature and above are rough. No separate long-range electric term is added to the phonons, so the splitting of longitudinal from transverse optical modes is missing at Γ and rough near it.

## Powder patterns and thermal motion of polymorph F3

DFT here is VASP in r²SCAN+rVV10.

The phonons here are calculated in the learned interatomic potential that was used for the structure search.

A powder pattern is how a laboratory would recognise the phase. The lines' places follow from the cell by Bragg's law, λ = 2d sin θ, and their strengths from the structure factor F = Σ f·exp(−2π² g·U·g)·exp(2πi g·r), summed over the atoms. Here g is the reciprocal vector of length 1/d, r an atom's place, U its tensor of mean square displacements, and f its scattering strength. For X-rays f starts at the atomic number and falls with sin θ/λ, and for neutrons it's a fixed length, which doesn't grow with the atomic number. Both come from standard tables for neutral, natural atoms. The wavelength is set to λ = 1.5406 Å (copper Kα₁) throughout.

Polymorph F3 is an ensemble of orderings. Patterns were simulated for ordering F3-4 (P1, 48 atoms), ordering F3-9 (P1, 48 atoms) and ordering F3-1 (P1, 48 atoms), which stand for 57%, 33% and 10% of its weight at 300 K, each for itself and for any uncalculated orderings that are assigned to it. The drawn pattern is their sum with those weights. Each is a periodic ordering, so disorder within a crystal isn't included.

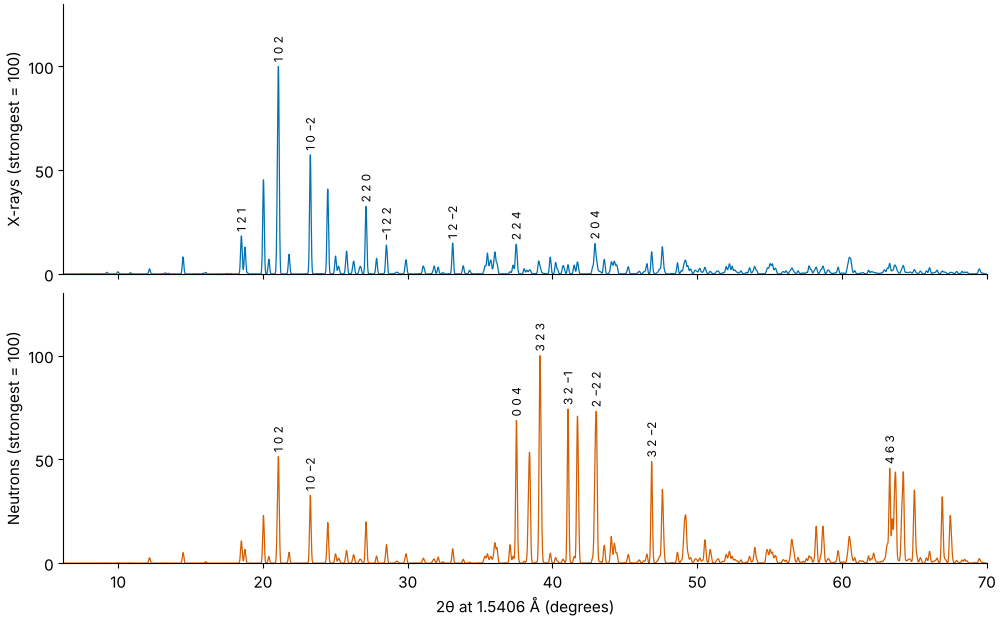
The calculated powder pattern of ordering F3-4, ordering F3-9 and ordering F3-1, added by their weights as separate crystallites, for X-rays (top) and neutrons (bottom). Lines are given a full width of 0.12°, and some strong peaks are labelled, in the conventional cell of ordering F3-4, by the reflection that adds the most at their top.

### Ordering F3-4

DFT's static cell, in P1, has a = 7.640, b = 9.825 and c = 10.303 Å, with α = 66.6°, β = 77.4° and γ = 70.5°. The thermal strain comes from the learned potential's phonons in twelve strained cells. To first order it is the elastic compliance times Σ E·γ/V, where E is a mode's energy with its zero-point part, γ its Grüneisen tensor and V the volume. At 300 K that gives 1.66%, 2.84% and 2.63% along a, b and c. The cell then has a = 7.766, b = 10.104 and c = 10.573 Å, with α = 65.7°, β = 76.7° and γ = 70.2°, which is 6.2% larger in volume. The fractional coordinates are left as DFT's.

#### Thermal motion

An atom of mass m has U = Σ E·e·e*/(m·ω²), averaged over the mesh's wave vectors and summed over the branches, where E is a mode's energy with its zero-point part and e the atom's part of its eigenvector. These come from the learned potential's harmonic phonons, on a mesh of 8×6×6. A finite mesh misses a little of the longest waves' motion. At 300 K the distinct sites have the following, in Å², with B = 8π²U for the mean.

| Element and Wyckoff letter | x | y | z | Least U | Middle | Greatest | Mean U | B |
| --- | --- | --- | --- | --- | --- | --- | --- | --- |
| F a | 0.3212 | 0.1342 | 0.8840 | 0.0185 | 0.0282 | 0.0305 | 0.0257 | 2.03 |
| F a | 0.6657 | 0.2867 | 0.1254 | 0.0186 | 0.0250 | 0.0306 | 0.0247 | 1.95 |
| F a | 0.2833 | 0.3659 | 0.1233 | 0.0184 | 0.0260 | 0.0319 | 0.0255 | 2.01 |
| F a | 0.6180 | 0.0161 | 0.3592 | 0.0174 | 0.0305 | 0.0326 | 0.0268 | 2.12 |
| F a | 0.0843 | 0.6769 | 0.1194 | 0.0128 | 0.0316 | 0.0389 | 0.0278 | 2.19 |
| F a | 0.1171 | 0.4495 | 0.8636 | 0.0145 | 0.0316 | 0.0390 | 0.0283 | 2.24 |
| F a | 0.9080 | 0.7413 | 0.8784 | 0.0171 | 0.0329 | 0.0397 | 0.0299 | 2.36 |
| F a | 0.4345 | 0.3240 | 0.3633 | 0.0119 | 0.0211 | 0.0305 | 0.0212 | 1.67 |
| F a | 0.8804 | 0.4815 | 0.1180 | 0.0143 | 0.0326 | 0.0396 | 0.0288 | 2.27 |
| F a | 0.8248 | 0.2076 | 0.3854 | 0.0142 | 0.0326 | 0.0418 | 0.0295 | 2.33 |
| F a | 0.5023 | 0.8328 | 0.8852 | 0.0112 | 0.0283 | 0.0313 | 0.0236 | 1.86 |
| F a | 0.0292 | 0.4217 | 0.3677 | 0.0189 | 0.0343 | 0.0359 | 0.0297 | 2.34 |
| F a | 0.4718 | 0.5810 | 0.1230 | 0.0132 | 0.0270 | 0.0304 | 0.0235 | 1.86 |
| F a | 0.2217 | 0.6155 | 0.3750 | 0.0171 | 0.0283 | 0.0348 | 0.0267 | 2.11 |
| F a | 0.7616 | 0.2965 | 0.6328 | 0.0189 | 0.0325 | 0.0371 | 0.0295 | 2.33 |
| F a | 0.3631 | 0.3922 | 0.6257 | 0.0188 | 0.0309 | 0.0333 | 0.0277 | 2.18 |
| F a | 0.7159 | 0.0363 | 0.8723 | 0.0186 | 0.0282 | 0.0347 | 0.0272 | 2.14 |
| F a | 0.1722 | 0.2005 | 0.6163 | 0.0170 | 0.0315 | 0.0370 | 0.0285 | 2.25 |
| F a | 0.9647 | 0.9922 | 0.6268 | 0.0110 | 0.0211 | 0.0280 | 0.0200 | 1.58 |
| F a | 0.5613 | 0.0931 | 0.6277 | 0.0171 | 0.0334 | 0.0395 | 0.0300 | 2.37 |
| F a | 0.3336 | 0.6365 | 0.8915 | 0.0186 | 0.0285 | 0.0329 | 0.0267 | 2.11 |
| F a | 0.6619 | 0.7878 | 0.1352 | 0.0173 | 0.0246 | 0.0299 | 0.0239 | 1.89 |
| F a | 0.2895 | 0.8620 | 0.1157 | 0.0186 | 0.0266 | 0.0325 | 0.0259 | 2.04 |
| F a | 0.6187 | 0.5173 | 0.3681 | 0.0182 | 0.0306 | 0.0336 | 0.0275 | 2.17 |
| F a | 0.0704 | 0.1708 | 0.1299 | 0.0127 | 0.0309 | 0.0414 | 0.0283 | 2.23 |
| F a | 0.1230 | 0.9298 | 0.8775 | 0.0143 | 0.0322 | 0.0401 | 0.0288 | 2.28 |
| F a | 0.9169 | 0.2446 | 0.8746 | 0.0175 | 0.0343 | 0.0379 | 0.0299 | 2.36 |
| F a | 0.4402 | 0.8278 | 0.3612 | 0.0123 | 0.0209 | 0.0296 | 0.0209 | 1.65 |
| F a | 0.8594 | 0.9747 | 0.1289 | 0.0141 | 0.0336 | 0.0370 | 0.0282 | 2.23 |
| F a | 0.8137 | 0.7228 | 0.3752 | 0.0141 | 0.0335 | 0.0396 | 0.0290 | 2.29 |
| F a | 0.5112 | 0.3282 | 0.8848 | 0.0111 | 0.0280 | 0.0332 | 0.0241 | 1.90 |
| F a | 0.0346 | 0.9179 | 0.3688 | 0.0183 | 0.0306 | 0.0378 | 0.0289 | 2.28 |
| F a | 0.4776 | 0.0708 | 0.1263 | 0.0134 | 0.0276 | 0.0311 | 0.0240 | 1.90 |
| F a | 0.2233 | 0.1155 | 0.3766 | 0.0165 | 0.0277 | 0.0321 | 0.0254 | 2.01 |
| F a | 0.7603 | 0.7964 | 0.6324 | 0.0186 | 0.0335 | 0.0374 | 0.0299 | 2.36 |
| F a | 0.3652 | 0.8930 | 0.6259 | 0.0182 | 0.0313 | 0.0349 | 0.0281 | 2.22 |
| F a | 0.7163 | 0.5366 | 0.8730 | 0.0188 | 0.0270 | 0.0336 | 0.0265 | 2.09 |
| F a | 0.1789 | 0.6988 | 0.6165 | 0.0164 | 0.0334 | 0.0380 | 0.0293 | 2.31 |
| F a | 0.9632 | 0.4978 | 0.6204 | 0.0108 | 0.0208 | 0.0286 | 0.0201 | 1.58 |
| F a | 0.5625 | 0.5933 | 0.6272 | 0.0172 | 0.0347 | 0.0391 | 0.0304 | 2.40 |
| Sb a | 0.6682 | 0.8954 | 0.2474 | 0.0120 | 0.0137 | 0.0172 | 0.0143 | 1.13 |
| Ta a | 0.2684 | 0.7604 | 0.0029 | 0.0117 | 0.0134 | 0.0175 | 0.0142 | 1.12 |
| Bi a | 0.6826 | 0.3937 | 0.2458 | 0.0122 | 0.0132 | 0.0181 | 0.0145 | 1.15 |
| Bi a | 0.7286 | 0.9147 | 0.7558 | 0.0106 | 0.0160 | 0.0176 | 0.0147 | 1.16 |
| Bi a | 0.1996 | 0.4067 | 0.4943 | 0.0104 | 0.0171 | 0.0180 | 0.0152 | 1.20 |
| Bi a | 0.2633 | 0.2636 | 0.0002 | 0.0113 | 0.0133 | 0.0174 | 0.0140 | 1.11 |
| Bi a | 0.7339 | 0.4170 | 0.7535 | 0.0104 | 0.0164 | 0.0178 | 0.0149 | 1.17 |
| Bi a | 0.1987 | 0.9076 | 0.4968 | 0.0107 | 0.0164 | 0.0176 | 0.0149 | 1.18 |

| T (K) | Mean U of F | Mean U of Sb | Mean U of Ta | Mean U of Bi |
| --- | --- | --- | --- | --- |
| 0 | 0.0052 | 0.0015 | 0.0013 | 0.0013 |
| 100 | 0.0104 | 0.0050 | 0.0049 | 0.0051 |
| 200 | 0.0184 | 0.0096 | 0.0095 | 0.0099 |
| 300 | 0.0268 | 0.0143 | 0.0142 | 0.0147 |
| 400 | 0.0353 | 0.0190 | 0.0189 | 0.0196 |
| 600 | 0.0525 | 0.0285 | 0.0283 | 0.0293 |
| 900 | 0.0785 | 0.0427 | 0.0424 | 0.0439 |

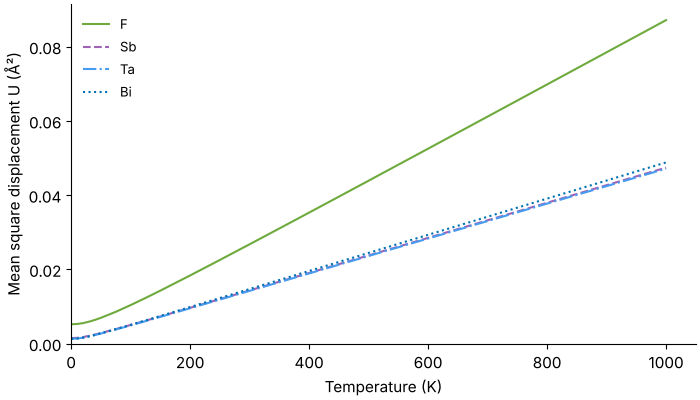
The harmonic mean square displacement along one direction in ordering F3-4, averaged over directions and over each element's atoms. What remains at 0 K is zero-point motion.

#### The strongest X-ray line, worked through

For 1 0 2, d = 4.2104 Å, so 2θ = 21.08° and sin θ/λ = 0.1188 per Å. Each element's sum is over its atoms in the calculated cell of 48, and holds their phases and thermal factors.

| Element | f (electrons) | Sum, real part | Imaginary part |
| --- | --- | --- | --- |
| F | 8.04 | 0.073 | 0.447 |
| Sb | 46.07 | 0.512 | 0.841 |
| Ta | 67.47 | −0.149 | 0.973 |
| Bi | 76.99 | 1.203 | 5.642 |

Adding f times each sum gives |F| = 552.7 electrons. The line's strength is |F|² times the number of equivalent reflections, 2, times the Lorentz and polarisation factor (1 + cos²2θ)/(sin²θ·cos θ) = 56.8. Neutrons have the same form without the factor 1 + cos²2θ.

#### Lines

From 2θ = 3.1° to 70°, 207 distinct reflections reach 1% of the strongest for X-rays or for neutrons. These are the 150 strongest. Reflections that overlap are listed apart.

| h k l | d (Å) | 2θ (°) | Equivalents | X-ray F (electrons) | X-ray strength (strongest = 100) | Neutron F (fm) | Neutron strength (strongest = 100) |
| --- | --- | --- | --- | --- | --- | --- | --- |
| 0 1 0 | 8.8526 | 9.98 | 2 | 37.1 | 2.1 | 2.6 | 0.3 |
| 1 0 0 | 7.2639 | 12.17 | 2 | 55.6 | 3.1 | 9.7 | 2.8 |
| 1 0 1 | 6.1095 | 14.49 | 2 | 128.3 | 11.6 | 16.4 | 5.6 |
| 1 2 1 | 4.7929 | 18.50 | 2 | 251.8 | 27.2 | 31.6 | 12.9 |
| 0 2 1 | 4.7262 | 18.76 | 2 | 222.5 | 20.6 | 24.4 | 7.4 |
| 0 2 0 | 4.4263 | 20.04 | 2 | 416.5 | 63.0 | 47.9 | 25.3 |
| 1 2 0 | 4.3498 | 20.40 | 2 | 173.5 | 10.5 | 18.4 | 3.6 |
| 1 2 2 | 4.2262 | 21.00 | 2 | 453.4 | 67.8 | 51.5 | 26.6 |
| 1 0 2 | 4.2104 | 21.08 | 2 | 552.7 | 100.0 | 63.3 | 39.9 |
| 0 2 2 | 4.0731 | 21.80 | 2 | 210.1 | 13.5 | 24.4 | 5.6 |
| 1 0 −2 | 3.8177 | 23.28 | 2 | 555.9 | 82.3 | 66.1 | 35.9 |
| 2 0 0 | 3.6320 | 24.49 | 2 | 503.7 | 60.8 | 54.9 | 22.5 |
| 0 2 −1 | 3.5558 | 25.02 | 2 | 235.8 | 12.7 | 26.7 | 5.1 |
| 2 2 1 | 3.5312 | 25.20 | 2 | 144.0 | 4.7 | 16.3 | 1.9 |
| 2 0 1 | 3.5224 | 25.26 | 2 | 98.3 | 2.2 | 13.1 | 1.2 |
| −1 2 1 | 3.4521 | 25.79 | 2 | 239.4 | 12.3 | 28.3 | 5.4 |
| 1 2 −1 | 3.4513 | 25.79 | 2 | 175.4 | 6.6 | 18.6 | 2.3 |
| 1 −2 0 | 3.3877 | 26.29 | 2 | 224.1 | 10.4 | 28.4 | 5.2 |
| 2 2 2 | 3.3407 | 26.66 | 2 | 146.4 | 4.3 | 17.0 | 1.8 |
| 1 2 3 | 3.3292 | 26.76 | 2 | 146.9 | 4.3 | 15.7 | 1.6 |
| 2 2 0 | 3.2868 | 27.11 | 2 | 459.4 | 40.8 | 53.0 | 17.2 |
| 2 0 −1 | 3.2827 | 27.14 | 2 | 191.6 | 7.1 | 29.3 | 5.3 |
| 0 2 3 | 3.2015 | 27.84 | 2 | 239.7 | 10.5 | 25.2 | 3.7 |
| −1 2 2 | 3.1239 | 28.55 | 2 | 345.8 | 20.7 | 43.7 | 10.6 |
| 1 −2 1 | 2.9863 | 29.90 | 2 | 278.5 | 12.2 | 34.5 | 6.1 |
| 2 2 3 | 2.8773 | 31.06 | 2 | 210.3 | 6.4 | 25.9 | 3.2 |
| 2 2 −1 | 2.8092 | 31.83 | 2 | 191.7 | 5.0 | 20.0 | 1.8 |
| 0 2 −2 | 2.7851 | 32.11 | 2 | 189.5 | 4.8 | 27.2 | 3.3 |
| 1 2 −2 | 2.7034 | 33.11 | 2 | 402.0 | 20.3 | 41.7 | 7.3 |
| −1 2 3 | 2.6462 | 33.85 | 2 | 231.9 | 6.5 | 24.1 | 2.4 |
| 1 2 4 | 2.6150 | 34.26 | 2 | 157.0 | 2.9 | 12.0 | 0.6 |
| 3 2 1 | 2.5419 | 35.28 | 2 | 134.4 | 2.0 | 25.9 | 2.5 |
| 2 0 3 | 2.5358 | 35.37 | 2 | 197.8 | 4.3 | 25.8 | 2.5 |
| 0 2 4 | 2.5268 | 35.50 | 2 | 352.7 | 13.5 | 34.4 | 4.4 |
| 1 4 2 | 2.5186 | 35.62 | 2 | 165.7 | 2.9 | 17.6 | 1.1 |
| 1 −2 2 | 2.5085 | 35.77 | 2 | 301.0 | 9.6 | 30.6 | 3.4 |
| −2 2 1 | 2.4925 | 36.00 | 2 | 214.9 | 4.8 | 39.7 | 5.7 |
| 3 2 2 | 2.4913 | 36.02 | 2 | 309.7 | 10.0 | 45.3 | 7.4 |
| 2 −2 0 | 2.4912 | 36.02 | 2 | 217.0 | 4.9 | 19.2 | 1.3 |
| 1 4 1 | 2.4818 | 36.16 | 2 | 260.0 | 7.0 | 46.1 | 7.6 |
| 3 2 0 | 2.4240 | 37.06 | 2 | 94.5 | 0.9 | 50.3 | 8.7 |
| 3 0 1 | 2.4091 | 37.30 | 2 | 258.5 | 6.5 | 33.9 | 3.9 |
| 2 2 4 | 2.3990 | 37.46 | 2 | 396.5 | 15.1 | 40.7 | 5.6 |
| 2 4 2 | 2.3965 | 37.50 | 2 | 175.5 | 3.0 | 15.3 | 0.8 |
| 0 0 4 | 2.3957 | 37.51 | 2 | 255.7 | 6.3 | 142.5 | 68.0 |
| 1 4 3 | 2.3923 | 37.57 | 2 | 74.2 | 0.5 | 40.5 | 5.5 |
| 0 4 2 | 2.3631 | 38.05 | 2 | 196.4 | 3.6 | 16.5 | 0.9 |
| 0 4 1 | 2.3522 | 38.23 | 2 | 173.2 | 2.8 | 20.0 | 1.3 |
| −2 2 2 | 2.3404 | 38.43 | 2 | 35.9 | 0.1 | 152.8 | 74.8 |
| 2 4 3 | 2.3054 | 39.04 | 2 | 378.0 | 12.5 | 38.2 | 4.6 |
| 1 4 0 | 2.3012 | 39.11 | 2 | 11.1 | 0.0 | 144.8 | 65.1 |
| 3 2 3 | 2.2986 | 39.16 | 2 | 72.9 | 0.5 | 149.0 | 68.8 |
| 3 0 2 | 2.2598 | 39.86 | 2 | 379.3 | 12.0 | 42.3 | 5.4 |
| 0 4 3 | 2.2405 | 40.22 | 2 | 317.6 | 8.3 | 33.5 | 3.3 |
| 0 2 −3 | 2.2331 | 40.36 | 2 | 210.3 | 3.6 | 21.9 | 1.4 |
| 0 4 0 | 2.2131 | 40.74 | 2 | 239.0 | 4.6 | 24.6 | 1.8 |
| −1 2 4 | 2.2091 | 40.82 | 2 | 185.9 | 2.7 | 14.0 | 0.6 |
| 3 2 −1 | 2.1959 | 41.07 | 2 | 296.9 | 6.9 | 172.1 | 84.3 |
| 2 4 0 | 2.1749 | 41.49 | 2 | 202.6 | 3.1 | 28.4 | 2.3 |
| 1 2 −3 | 2.1745 | 41.49 | 2 | 186.1 | 2.7 | 18.4 | 0.9 |
| 1 4 4 | 2.1638 | 41.71 | 2 | 359.8 | 9.8 | 182.7 | 92.4 |
| 2 4 4 | 2.1131 | 42.76 | 2 | 183.5 | 2.4 | 23.2 | 1.4 |
| 1 2 5 | 2.1127 | 42.77 | 2 | 205.0 | 3.0 | 24.8 | 1.6 |
| 2 0 4 | 2.1052 | 42.93 | 2 | 424.0 | 12.8 | 62.0 | 10.1 |
| −2 2 3 | 2.1037 | 42.96 | 2 | 243.4 | 4.2 | 65.2 | 11.2 |
| 2 −2 2 | 2.0998 | 43.04 | 2 | 380.0 | 10.2 | 195.4 | 100.0 |
| 1 −2 3 | 2.0967 | 43.11 | 2 | 192.2 | 2.6 | 25.9 | 1.7 |
| 3 4 2 | 2.0920 | 43.21 | 2 | 188.9 | 2.5 | 18.5 | 0.9 |
| 3 0 −2 | 2.0742 | 43.60 | 2 | 412.2 | 11.6 | 65.6 | 11.0 |
| −1 4 1 | 2.0541 | 44.05 | 2 | 253.4 | 4.3 | 32.4 | 2.6 |
| 1 4 −1 | 2.0537 | 44.06 | 2 | 205.6 | 2.8 | 68.3 | 11.7 |
| −1 4 2 | 2.0480 | 44.19 | 2 | 268.9 | 4.8 | 27.5 | 1.9 |
| 3 2 4 | 2.0448 | 44.26 | 2 | 163.6 | 1.8 | 61.6 | 9.5 |
| 3 4 1 | 2.0442 | 44.27 | 2 | 365.6 | 8.9 | 38.7 | 3.7 |
| 0 4 4 | 2.0366 | 44.45 | 2 | 232.8 | 3.6 | 35.4 | 3.1 |
| 0 4 −1 | 2.0025 | 45.25 | 2 | 295.8 | 5.5 | 46.4 | 5.2 |
| 1 −4 0 | 1.9711 | 46.01 | 2 | 202.2 | 2.5 | 31.2 | 2.3 |
| 2 4 −1 | 1.9510 | 46.51 | 2 | 354.0 | 7.4 | 47.2 | 5.1 |
| 3 2 −2 | 1.9376 | 46.85 | 2 | 502.9 | 14.7 | 152.3 | 52.4 |
| 3 −2 0 | 1.9138 | 47.47 | 2 | 199.9 | 2.3 | 31.5 | 2.2 |
| 1 4 5 | 1.9097 | 47.58 | 2 | 438.0 | 10.8 | 136.6 | 41.1 |
| 2 0 −4 | 1.9089 | 47.60 | 2 | 424.1 | 10.1 | 52.3 | 6.0 |
| 4 2 0 | 1.8708 | 48.63 | 2 | 381.2 | 7.8 | 52.1 | 5.8 |
| −1 2 5 | 1.8608 | 48.91 | 2 | 205.8 | 2.2 | 26.9 | 1.5 |
| −2 2 4 | 1.8534 | 49.12 | 2 | 291.0 | 4.4 | 76.4 | 12.2 |
| 3 −2 1 | 1.8508 | 49.19 | 2 | 317.5 | 5.3 | 43.3 | 3.9 |
| 2 −2 3 | 1.8496 | 49.22 | 2 | 362.3 | 6.8 | 114.4 | 27.2 |
| 0 2 −4 | 1.8445 | 49.37 | 2 | 321.4 | 5.3 | 48.8 | 4.9 |
| 3 0 −3 | 1.8380 | 49.56 | 2 | 208.8 | 2.2 | 28.8 | 1.7 |
| −3 2 2 | 1.8240 | 49.96 | 2 | 214.8 | 2.3 | 35.7 | 2.6 |
| 4 0 0 | 1.8160 | 50.20 | 2 | 307.1 | 4.7 | 40.2 | 3.2 |
| 1 4 −2 | 1.8044 | 50.54 | 2 | 241.4 | 2.9 | 69.1 | 9.5 |
| 3 2 5 | 1.7935 | 50.87 | 2 | 206.7 | 2.1 | 65.6 | 8.5 |
| 1 2 6 | 1.7579 | 51.98 | 2 | 342.2 | 5.4 | 50.0 | 4.7 |
| 4 0 −1 | 1.7506 | 52.21 | 2 | 283.9 | 3.7 | 42.8 | 3.5 |
| 3 4 5 | 1.7494 | 52.25 | 2 | 355.7 | 5.8 | 51.5 | 5.0 |
| 4 4 3 | 1.7442 | 52.42 | 2 | 334.5 | 5.1 | 38.9 | 2.8 |
| 4 2 4 | 1.7087 | 53.59 | 2 | 340.6 | 5.0 | 48.2 | 4.2 |
| −3 2 3 | 1.6976 | 53.97 | 2 | 277.2 | 3.2 | 30.5 | 1.7 |
| 3 2 −3 | 1.6973 | 53.98 | 2 | 183.5 | 1.4 | 60.9 | 6.6 |
| 2 −4 0 | 1.6939 | 54.10 | 2 | 298.4 | 3.7 | 41.4 | 3.1 |
| 1 4 6 | 1.6745 | 54.77 | 2 | 205.0 | 1.7 | 63.9 | 7.1 |
| 2 6 3 | 1.6723 | 54.86 | 2 | 300.0 | 3.7 | 44.5 | 3.4 |
| 2 2 −4 | 1.6670 | 55.04 | 2 | 373.1 | 5.6 | 59.2 | 6.1 |
| 1 6 2 | 1.6635 | 55.17 | 2 | 318.5 | 4.1 | 42.3 | 3.1 |
| 1 −4 2 | 1.6586 | 55.35 | 2 | 261.0 | 2.7 | 39.9 | 2.7 |
| 4 0 3 | 1.6560 | 55.44 | 2 | 290.8 | 3.4 | 45.6 | 3.6 |
| −1 4 5 | 1.6368 | 56.15 | 2 | 248.0 | 2.4 | 30.5 | 1.6 |
| 2 6 4 | 1.6303 | 56.39 | 2 | 250.9 | 2.4 | 36.8 | 2.3 |
| −2 2 5 | 1.6264 | 56.54 | 2 | 275.5 | 2.9 | 86.9 | 12.5 |
| 2 −2 4 | 1.6231 | 56.67 | 2 | 242.8 | 2.2 | 70.8 | 8.3 |
| 0 4 6 | 1.6008 | 57.53 | 2 | 176.0 | 1.1 | 38.8 | 2.4 |
| 1 0 6 | 1.5958 | 57.72 | 2 | 380.8 | 5.3 | 47.3 | 3.6 |
| −1 2 6 | 1.5922 | 57.87 | 2 | 268.5 | 2.6 | 40.6 | 2.6 |
| 3 6 2 | 1.5852 | 58.15 | 2 | 209.4 | 1.6 | 42.0 | 2.8 |
| 1 4 −3 | 1.5832 | 58.23 | 2 | 343.1 | 4.2 | 110.6 | 19.4 |
| 3 2 6 | 1.5726 | 58.66 | 2 | 390.4 | 5.3 | 120.6 | 22.8 |
| −2 4 4 | 1.5620 | 59.10 | 2 | 278.6 | 2.7 | 37.2 | 2.1 |
| 5 2 2 | 1.5469 | 59.73 | 2 | 318.4 | 3.4 | 57.1 | 5.0 |
| 3 6 1 | 1.5323 | 60.36 | 2 | 319.5 | 3.3 | 39.4 | 2.3 |
| 1 6 5 | 1.5313 | 60.40 | 2 | 239.8 | 1.9 | 39.4 | 2.3 |
| 0 6 4 | 1.5291 | 60.50 | 2 | 354.8 | 4.1 | 67.4 | 6.8 |
| 4 4 −1 | 1.5291 | 60.50 | 2 | 321.7 | 3.4 | 49.9 | 3.7 |
| 4 0 4 | 1.5274 | 60.57 | 2 | 260.7 | 2.2 | 44.9 | 3.0 |
| −4 2 1 | 1.5272 | 60.58 | 2 | 300.2 | 2.9 | 40.9 | 2.5 |
| 1 0 −6 | 1.5263 | 60.62 | 2 | 388.4 | 4.9 | 45.8 | 3.1 |
| 2 6 0 | 1.5209 | 60.86 | 2 | 267.4 | 2.3 | 43.2 | 2.8 |
| 3 6 5 | 1.4995 | 61.82 | 2 | 339.7 | 3.6 | 61.7 | 5.5 |
| 3 2 −4 | 1.4913 | 62.20 | 2 | 94.7 | 0.3 | 52.8 | 4.0 |
| 0 6 0 | 1.4754 | 62.94 | 2 | 338.5 | 3.4 | 40.8 | 2.3 |
| 1 4 7 | 1.4731 | 63.05 | 2 | 130.6 | 0.5 | 63.2 | 5.6 |
| −1 4 6 | 1.4716 | 63.13 | 2 | 235.5 | 1.6 | 47.2 | 3.1 |
| 2 4 7 | 1.4712 | 63.15 | 2 | 331.0 | 3.3 | 61.8 | 5.4 |
| 4 6 3 | 1.4683 | 63.29 | 2 | 490.6 | 7.1 | 222.6 | 69.3 |
| 5 4 1 | 1.4619 | 63.59 | 2 | 293.9 | 2.5 | 46.8 | 3.0 |
| 5 0 1 | 1.4595 | 63.71 | 2 | 441.2 | 5.7 | 214.8 | 63.9 |
| −3 4 2 | 1.4574 | 63.81 | 2 | 297.8 | 2.6 | 35.5 | 1.7 |
| −1 6 2 | 1.4488 | 64.24 | 2 | 495.3 | 7.0 | 221.9 | 67.4 |
| −2 2 6 | 1.4333 | 65.02 | 2 | 285.1 | 2.3 | 175.5 | 41.5 |
| 5 0 2 | 1.4332 | 65.02 | 2 | 205.8 | 1.2 | 40.3 | 2.2 |
| 2 −2 5 | 1.4305 | 65.16 | 2 | 166.3 | 0.8 | 62.1 | 5.2 |
| 1 6 6 | 1.4261 | 65.39 | 2 | 275.2 | 2.1 | 46.1 | 2.8 |
| 0 4 7 | 1.4178 | 65.82 | 2 | 278.0 | 2.1 | 44.8 | 2.7 |
| 3 4 −3 | 1.4138 | 66.03 | 2 | 310.9 | 2.6 | 57.3 | 4.3 |
| 3 0 6 | 1.4035 | 66.58 | 2 | 278.0 | 2.0 | 38.7 | 2.0 |
| 1 4 −4 | 1.3968 | 66.94 | 2 | 275.6 | 2.0 | 169.6 | 37.2 |
| 0 4 −4 | 1.3925 | 67.17 | 2 | 207.7 | 1.1 | 39.9 | 2.1 |
| 3 2 7 | 1.3873 | 67.46 | 2 | 221.8 | 1.3 | 156.8 | 31.4 |
| 4 −2 3 | 1.3663 | 68.64 | 2 | 284.2 | 2.0 | 36.8 | 1.7 |
| 5 2 −2 | 1.3514 | 69.50 | 2 | 291.1 | 2.1 | 27.0 | 0.9 |

### Ordering F3-9

DFT's static cell, in P1, has a = 7.638, b = 9.816 and c = 10.287 Å, with α = 66.8°, β = 77.6° and γ = 70.8°. The thermal strain comes from the learned potential's phonons in twelve strained cells. To first order it is the elastic compliance times Σ E·γ/V, where E is a mode's energy with its zero-point part, γ its Grüneisen tensor and V the volume. At 300 K that gives 1.64%, 2.82% and 2.68% along a, b and c. The cell then has a = 7.762, b = 10.092 and c = 10.562 Å, with α = 65.8°, β = 76.8° and γ = 70.5°, which is 6.2% larger in volume. The fractional coordinates are left as DFT's.

#### Thermal motion

An atom of mass m has U = Σ E·e·e*/(m·ω²), averaged over the mesh's wave vectors and summed over the branches, where E is a mode's energy with its zero-point part and e the atom's part of its eigenvector. These come from the learned potential's harmonic phonons, on a mesh of 8×6×6. A finite mesh misses a little of the longest waves' motion. At 300 K the distinct sites have the following, in Å², with B = 8π²U for the mean.

| Element and Wyckoff letter | x | y | z | Least U | Middle | Greatest | Mean U | B |
| --- | --- | --- | --- | --- | --- | --- | --- | --- |
| F a | 0.3301 | 0.1375 | 0.8908 | 0.0192 | 0.0297 | 0.0322 | 0.0270 | 2.13 |
| F a | 0.6662 | 0.2858 | 0.1287 | 0.0181 | 0.0259 | 0.0307 | 0.0249 | 1.97 |
| F a | 0.2942 | 0.3599 | 0.1158 | 0.0191 | 0.0271 | 0.0326 | 0.0263 | 2.07 |
| F a | 0.6169 | 0.0221 | 0.3665 | 0.0175 | 0.0312 | 0.0331 | 0.0273 | 2.15 |
| F a | 0.0880 | 0.6769 | 0.1213 | 0.0128 | 0.0309 | 0.0436 | 0.0291 | 2.30 |
| F a | 0.1239 | 0.4311 | 0.8770 | 0.0144 | 0.0322 | 0.0405 | 0.0290 | 2.29 |
| F a | 0.9058 | 0.7393 | 0.8797 | 0.0174 | 0.0329 | 0.0391 | 0.0298 | 2.35 |
| F a | 0.4331 | 0.3267 | 0.3652 | 0.0129 | 0.0213 | 0.0312 | 0.0218 | 1.72 |
| F a | 0.8755 | 0.4836 | 0.1202 | 0.0151 | 0.0334 | 0.0371 | 0.0285 | 2.25 |
| F a | 0.8254 | 0.2096 | 0.3873 | 0.0143 | 0.0347 | 0.0392 | 0.0294 | 2.32 |
| F a | 0.5034 | 0.8268 | 0.8879 | 0.0116 | 0.0286 | 0.0320 | 0.0241 | 1.90 |
| F a | 0.0303 | 0.4193 | 0.3672 | 0.0183 | 0.0333 | 0.0372 | 0.0296 | 2.34 |
| F a | 0.4684 | 0.5838 | 0.1200 | 0.0132 | 0.0286 | 0.0319 | 0.0246 | 1.94 |
| F a | 0.2179 | 0.6166 | 0.3786 | 0.0175 | 0.0288 | 0.0326 | 0.0263 | 2.08 |
| F a | 0.7591 | 0.2971 | 0.6312 | 0.0186 | 0.0335 | 0.0367 | 0.0296 | 2.34 |
| F a | 0.3619 | 0.3932 | 0.6260 | 0.0180 | 0.0322 | 0.0348 | 0.0283 | 2.24 |
| F a | 0.7159 | 0.0351 | 0.8750 | 0.0188 | 0.0292 | 0.0341 | 0.0274 | 2.16 |
| F a | 0.1720 | 0.2004 | 0.6173 | 0.0174 | 0.0337 | 0.0386 | 0.0299 | 2.36 |
| F a | 0.9640 | 0.9936 | 0.6268 | 0.0115 | 0.0208 | 0.0277 | 0.0200 | 1.58 |
| F a | 0.5572 | 0.0907 | 0.6326 | 0.0173 | 0.0344 | 0.0384 | 0.0300 | 2.37 |
| F a | 0.3220 | 0.6395 | 0.8895 | 0.0188 | 0.0290 | 0.0314 | 0.0264 | 2.08 |
| F a | 0.6660 | 0.7842 | 0.1286 | 0.0180 | 0.0261 | 0.0305 | 0.0248 | 1.96 |
| F a | 0.2855 | 0.8649 | 0.1151 | 0.0190 | 0.0262 | 0.0313 | 0.0255 | 2.01 |
| F a | 0.6151 | 0.5233 | 0.3665 | 0.0175 | 0.0305 | 0.0327 | 0.0269 | 2.12 |
| F a | 0.0803 | 0.1810 | 0.1197 | 0.0133 | 0.0308 | 0.0415 | 0.0285 | 2.25 |
| F a | 0.1279 | 0.9313 | 0.8753 | 0.0140 | 0.0318 | 0.0422 | 0.0293 | 2.31 |
| F a | 0.9067 | 0.2416 | 0.8780 | 0.0174 | 0.0330 | 0.0396 | 0.0300 | 2.37 |
| F a | 0.4339 | 0.8252 | 0.3655 | 0.0129 | 0.0208 | 0.0304 | 0.0214 | 1.69 |
| F a | 0.8754 | 0.9866 | 0.1187 | 0.0151 | 0.0342 | 0.0383 | 0.0292 | 2.30 |
| F a | 0.8251 | 0.7112 | 0.3848 | 0.0142 | 0.0342 | 0.0402 | 0.0295 | 2.33 |
| F a | 0.5025 | 0.3309 | 0.8849 | 0.0117 | 0.0288 | 0.0320 | 0.0242 | 1.91 |
| F a | 0.0320 | 0.9192 | 0.3685 | 0.0185 | 0.0336 | 0.0376 | 0.0299 | 2.36 |
| F a | 0.4687 | 0.0797 | 0.1226 | 0.0132 | 0.0280 | 0.0306 | 0.0239 | 1.89 |
| F a | 0.2181 | 0.1158 | 0.3773 | 0.0174 | 0.0282 | 0.0338 | 0.0265 | 2.09 |
| F a | 0.7608 | 0.7981 | 0.6312 | 0.0188 | 0.0337 | 0.0360 | 0.0295 | 2.33 |
| F a | 0.3656 | 0.8940 | 0.6250 | 0.0183 | 0.0313 | 0.0348 | 0.0282 | 2.22 |
| F a | 0.7156 | 0.5360 | 0.8730 | 0.0186 | 0.0281 | 0.0350 | 0.0272 | 2.15 |
| F a | 0.1734 | 0.6996 | 0.6189 | 0.0172 | 0.0327 | 0.0379 | 0.0293 | 2.31 |
| F a | 0.9612 | 0.4939 | 0.6262 | 0.0115 | 0.0210 | 0.0283 | 0.0203 | 1.60 |
| F a | 0.5577 | 0.5921 | 0.6296 | 0.0174 | 0.0340 | 0.0393 | 0.0302 | 2.39 |
| Sb a | 0.2762 | 0.7598 | 0.0015 | 0.0115 | 0.0130 | 0.0184 | 0.0143 | 1.13 |
| Ta a | 0.2674 | 0.2608 | 0.0023 | 0.0118 | 0.0138 | 0.0183 | 0.0146 | 1.16 |
| Bi a | 0.6801 | 0.3941 | 0.2494 | 0.0124 | 0.0140 | 0.0173 | 0.0146 | 1.15 |
| Bi a | 0.7318 | 0.9151 | 0.7559 | 0.0112 | 0.0163 | 0.0176 | 0.0150 | 1.19 |
| Bi a | 0.1948 | 0.4081 | 0.4965 | 0.0113 | 0.0170 | 0.0177 | 0.0153 | 1.21 |
| Bi a | 0.6802 | 0.8959 | 0.2462 | 0.0126 | 0.0140 | 0.0170 | 0.0145 | 1.15 |
| Bi a | 0.7272 | 0.4148 | 0.7559 | 0.0112 | 0.0165 | 0.0173 | 0.0150 | 1.18 |
| Bi a | 0.1988 | 0.9063 | 0.4971 | 0.0113 | 0.0169 | 0.0180 | 0.0154 | 1.22 |

| T (K) | Mean U of F | Mean U of Sb | Mean U of Ta | Mean U of Bi |
| --- | --- | --- | --- | --- |
| 0 | 0.0052 | 0.0014 | 0.0013 | 0.0013 |
| 100 | 0.0105 | 0.0050 | 0.0051 | 0.0051 |
| 200 | 0.0186 | 0.0096 | 0.0098 | 0.0100 |
| 300 | 0.0271 | 0.0143 | 0.0146 | 0.0150 |
| 400 | 0.0357 | 0.0190 | 0.0195 | 0.0199 |
| 600 | 0.0532 | 0.0284 | 0.0291 | 0.0299 |
| 900 | 0.0795 | 0.0425 | 0.0437 | 0.0448 |

#### The strongest X-ray line, worked through

For 1 0 2, d = 4.2111 Å, so 2θ = 21.08° and sin θ/λ = 0.1187 per Å. Each element's sum is over its atoms in the calculated cell of 48, and holds their phases and thermal factors.

| Element | f (electrons) | Sum, real part | Imaginary part |
| --- | --- | --- | --- |
| F | 8.05 | 0.074 | 0.449 |
| Sb | 46.07 | −0.180 | 0.968 |
| Ta | 67.47 | −0.135 | 0.975 |
| Bi | 76.99 | 1.711 | 5.544 |

Adding f times each sum gives |F| = 552.9 electrons. The line's strength is |F|² times the number of equivalent reflections, 2, times the Lorentz and polarisation factor (1 + cos²2θ)/(sin²θ·cos θ) = 56.9. Neutrons have the same form without the factor 1 + cos²2θ.

#### Lines

From 2θ = 3.1° to 70°, 203 distinct reflections reach 1% of the strongest for X-rays or for neutrons. These are the 150 strongest. Reflections that overlap are listed apart.

| h k l | d (Å) | 2θ (°) | Equivalents | X-ray F (electrons) | X-ray strength (strongest = 100) | Neutron F (fm) | Neutron strength (strongest = 100) |
| --- | --- | --- | --- | --- | --- | --- | --- |
| 1 0 0 | 7.2740 | 12.16 | 2 | 66.5 | 4.5 | 10.2 | 3.0 |
| 1 0 1 | 6.1132 | 14.48 | 2 | 127.0 | 11.4 | 16.2 | 5.4 |
| 1 2 1 | 4.7815 | 18.54 | 2 | 254.0 | 27.5 | 30.2 | 11.6 |
| 0 2 1 | 4.7284 | 18.75 | 2 | 179.6 | 13.4 | 23.1 | 6.6 |
| 0 2 0 | 4.4312 | 20.02 | 2 | 440.2 | 70.5 | 48.5 | 25.7 |
| 1 2 0 | 4.3450 | 20.42 | 2 | 165.9 | 9.6 | 18.0 | 3.4 |
| 1 2 2 | 4.2151 | 21.06 | 2 | 472.4 | 73.1 | 52.9 | 27.7 |
| 1 0 2 | 4.2111 | 21.08 | 2 | 552.9 | 100.0 | 63.3 | 39.6 |
| 0 2 2 | 4.0723 | 21.81 | 2 | 209.1 | 13.3 | 25.1 | 5.8 |
| 1 0 −2 | 3.8206 | 23.26 | 2 | 555.3 | 82.2 | 66.3 | 35.8 |
| 2 0 0 | 3.6370 | 24.46 | 2 | 502.6 | 60.6 | 54.3 | 21.9 |
| 0 2 −1 | 3.5600 | 24.99 | 2 | 231.6 | 12.3 | 26.1 | 4.8 |
| 2 0 1 | 3.5261 | 25.24 | 2 | 106.9 | 2.6 | 15.0 | 1.6 |
| −1 2 1 | 3.4604 | 25.72 | 2 | 232.6 | 11.7 | 28.7 | 5.5 |
| 1 2 −1 | 3.4508 | 25.80 | 2 | 121.7 | 3.2 | 15.5 | 1.6 |
| 1 −2 0 | 3.3964 | 26.22 | 2 | 227.6 | 10.7 | 28.2 | 5.2 |
| 2 2 2 | 3.3321 | 26.73 | 2 | 124.2 | 3.1 | 17.0 | 1.8 |
| 2 0 −1 | 3.2872 | 27.10 | 2 | 190.7 | 7.0 | 30.0 | 5.5 |
| 2 2 0 | 3.2825 | 27.14 | 2 | 475.4 | 43.5 | 54.5 | 18.0 |
| 0 2 3 | 3.2001 | 27.86 | 2 | 239.9 | 10.5 | 25.4 | 3.7 |
| −1 2 2 | 3.1294 | 28.50 | 2 | 373.5 | 24.2 | 44.4 | 10.9 |
| 1 −2 1 | 2.9930 | 29.83 | 2 | 242.9 | 9.3 | 31.6 | 5.1 |
| 2 2 3 | 2.8706 | 31.13 | 2 | 225.0 | 7.3 | 26.6 | 3.3 |
| 2 2 −1 | 2.8078 | 31.85 | 2 | 203.7 | 5.7 | 21.8 | 2.1 |
| 0 2 −2 | 2.7879 | 32.08 | 2 | 192.3 | 5.0 | 27.8 | 3.4 |
| 1 2 −2 | 2.7041 | 33.10 | 2 | 422.8 | 22.5 | 44.1 | 8.1 |
| −1 2 3 | 2.6491 | 33.81 | 2 | 194.4 | 4.5 | 19.6 | 1.5 |
| 1 2 4 | 2.6109 | 34.32 | 2 | 143.0 | 2.4 | 9.5 | 0.3 |
| 3 2 1 | 2.5387 | 35.33 | 2 | 160.4 | 2.8 | 21.5 | 1.7 |
| 2 0 3 | 2.5366 | 35.36 | 2 | 194.6 | 4.1 | 25.3 | 2.4 |
| 0 2 4 | 2.5256 | 35.52 | 2 | 376.5 | 15.3 | 39.4 | 5.7 |
| 1 4 2 | 2.5155 | 35.66 | 2 | 218.9 | 5.1 | 13.9 | 0.7 |
| 1 −2 2 | 2.5129 | 35.70 | 2 | 337.7 | 12.2 | 37.3 | 5.1 |
| −2 2 1 | 2.4992 | 35.90 | 2 | 181.7 | 3.5 | 41.1 | 6.1 |
| 2 −2 0 | 2.4981 | 35.92 | 2 | 258.2 | 7.0 | 13.4 | 0.6 |
| 3 2 2 | 2.4872 | 36.08 | 2 | 317.0 | 10.5 | 46.8 | 7.8 |
| 1 4 1 | 2.4801 | 36.19 | 2 | 239.1 | 5.9 | 44.6 | 7.0 |
| 3 2 0 | 2.4222 | 37.09 | 2 | 94.0 | 0.9 | 61.2 | 12.7 |
| 3 0 1 | 2.4119 | 37.25 | 2 | 256.2 | 6.4 | 34.4 | 4.0 |
| 0 0 4 | 2.3959 | 37.51 | 2 | 255.1 | 6.2 | 142.3 | 67.2 |
| 2 2 4 | 2.3944 | 37.53 | 2 | 408.4 | 16.0 | 41.4 | 5.7 |
| 2 4 2 | 2.3908 | 37.59 | 2 | 170.0 | 2.8 | 12.8 | 0.5 |
| 1 4 3 | 2.3887 | 37.63 | 2 | 41.8 | 0.2 | 42.6 | 6.0 |
| 0 4 2 | 2.3642 | 38.03 | 2 | 199.0 | 3.7 | 18.2 | 1.1 |
| −2 2 2 | 2.3458 | 38.34 | 2 | 15.3 | 0.0 | 151.5 | 73.2 |
| 2 −2 1 | 2.3430 | 38.39 | 2 | 116.6 | 1.2 | 28.9 | 2.7 |
| 1 4 0 | 2.3008 | 39.12 | 2 | 10.6 | 0.0 | 147.0 | 66.4 |
| 2 4 3 | 2.2993 | 39.15 | 2 | 359.7 | 11.3 | 37.0 | 4.2 |
| 3 2 3 | 2.2947 | 39.23 | 2 | 68.6 | 0.4 | 149.0 | 67.9 |
| 3 0 2 | 2.2618 | 39.82 | 2 | 379.7 | 12.1 | 42.2 | 5.3 |
| 0 4 3 | 2.2407 | 40.21 | 2 | 284.8 | 6.7 | 27.1 | 2.2 |
| 0 2 −3 | 2.2350 | 40.32 | 2 | 162.7 | 2.2 | 11.7 | 0.4 |
| 0 4 0 | 2.2156 | 40.69 | 2 | 290.2 | 6.7 | 31.9 | 2.9 |
| −1 2 4 | 2.2106 | 40.79 | 2 | 184.4 | 2.7 | 11.7 | 0.4 |
| 3 2 −1 | 2.1952 | 41.08 | 2 | 264.4 | 5.5 | 166.0 | 77.6 |
| 1 2 −3 | 2.1754 | 41.48 | 2 | 188.1 | 2.7 | 20.3 | 1.1 |
| 2 4 0 | 2.1725 | 41.53 | 2 | 259.2 | 5.1 | 34.6 | 3.3 |
| 1 4 4 | 2.1603 | 41.78 | 2 | 361.5 | 9.8 | 184.3 | 92.9 |
| 1 2 5 | 2.1102 | 42.82 | 2 | 215.6 | 3.3 | 28.1 | 2.1 |
| 2 4 4 | 2.1076 | 42.88 | 2 | 240.0 | 4.1 | 31.4 | 2.6 |
| −2 2 3 | 2.1076 | 42.88 | 2 | 225.4 | 3.6 | 60.8 | 9.7 |
| 2 0 4 | 2.1055 | 42.92 | 2 | 423.8 | 12.7 | 61.3 | 9.8 |
| 2 −2 2 | 2.1042 | 42.95 | 2 | 386.5 | 10.6 | 196.0 | 100.0 |
| 1 −2 3 | 2.0995 | 43.05 | 2 | 183.4 | 2.4 | 26.0 | 1.8 |
| 3 4 2 | 2.0866 | 43.33 | 2 | 245.5 | 4.2 | 28.5 | 2.1 |
| 3 0 −2 | 2.0770 | 43.54 | 2 | 410.4 | 11.6 | 65.1 | 10.8 |
| −1 4 1 | 2.0582 | 43.96 | 2 | 213.6 | 3.1 | 25.7 | 1.7 |
| 1 4 −1 | 2.0542 | 44.05 | 2 | 165.7 | 1.8 | 57.1 | 8.1 |
| −1 4 2 | 2.0516 | 44.11 | 2 | 317.1 | 6.7 | 37.5 | 3.5 |
| 3 2 4 | 2.0415 | 44.34 | 2 | 109.8 | 0.8 | 54.4 | 7.3 |
| 3 4 1 | 2.0400 | 44.37 | 2 | 348.7 | 8.0 | 35.9 | 3.2 |
| 0 4 4 | 2.0362 | 44.46 | 2 | 283.8 | 5.3 | 42.5 | 4.4 |
| 0 4 −1 | 2.0049 | 45.19 | 2 | 268.6 | 4.6 | 44.5 | 4.7 |
| 1 −4 0 | 1.9752 | 45.91 | 2 | 201.4 | 2.5 | 30.6 | 2.2 |
| 2 4 −1 | 1.9499 | 46.54 | 2 | 330.8 | 6.5 | 42.7 | 4.1 |
| 3 2 −2 | 1.9376 | 46.85 | 2 | 517.2 | 15.6 | 157.8 | 55.8 |
| 3 −2 0 | 1.9188 | 47.34 | 2 | 205.9 | 2.4 | 33.2 | 2.4 |
| 2 0 −4 | 1.9103 | 47.56 | 2 | 422.4 | 10.0 | 53.1 | 6.1 |
| 1 4 5 | 1.9068 | 47.65 | 2 | 414.2 | 9.6 | 131.9 | 37.8 |
| 4 2 0 | 1.8703 | 48.64 | 2 | 387.3 | 8.0 | 53.6 | 6.0 |
| −2 2 4 | 1.8559 | 49.04 | 2 | 334.3 | 5.9 | 87.6 | 15.9 |
| 3 −2 1 | 1.8554 | 49.06 | 2 | 288.2 | 4.4 | 37.5 | 2.9 |
| 2 −2 3 | 1.8527 | 49.14 | 2 | 337.9 | 6.0 | 114.0 | 26.8 |
| 0 2 −4 | 1.8459 | 49.33 | 2 | 345.9 | 6.2 | 52.0 | 5.5 |
| 3 0 −3 | 1.8401 | 49.50 | 2 | 204.7 | 2.2 | 27.6 | 1.6 |
| 4 2 3 | 1.8372 | 49.58 | 2 | 208.1 | 2.2 | 34.4 | 2.4 |
| −3 2 2 | 1.8284 | 49.83 | 2 | 264.9 | 3.6 | 41.4 | 3.5 |
| 4 0 0 | 1.8185 | 50.12 | 2 | 308.6 | 4.8 | 41.3 | 3.4 |
| 1 4 −2 | 1.8052 | 50.52 | 2 | 300.7 | 4.4 | 84.6 | 14.1 |
| 3 2 5 | 1.7910 | 50.95 | 2 | 236.3 | 2.7 | 73.2 | 10.4 |
| 1 −2 4 | 1.7758 | 51.42 | 2 | 184.8 | 1.6 | 33.6 | 2.2 |
| 1 2 6 | 1.7562 | 52.03 | 2 | 356.5 | 5.8 | 53.2 | 5.3 |
| 4 0 −1 | 1.7531 | 52.13 | 2 | 281.9 | 3.6 | 44.6 | 3.7 |
| 3 4 5 | 1.7447 | 52.40 | 2 | 344.7 | 5.4 | 50.4 | 4.7 |
| 4 4 3 | 1.7399 | 52.56 | 2 | 329.5 | 4.9 | 41.0 | 3.1 |
| 3 −2 2 | 1.7377 | 52.63 | 2 | 239.8 | 2.6 | 32.0 | 1.9 |
| 4 2 4 | 1.7068 | 53.66 | 2 | 343.0 | 5.0 | 47.2 | 4.0 |
| −3 2 3 | 1.7011 | 53.85 | 2 | 251.8 | 2.7 | 29.3 | 1.5 |
| 2 −4 0 | 1.6982 | 53.95 | 2 | 333.9 | 4.7 | 47.2 | 4.0 |
| 3 2 −3 | 1.6977 | 53.97 | 2 | 189.6 | 1.5 | 50.6 | 4.5 |
| 1 4 6 | 1.6722 | 54.86 | 2 | 249.6 | 2.5 | 64.4 | 7.1 |
| 2 6 3 | 1.6694 | 54.96 | 2 | 290.9 | 3.4 | 44.6 | 3.4 |
| 2 2 −4 | 1.6676 | 55.02 | 2 | 387.9 | 6.1 | 62.5 | 6.7 |
| 1 6 2 | 1.6629 | 55.19 | 2 | 326.7 | 4.3 | 42.6 | 3.1 |
| 1 −4 2 | 1.6616 | 55.24 | 2 | 294.4 | 3.5 | 40.2 | 2.8 |
| 4 0 3 | 1.6574 | 55.39 | 2 | 286.4 | 3.3 | 44.4 | 3.3 |
| 4 4 0 | 1.6412 | 55.98 | 2 | 244.5 | 2.3 | 38.0 | 2.4 |
| −2 2 5 | 1.6281 | 56.48 | 2 | 243.9 | 2.3 | 79.8 | 10.5 |
| 2 6 4 | 1.6271 | 56.51 | 2 | 262.4 | 2.6 | 38.4 | 2.4 |
| 2 −2 4 | 1.6253 | 56.58 | 2 | 274.0 | 2.8 | 65.7 | 7.1 |
| 1 6 1 | 1.6153 | 56.96 | 2 | 217.4 | 1.8 | 37.1 | 2.2 |
| 0 4 6 | 1.6001 | 57.56 | 2 | 174.3 | 1.1 | 36.9 | 2.2 |
| 1 0 6 | 1.5958 | 57.72 | 2 | 379.2 | 5.2 | 46.1 | 3.4 |
| −1 2 6 | 1.5926 | 57.85 | 2 | 293.7 | 3.1 | 46.6 | 3.4 |
| 1 4 −3 | 1.5841 | 58.19 | 2 | 314.9 | 3.5 | 102.3 | 16.4 |
| 3 6 2 | 1.5820 | 58.28 | 2 | 224.9 | 1.8 | 44.9 | 3.2 |
| 3 4 −2 | 1.5758 | 58.53 | 2 | 235.5 | 1.9 | 36.6 | 2.1 |
| 3 2 6 | 1.5707 | 58.74 | 2 | 397.9 | 5.5 | 122.5 | 23.3 |
| −2 4 4 | 1.5647 | 58.98 | 2 | 311.7 | 3.4 | 39.8 | 2.4 |
| 5 2 2 | 1.5463 | 59.75 | 2 | 317.4 | 3.4 | 57.2 | 4.9 |
| −4 2 1 | 1.5309 | 60.42 | 2 | 273.7 | 2.5 | 35.2 | 1.8 |
| 3 6 1 | 1.5299 | 60.46 | 2 | 310.5 | 3.1 | 39.6 | 2.3 |
| 1 6 5 | 1.5296 | 60.47 | 2 | 228.0 | 1.7 | 37.2 | 2.1 |
| 0 6 4 | 1.5295 | 60.48 | 2 | 361.2 | 4.3 | 67.6 | 6.8 |
| 4 0 4 | 1.5283 | 60.53 | 2 | 262.0 | 2.2 | 44.6 | 2.9 |
| 4 4 −1 | 1.5278 | 60.56 | 2 | 306.8 | 3.1 | 44.3 | 2.9 |
| 1 0 −6 | 1.5267 | 60.60 | 2 | 385.5 | 4.8 | 45.6 | 3.1 |
| 2 6 0 | 1.5200 | 60.90 | 2 | 279.1 | 2.5 | 47.8 | 3.3 |
| 3 6 5 | 1.4955 | 62.01 | 2 | 330.1 | 3.4 | 59.8 | 5.1 |
| 3 2 −4 | 1.4918 | 62.18 | 2 | 59.0 | 0.1 | 59.7 | 5.1 |
| 0 6 0 | 1.4771 | 62.87 | 2 | 345.6 | 3.6 | 43.7 | 2.7 |
| −1 4 6 | 1.4722 | 63.10 | 2 | 270.7 | 2.2 | 49.2 | 3.4 |
| 1 4 7 | 1.4713 | 63.14 | 2 | 109.6 | 0.4 | 65.5 | 6.0 |
| 2 4 7 | 1.4685 | 63.28 | 2 | 317.2 | 3.0 | 60.1 | 5.0 |
| 4 6 3 | 1.4644 | 63.47 | 2 | 482.2 | 6.8 | 221.3 | 67.5 |
| 5 0 1 | 1.4614 | 63.62 | 2 | 436.9 | 5.6 | 213.4 | 62.6 |
| −3 4 2 | 1.4613 | 63.63 | 2 | 326.6 | 3.1 | 40.7 | 2.3 |
| 5 4 1 | 1.4599 | 63.69 | 2 | 286.5 | 2.4 | 42.6 | 2.5 |
| −1 6 2 | 1.4511 | 64.12 | 2 | 499.4 | 7.2 | 222.5 | 67.3 |
| 5 0 2 | 1.4348 | 64.94 | 2 | 214.8 | 1.3 | 44.7 | 2.7 |
| −2 2 6 | 1.4344 | 64.96 | 2 | 286.7 | 2.3 | 175.2 | 41.0 |
| 2 −2 5 | 1.4321 | 65.08 | 2 | 156.2 | 0.7 | 67.0 | 6.0 |
| 1 6 6 | 1.4244 | 65.47 | 2 | 285.4 | 2.2 | 48.2 | 3.1 |
| 0 4 7 | 1.4171 | 65.85 | 2 | 257.4 | 1.8 | 46.4 | 2.8 |
| 3 4 −3 | 1.4136 | 66.04 | 2 | 295.6 | 2.4 | 57.3 | 4.3 |
| 3 0 6 | 1.4037 | 66.57 | 2 | 280.0 | 2.1 | 40.3 | 2.1 |
| 1 4 −4 | 1.3976 | 66.89 | 2 | 277.8 | 2.0 | 172.0 | 37.9 |
| 0 4 −4 | 1.3940 | 67.09 | 2 | 242.0 | 1.5 | 40.5 | 2.1 |
| 3 2 7 | 1.3858 | 67.54 | 2 | 208.1 | 1.1 | 154.5 | 30.2 |
| 5 4 5 | 1.3695 | 68.45 | 2 | 272.8 | 1.9 | 42.5 | 2.2 |

### Ordering F3-1

DFT's static cell, in P1, has a = 7.647, b = 9.822 and c = 10.302 Å, with α = 66.7°, β = 77.5° and γ = 70.6°. The thermal strain comes from the learned potential's phonons in twelve strained cells. To first order it is the elastic compliance times Σ E·γ/V, where E is a mode's energy with its zero-point part, γ its Grüneisen tensor and V the volume. At 300 K that gives 1.62%, 2.85% and 2.63% along a, b and c. The cell then has a = 7.770, b = 10.101 and c = 10.572 Å, with α = 65.7°, β = 76.7° and γ = 70.2°, which is 6.2% larger in volume. The fractional coordinates are left as DFT's.

#### Thermal motion

An atom of mass m has U = Σ E·e·e*/(m·ω²), averaged over the mesh's wave vectors and summed over the branches, where E is a mode's energy with its zero-point part and e the atom's part of its eigenvector. These come from the learned potential's harmonic phonons, on a mesh of 8×6×6. A finite mesh misses a little of the longest waves' motion. At 300 K the distinct sites have the following, in Å², with B = 8π²U for the mean.

| Element and Wyckoff letter | x | y | z | Least U | Middle | Greatest | Mean U | B |
| --- | --- | --- | --- | --- | --- | --- | --- | --- |
| F a | 0.3361 | 0.1340 | 0.8931 | 0.0192 | 0.0285 | 0.0321 | 0.0266 | 2.10 |
| F a | 0.6713 | 0.2827 | 0.1286 | 0.0188 | 0.0259 | 0.0308 | 0.0252 | 1.99 |
| F a | 0.3001 | 0.3550 | 0.1177 | 0.0191 | 0.0269 | 0.0327 | 0.0262 | 2.07 |
| F a | 0.6183 | 0.0155 | 0.3590 | 0.0181 | 0.0308 | 0.0329 | 0.0273 | 2.15 |
| F a | 0.0704 | 0.6686 | 0.1287 | 0.0132 | 0.0318 | 0.0425 | 0.0292 | 2.30 |
| F a | 0.1257 | 0.4301 | 0.8786 | 0.0149 | 0.0311 | 0.0388 | 0.0282 | 2.23 |
| F a | 0.9125 | 0.7422 | 0.8776 | 0.0168 | 0.0342 | 0.0410 | 0.0307 | 2.42 |
| F a | 0.4348 | 0.3225 | 0.3669 | 0.0128 | 0.0212 | 0.0304 | 0.0214 | 1.69 |
| F a | 0.8791 | 0.4802 | 0.1216 | 0.0148 | 0.0339 | 0.0395 | 0.0294 | 2.32 |
| F a | 0.8286 | 0.2060 | 0.3859 | 0.0138 | 0.0349 | 0.0419 | 0.0302 | 2.38 |
| F a | 0.5100 | 0.8294 | 0.8839 | 0.0116 | 0.0287 | 0.0335 | 0.0246 | 1.94 |
| F a | 0.0278 | 0.4189 | 0.3706 | 0.0188 | 0.0314 | 0.0388 | 0.0297 | 2.34 |
| F a | 0.4734 | 0.5770 | 0.1241 | 0.0128 | 0.0297 | 0.0318 | 0.0247 | 1.95 |
| F a | 0.2191 | 0.6151 | 0.3770 | 0.0168 | 0.0299 | 0.0332 | 0.0267 | 2.11 |
| F a | 0.7598 | 0.2956 | 0.6328 | 0.0189 | 0.0331 | 0.0372 | 0.0297 | 2.35 |
| F a | 0.3603 | 0.3927 | 0.6279 | 0.0188 | 0.0318 | 0.0341 | 0.0282 | 2.23 |
| F a | 0.7175 | 0.0364 | 0.8732 | 0.0196 | 0.0274 | 0.0338 | 0.0269 | 2.13 |
| F a | 0.1735 | 0.1992 | 0.6182 | 0.0166 | 0.0327 | 0.0385 | 0.0292 | 2.31 |
| F a | 0.9674 | 0.9943 | 0.6253 | 0.0114 | 0.0209 | 0.0262 | 0.0195 | 1.54 |
| F a | 0.5627 | 0.0930 | 0.6282 | 0.0168 | 0.0337 | 0.0401 | 0.0302 | 2.38 |
| F a | 0.3185 | 0.6358 | 0.8827 | 0.0187 | 0.0295 | 0.0310 | 0.0264 | 2.08 |
| F a | 0.6570 | 0.7903 | 0.1336 | 0.0181 | 0.0249 | 0.0304 | 0.0245 | 1.93 |
| F a | 0.2758 | 0.8698 | 0.1229 | 0.0185 | 0.0274 | 0.0322 | 0.0260 | 2.06 |
| F a | 0.6179 | 0.5167 | 0.3702 | 0.0182 | 0.0317 | 0.0333 | 0.0277 | 2.19 |
| F a | 0.0873 | 0.1779 | 0.1193 | 0.0134 | 0.0310 | 0.0391 | 0.0278 | 2.20 |
| F a | 0.1166 | 0.9491 | 0.8643 | 0.0138 | 0.0338 | 0.0415 | 0.0297 | 2.34 |
| F a | 0.9108 | 0.2422 | 0.8777 | 0.0179 | 0.0339 | 0.0386 | 0.0301 | 2.38 |
| F a | 0.4394 | 0.8290 | 0.3594 | 0.0128 | 0.0213 | 0.0302 | 0.0214 | 1.69 |
| F a | 0.8573 | 0.9773 | 0.1267 | 0.0148 | 0.0328 | 0.0380 | 0.0285 | 2.25 |
| F a | 0.8129 | 0.7236 | 0.3728 | 0.0144 | 0.0325 | 0.0405 | 0.0291 | 2.30 |
| F a | 0.5058 | 0.3292 | 0.8852 | 0.0118 | 0.0282 | 0.0319 | 0.0240 | 1.89 |
| F a | 0.0358 | 0.9223 | 0.3660 | 0.0187 | 0.0337 | 0.0362 | 0.0295 | 2.33 |
| F a | 0.4753 | 0.0730 | 0.1262 | 0.0135 | 0.0271 | 0.0313 | 0.0239 | 1.89 |
| F a | 0.2242 | 0.1168 | 0.3766 | 0.0174 | 0.0274 | 0.0338 | 0.0262 | 2.07 |
| F a | 0.7654 | 0.7979 | 0.6311 | 0.0196 | 0.0344 | 0.0379 | 0.0306 | 2.42 |
| F a | 0.3693 | 0.8907 | 0.6242 | 0.0183 | 0.0320 | 0.0344 | 0.0282 | 2.23 |
| F a | 0.7134 | 0.5356 | 0.8736 | 0.0188 | 0.0288 | 0.0351 | 0.0276 | 2.18 |
| F a | 0.1767 | 0.7003 | 0.6144 | 0.0174 | 0.0329 | 0.0379 | 0.0294 | 2.32 |
| F a | 0.9631 | 0.4942 | 0.6250 | 0.0117 | 0.0211 | 0.0314 | 0.0214 | 1.69 |
| F a | 0.5616 | 0.5922 | 0.6281 | 0.0175 | 0.0357 | 0.0398 | 0.0310 | 2.45 |
| Sb a | 0.6674 | 0.8968 | 0.2454 | 0.0122 | 0.0145 | 0.0179 | 0.0149 | 1.17 |
| Ta a | 0.2720 | 0.2601 | 0.0016 | 0.0119 | 0.0142 | 0.0180 | 0.0147 | 1.16 |
| Bi a | 0.6821 | 0.3917 | 0.2491 | 0.0120 | 0.0138 | 0.0179 | 0.0146 | 1.15 |
| Bi a | 0.2625 | 0.7631 | 0.0012 | 0.0119 | 0.0126 | 0.0176 | 0.0140 | 1.11 |
| Bi a | 0.7333 | 0.9162 | 0.7547 | 0.0110 | 0.0158 | 0.0185 | 0.0151 | 1.19 |
| Bi a | 0.1980 | 0.4061 | 0.4961 | 0.0111 | 0.0166 | 0.0182 | 0.0153 | 1.21 |
| Bi a | 0.7309 | 0.4147 | 0.7550 | 0.0112 | 0.0166 | 0.0180 | 0.0153 | 1.20 |
| Bi a | 0.2001 | 0.9084 | 0.4957 | 0.0113 | 0.0168 | 0.0180 | 0.0154 | 1.22 |

| T (K) | Mean U of F | Mean U of Sb | Mean U of Ta | Mean U of Bi |
| --- | --- | --- | --- | --- |
| 0 | 0.0052 | 0.0015 | 0.0013 | 0.0013 |
| 100 | 0.0105 | 0.0052 | 0.0051 | 0.0051 |
| 200 | 0.0186 | 0.0100 | 0.0099 | 0.0100 |
| 300 | 0.0272 | 0.0149 | 0.0147 | 0.0149 |
| 400 | 0.0359 | 0.0198 | 0.0196 | 0.0199 |
| 600 | 0.0534 | 0.0296 | 0.0293 | 0.0298 |
| 900 | 0.0797 | 0.0444 | 0.0439 | 0.0447 |

#### The strongest X-ray line, worked through

For 1 0 2, d = 4.2102 Å, so 2θ = 21.08° and sin θ/λ = 0.1188 per Å. Each element's sum is over its atoms in the calculated cell of 48, and holds their phases and thermal factors.

| Element | f (electrons) | Sum, real part | Imaginary part |
| --- | --- | --- | --- |
| F | 8.04 | 0.081 | 0.464 |
| Sb | 46.07 | 0.536 | 0.825 |
| Ta | 67.47 | −0.155 | 0.972 |
| Bi | 76.99 | 1.138 | 5.660 |

Adding f times each sum gives |F| = 552.7 electrons. The line's strength is |F|² times the number of equivalent reflections, 2, times the Lorentz and polarisation factor (1 + cos²2θ)/(sin²θ·cos θ) = 56.8. Neutrons have the same form without the factor 1 + cos²2θ.

#### Lines

From 2θ = 3.1° to 70°, 204 distinct reflections reach 1% of the strongest for X-rays or for neutrons. These are the 150 strongest. Reflections that overlap are listed apart.

| h k l | d (Å) | 2θ (°) | Equivalents | X-ray F (electrons) | X-ray strength (strongest = 100) | Neutron F (fm) | Neutron strength (strongest = 100) |
| --- | --- | --- | --- | --- | --- | --- | --- |
| 1 0 0 | 7.2713 | 12.16 | 2 | 56.2 | 3.2 | 9.8 | 2.8 |
| 1 0 1 | 6.1113 | 14.48 | 2 | 129.6 | 11.9 | 16.7 | 5.8 |
| 1 2 1 | 4.7910 | 18.50 | 2 | 252.1 | 27.2 | 31.5 | 12.9 |
| 0 2 1 | 4.7266 | 18.76 | 2 | 224.1 | 20.9 | 24.8 | 7.8 |
| 0 2 0 | 4.4265 | 20.04 | 2 | 415.8 | 62.9 | 47.7 | 25.3 |
| 1 2 0 | 4.3492 | 20.40 | 2 | 171.7 | 10.3 | 18.2 | 3.6 |
| 1 2 2 | 4.2242 | 21.01 | 2 | 452.9 | 67.6 | 51.3 | 26.7 |
| 1 0 2 | 4.2102 | 21.08 | 2 | 552.7 | 100.0 | 63.4 | 40.5 |
| 0 2 2 | 4.0736 | 21.80 | 2 | 210.6 | 13.5 | 24.6 | 5.7 |
| 1 0 −2 | 3.8203 | 23.26 | 2 | 554.8 | 82.1 | 66.2 | 36.4 |
| 2 0 0 | 3.6357 | 24.46 | 2 | 501.7 | 60.4 | 54.6 | 22.5 |
| 0 2 −1 | 3.5559 | 25.02 | 2 | 237.3 | 12.9 | 27.0 | 5.3 |
| 2 2 1 | 3.5312 | 25.20 | 2 | 145.3 | 4.8 | 16.9 | 2.0 |
| 2 0 1 | 3.5248 | 25.25 | 2 | 100.2 | 2.3 | 13.6 | 1.3 |
| −1 2 1 | 3.4548 | 25.77 | 2 | 238.5 | 12.2 | 28.0 | 5.3 |
| 1 2 −1 | 3.4515 | 25.79 | 2 | 174.9 | 6.6 | 18.6 | 2.4 |
| 1 −2 0 | 3.3897 | 26.27 | 2 | 224.5 | 10.4 | 28.9 | 5.5 |
| 2 2 2 | 3.3399 | 26.67 | 2 | 146.0 | 4.3 | 16.9 | 1.8 |
| 1 2 3 | 3.3279 | 26.77 | 2 | 147.4 | 4.3 | 15.9 | 1.6 |
| 2 2 0 | 3.2876 | 27.10 | 2 | 459.9 | 40.9 | 53.4 | 17.7 |
| 2 0 −1 | 3.2863 | 27.11 | 2 | 195.7 | 7.4 | 29.2 | 5.3 |
| 0 2 3 | 3.2019 | 27.84 | 2 | 239.5 | 10.5 | 25.6 | 3.9 |
| −1 2 2 | 3.1263 | 28.53 | 2 | 343.9 | 20.5 | 43.7 | 10.7 |
| 1 −2 1 | 2.9873 | 29.89 | 2 | 279.2 | 12.2 | 34.6 | 6.2 |
| 2 2 3 | 2.8763 | 31.07 | 2 | 209.6 | 6.4 | 25.7 | 3.2 |
| 2 2 −1 | 2.8102 | 31.82 | 2 | 193.3 | 5.1 | 20.8 | 2.0 |
| 0 2 −2 | 2.7852 | 32.11 | 2 | 187.9 | 4.8 | 27.4 | 3.4 |
| 1 2 −2 | 2.7038 | 33.11 | 2 | 400.9 | 20.2 | 40.6 | 7.0 |
| −1 2 3 | 2.6480 | 33.82 | 2 | 234.8 | 6.6 | 24.0 | 2.4 |
| 1 2 4 | 2.6142 | 34.27 | 2 | 159.6 | 3.0 | 13.1 | 0.7 |
| 3 2 1 | 2.5428 | 35.27 | 2 | 135.0 | 2.0 | 25.3 | 2.4 |
| 2 0 3 | 2.5360 | 35.37 | 2 | 198.1 | 4.3 | 25.8 | 2.5 |
| 0 2 4 | 2.5270 | 35.50 | 2 | 352.0 | 13.4 | 35.5 | 4.7 |
| 1 4 2 | 2.5178 | 35.63 | 2 | 165.9 | 3.0 | 17.2 | 1.1 |
| 1 −2 2 | 2.5090 | 35.76 | 2 | 300.3 | 9.6 | 30.4 | 3.4 |
| −2 2 1 | 2.4951 | 35.97 | 2 | 217.3 | 5.0 | 39.5 | 5.7 |
| 2 −2 0 | 2.4933 | 35.99 | 2 | 214.1 | 4.8 | 19.5 | 1.4 |
| 3 2 2 | 2.4916 | 36.02 | 2 | 309.5 | 10.0 | 44.8 | 7.3 |
| 1 4 1 | 2.4813 | 36.17 | 2 | 261.2 | 7.1 | 45.5 | 7.5 |
| 3 2 0 | 2.4253 | 37.04 | 2 | 92.4 | 0.8 | 50.2 | 8.7 |
| 3 0 1 | 2.4110 | 37.26 | 2 | 261.6 | 6.7 | 33.6 | 3.9 |
| 2 2 4 | 2.3982 | 37.47 | 2 | 395.7 | 15.0 | 40.5 | 5.6 |
| 0 0 4 | 2.3959 | 37.51 | 2 | 255.2 | 6.2 | 142.2 | 68.5 |
| 2 4 2 | 2.3955 | 37.51 | 2 | 173.8 | 2.9 | 14.8 | 0.7 |
| 1 4 3 | 2.3916 | 37.58 | 2 | 74.4 | 0.5 | 40.4 | 5.5 |
| 0 4 2 | 2.3633 | 38.05 | 2 | 195.8 | 3.6 | 15.7 | 0.8 |
| 0 4 1 | 2.3524 | 38.23 | 2 | 173.9 | 2.8 | 21.1 | 1.5 |
| −2 2 2 | 2.3428 | 38.39 | 2 | 33.3 | 0.1 | 151.6 | 74.6 |
| 2 −2 1 | 2.3386 | 38.46 | 2 | 134.3 | 1.6 | 25.1 | 2.0 |
| 2 4 3 | 2.3043 | 39.06 | 2 | 377.4 | 12.5 | 37.7 | 4.5 |
| 1 4 0 | 2.3009 | 39.12 | 2 | 10.1 | 0.0 | 144.8 | 65.8 |
| 3 2 3 | 2.2985 | 39.16 | 2 | 70.7 | 0.4 | 148.7 | 69.3 |
| 3 0 2 | 2.2610 | 39.84 | 2 | 377.8 | 12.0 | 42.9 | 5.6 |
| 0 4 3 | 2.2408 | 40.21 | 2 | 314.7 | 8.1 | 32.7 | 3.2 |
| 0 2 −3 | 2.2332 | 40.36 | 2 | 207.8 | 3.5 | 21.0 | 1.3 |
| 0 4 0 | 2.2133 | 40.73 | 2 | 237.9 | 4.5 | 23.8 | 1.6 |
| −1 2 4 | 2.2103 | 40.79 | 2 | 185.9 | 2.7 | 13.5 | 0.5 |
| 3 2 −1 | 2.1972 | 41.05 | 2 | 300.8 | 7.1 | 172.5 | 85.7 |
| 1 2 −3 | 2.1748 | 41.49 | 2 | 187.6 | 2.7 | 18.9 | 1.0 |
| 2 4 0 | 2.1746 | 41.49 | 2 | 202.5 | 3.1 | 29.3 | 2.4 |
| 1 4 4 | 2.1632 | 41.72 | 2 | 359.8 | 9.8 | 182.6 | 93.2 |
| 1 2 5 | 2.1123 | 42.78 | 2 | 203.6 | 3.0 | 24.6 | 1.6 |
| 2 4 4 | 2.1121 | 42.78 | 2 | 182.0 | 2.4 | 22.1 | 1.3 |
| −2 2 3 | 2.1058 | 42.91 | 2 | 240.4 | 4.1 | 65.0 | 11.2 |
| 2 0 4 | 2.1051 | 42.93 | 2 | 423.2 | 12.7 | 61.7 | 10.1 |
| 2 −2 2 | 2.1006 | 43.03 | 2 | 378.5 | 10.1 | 194.3 | 100.0 |
| 1 −2 3 | 2.0969 | 43.11 | 2 | 193.7 | 2.6 | 25.7 | 1.7 |
| 3 4 2 | 2.0915 | 43.22 | 2 | 188.6 | 2.5 | 18.6 | 0.9 |
| 3 0 −2 | 2.0765 | 43.55 | 2 | 405.3 | 11.3 | 63.4 | 10.4 |
| −1 4 1 | 2.0549 | 44.03 | 2 | 250.9 | 4.2 | 31.7 | 2.5 |
| 1 4 −1 | 2.0536 | 44.06 | 2 | 203.2 | 2.8 | 67.8 | 11.7 |
| −1 4 2 | 2.0490 | 44.16 | 2 | 271.6 | 4.9 | 28.3 | 2.0 |
| 3 2 4 | 2.0444 | 44.27 | 2 | 164.5 | 1.8 | 61.6 | 9.6 |
| 3 4 1 | 2.0440 | 44.28 | 2 | 365.9 | 8.9 | 38.4 | 3.7 |
| 0 4 4 | 2.0368 | 44.44 | 2 | 235.4 | 3.6 | 36.3 | 3.3 |
| 0 4 −1 | 2.0026 | 45.24 | 2 | 297.4 | 5.6 | 46.9 | 5.3 |
| 1 −4 0 | 1.9717 | 45.99 | 2 | 203.8 | 2.5 | 32.0 | 2.4 |
| 2 4 −1 | 1.9510 | 46.51 | 2 | 356.6 | 7.5 | 48.1 | 5.4 |
| 3 2 −2 | 1.9388 | 46.82 | 2 | 500.0 | 14.6 | 151.2 | 52.3 |
| 3 −2 0 | 1.9156 | 47.42 | 2 | 199.9 | 2.3 | 32.1 | 2.3 |
| 2 0 −4 | 1.9102 | 47.56 | 2 | 419.7 | 9.9 | 51.8 | 6.0 |
| 1 4 5 | 1.9092 | 47.59 | 2 | 434.8 | 10.6 | 135.7 | 41.0 |
| 4 2 0 | 1.8721 | 48.59 | 2 | 377.0 | 7.6 | 50.5 | 5.5 |
| −1 2 5 | 1.8616 | 48.89 | 2 | 203.2 | 2.2 | 26.7 | 1.5 |
| −2 2 4 | 1.8550 | 49.07 | 2 | 288.6 | 4.4 | 76.8 | 12.5 |
| 3 −2 1 | 1.8522 | 49.15 | 2 | 318.2 | 5.3 | 42.8 | 3.9 |
| 2 −2 3 | 1.8500 | 49.21 | 2 | 362.1 | 6.8 | 114.6 | 27.6 |
| 0 2 −4 | 1.8446 | 49.37 | 2 | 320.4 | 5.3 | 47.6 | 4.7 |
| 3 0 −3 | 1.8398 | 49.50 | 2 | 216.2 | 2.4 | 30.4 | 1.9 |
| −3 2 2 | 1.8261 | 49.90 | 2 | 211.6 | 2.3 | 34.2 | 2.4 |
| 4 0 0 | 1.8178 | 50.14 | 2 | 300.5 | 4.5 | 38.4 | 3.0 |
| 1 4 −2 | 1.8044 | 50.54 | 2 | 238.8 | 2.8 | 68.5 | 9.4 |
| 3 2 5 | 1.7931 | 50.88 | 2 | 205.1 | 2.0 | 65.2 | 8.4 |
| 1 2 6 | 1.7576 | 51.99 | 2 | 341.0 | 5.4 | 50.8 | 4.9 |
| 4 0 −1 | 1.7525 | 52.15 | 2 | 290.4 | 3.9 | 44.2 | 3.7 |
| 3 4 5 | 1.7486 | 52.27 | 2 | 354.6 | 5.7 | 51.3 | 5.0 |
| 4 4 3 | 1.7440 | 52.42 | 2 | 334.2 | 5.0 | 39.0 | 2.9 |
| 4 2 4 | 1.7088 | 53.59 | 2 | 339.9 | 5.0 | 48.8 | 4.3 |
| −3 2 3 | 1.6994 | 53.91 | 2 | 281.8 | 3.4 | 32.2 | 1.9 |
| 3 2 −3 | 1.6983 | 53.95 | 2 | 184.7 | 1.4 | 60.6 | 6.6 |
| 2 −4 0 | 1.6948 | 54.07 | 2 | 300.1 | 3.8 | 41.9 | 3.2 |
| 1 4 6 | 1.6742 | 54.79 | 2 | 205.1 | 1.7 | 63.4 | 7.1 |
| 2 6 3 | 1.6717 | 54.88 | 2 | 299.7 | 3.7 | 44.2 | 3.4 |
| 2 2 −4 | 1.6676 | 55.02 | 2 | 371.2 | 5.6 | 58.3 | 6.0 |
| 1 6 2 | 1.6632 | 55.18 | 2 | 318.2 | 4.1 | 42.1 | 3.1 |
| 1 −4 2 | 1.6589 | 55.33 | 2 | 260.6 | 2.7 | 40.2 | 2.8 |
| 4 0 3 | 1.6568 | 55.41 | 2 | 293.1 | 3.4 | 45.8 | 3.6 |
| −1 4 5 | 1.6375 | 56.12 | 2 | 242.4 | 2.3 | 29.8 | 1.5 |
| 2 6 4 | 1.6297 | 56.42 | 2 | 250.5 | 2.4 | 36.1 | 2.2 |
| −2 2 5 | 1.6276 | 56.50 | 2 | 280.0 | 3.0 | 87.6 | 12.9 |
| 2 −2 4 | 1.6233 | 56.66 | 2 | 241.9 | 2.2 | 70.9 | 8.4 |
| 1 6 1 | 1.6151 | 56.97 | 2 | 227.2 | 1.9 | 35.8 | 2.1 |
| 0 4 6 | 1.6009 | 57.52 | 2 | 176.0 | 1.1 | 39.0 | 2.5 |
| 1 0 6 | 1.5957 | 57.73 | 2 | 379.5 | 5.2 | 46.5 | 3.5 |
| −1 2 6 | 1.5928 | 57.84 | 2 | 264.3 | 2.5 | 40.1 | 2.6 |
| 3 6 2 | 1.5847 | 58.17 | 2 | 206.4 | 1.5 | 41.2 | 2.7 |
| 1 4 −3 | 1.5833 | 58.23 | 2 | 345.4 | 4.2 | 110.7 | 19.6 |
| 3 2 6 | 1.5722 | 58.67 | 2 | 389.1 | 5.3 | 119.9 | 22.8 |
| −2 4 4 | 1.5632 | 59.05 | 2 | 280.2 | 2.7 | 35.9 | 2.0 |
| 5 2 2 | 1.5478 | 59.69 | 2 | 313.7 | 3.3 | 55.6 | 4.8 |
| 3 6 1 | 1.5319 | 60.38 | 2 | 320.6 | 3.4 | 38.4 | 2.2 |
| 1 6 5 | 1.5310 | 60.41 | 2 | 235.3 | 1.8 | 37.4 | 2.1 |
| 4 4 −1 | 1.5296 | 60.48 | 2 | 322.2 | 3.4 | 50.6 | 3.9 |
| 0 6 4 | 1.5293 | 60.49 | 2 | 357.3 | 4.2 | 68.9 | 7.2 |
| −4 2 1 | 1.5289 | 60.51 | 2 | 301.7 | 3.0 | 40.9 | 2.5 |
| 4 0 4 | 1.5278 | 60.55 | 2 | 258.2 | 2.2 | 44.2 | 2.9 |
| 1 0 −6 | 1.5267 | 60.60 | 2 | 384.7 | 4.8 | 45.2 | 3.1 |
| 2 6 0 | 1.5206 | 60.87 | 2 | 264.4 | 2.3 | 42.9 | 2.8 |
| 3 6 5 | 1.4988 | 61.85 | 2 | 340.1 | 3.6 | 63.2 | 5.8 |
| 3 2 −4 | 1.4921 | 62.16 | 2 | 93.2 | 0.3 | 52.8 | 4.0 |
| 0 6 0 | 1.4755 | 62.94 | 2 | 337.2 | 3.4 | 39.8 | 2.3 |
| 1 4 7 | 1.4729 | 63.07 | 2 | 132.7 | 0.5 | 63.2 | 5.7 |
| −1 4 6 | 1.4722 | 63.10 | 2 | 237.2 | 1.7 | 45.9 | 3.0 |
| 2 4 7 | 1.4707 | 63.17 | 2 | 328.3 | 3.2 | 61.6 | 5.4 |
| 4 6 3 | 1.4678 | 63.31 | 2 | 491.1 | 7.1 | 222.0 | 69.7 |
| 5 4 1 | 1.4624 | 63.57 | 2 | 292.3 | 2.5 | 46.3 | 3.0 |
| 5 0 1 | 1.4608 | 63.65 | 2 | 444.4 | 5.8 | 214.1 | 64.3 |
| −3 4 2 | 1.4588 | 63.75 | 2 | 299.6 | 2.6 | 35.5 | 1.8 |
| −1 6 2 | 1.4493 | 64.22 | 2 | 495.2 | 7.0 | 221.1 | 67.7 |
| 5 0 2 | 1.4342 | 64.97 | 2 | 201.7 | 1.1 | 40.3 | 2.2 |
| −2 2 6 | 1.4342 | 64.97 | 2 | 283.8 | 2.2 | 173.9 | 41.2 |
| 2 −2 5 | 1.4306 | 65.16 | 2 | 168.4 | 0.8 | 62.1 | 5.2 |
| 1 6 6 | 1.4258 | 65.40 | 2 | 277.1 | 2.1 | 46.4 | 2.9 |
| 0 4 7 | 1.4179 | 65.81 | 2 | 272.7 | 2.0 | 44.4 | 2.6 |
| 3 4 −3 | 1.4141 | 66.01 | 2 | 312.6 | 2.6 | 58.3 | 4.5 |
| 3 0 6 | 1.4034 | 66.58 | 2 | 277.3 | 2.0 | 38.5 | 1.9 |
| 1 4 −4 | 1.3969 | 66.93 | 2 | 273.7 | 2.0 | 169.0 | 37.3 |
| 0 4 −4 | 1.3926 | 67.17 | 2 | 205.1 | 1.1 | 40.2 | 2.1 |
| 3 2 7 | 1.3870 | 67.47 | 2 | 219.0 | 1.2 | 156.0 | 31.4 |
| 4 −2 3 | 1.3670 | 68.60 | 2 | 283.5 | 2.0 | 36.5 | 1.7 |

### Limits

As a test, six supercells were drawn from the harmonic phonons' own distribution of displacements, with zero-point motion. This is the rms force that the harmonic constants miss in them, as a share of the whole, at the first of 100, 300 and 600 K where it passes 40%. The test's supercell is smaller than the phonons', and has harmonic constants of its own. A large share need not shift an element's mean frequency much.

| T (K) | All atoms of ordering F3-4 | F | Sb | Ta | Bi |
| --- | --- | --- | --- | --- | --- |
| 600 | 46% | 50% | 37% | 41% | 39% |

| T (K) | All atoms of ordering F3-9 | F | Sb | Ta | Bi |
| --- | --- | --- | --- | --- | --- |
| 600 | 45% | 49% | 43% | 40% | 38% |

| T (K) | All atoms of ordering F3-1 | F | Sb | Ta | Bi |
| --- | --- | --- | --- | --- | --- |
| 600 | 44% | 48% | 38% | 34% | 40% |

Texture, absorption, anomalous scattering and diffuse scattering are left out. Each ordering is periodic, so lines that come only from its order would be weaker, broader or absent in a disordered sample. With the force constants interpolated between the supercell's own wave vectors, ordering F3-4 has imaginary modes down to 0.14i THz, which are left out of any sum that meets them. At q = (−1/6, 1/12, −1/12) in the conventional cell's reciprocal axes, interpolation gives 0.14i THz, and a supercell that holds that wave vector gives 0.40 THz. So that mode is an artefact of the interpolation. With the force constants interpolated between the supercell's own wave vectors, ordering F3-1 has imaginary modes down to 0.07i THz, which are left out of any sum that meets them. At q = (−2/13, 1/13, −1/13) in the conventional cell's reciprocal axes, interpolation gives 0.07i THz, and a supercell that holds that wave vector gives 0.37 THz. So that mode is an artefact of the interpolation. In ordering F3-4 46% of the rms force at 600 K isn't harmonic, so its values at that temperature and above are rough. In ordering F3-9 45% of the rms force at 600 K isn't harmonic, so its values at that temperature and above are rough. In ordering F3-1 44% of the rms force at 600 K isn't harmonic, so its values at that temperature and above are rough. No separate long-range electric term is added to the phonons, so the splitting of longitudinal from transverse optical modes is missing at Γ and rough near it.

## Local structure and the atoms' vibrations of polymorph F3

The phonons here are calculated in the learned interatomic potential that was used for the structure search.

Total scattering and X-ray absorption fine structure see distances between atoms, blurred by vibration. Neighbours tend to move together, so the blur is less than their separate motions would give. For two atoms joined by the unit vector d, the mean square relative displacement is σ² = d·U₁·d + d·U₂·d − 2⟨(d·u₁)(d·u₂)⟩, where U is an atom's own mean square displacement and the last term is summed over all the phonons with their phases.

Polymorph F3 is an ensemble of orderings. This covers ordering F3-4 (P1, 48 atoms), ordering F3-9 (P1, 48 atoms) and ordering F3-1 (P1, 48 atoms), which stand for 57%, 33% and 10% of its weight at 300 K, each for itself and for any uncalculated orderings that are assigned to it.

### Ordering F3-4

The phonons are the learned potential's, from a supercell of 3120 atoms and a mesh of 8×6×6 wave vectors. Distances are those of its static structure, with no thermal expansion.

#### Near contacts

Each row is a set of contacts that symmetry makes equal, in the first shell of its two elements. Two elements are listed if their shortest distance is within 1.25 times the larger of their nearest-neighbour distances. A shell ends at the widest gap in their distances that begins within 1.35 times the shortest. σ² is in Å². The last column is the share of the two atoms' separate motion at 300 K that their moving together removes.

| Pair | Length (Å) | In the primitive cell | σ² at 20 K | σ² at 100 K | σ² at 200 K | σ² at 300 K | σ² at 450 K | σ² at 600 K | Correlation |
| --- | --- | --- | --- | --- | --- | --- | --- | --- | --- |
| Sb–F | 1.840 | 1 | 0.0014 | 0.0014 | 0.0015 | 0.0016 | 0.0018 | 0.0021 | 94% |
| Sb–F | 1.840 | 1 | 0.0014 | 0.0014 | 0.0015 | 0.0016 | 0.0018 | 0.0021 | 94% |
| Sb–F | 1.844 | 1 | 0.0015 | 0.0015 | 0.0015 | 0.0016 | 0.0018 | 0.0022 | 95% |
| Sb–F | 1.844 | 1 | 0.0015 | 0.0015 | 0.0015 | 0.0016 | 0.0019 | 0.0022 | 95% |
| Sb–F | 2.000 | 1 | 0.0023 | 0.0024 | 0.0027 | 0.0033 | 0.0043 | 0.0055 | 88% |
| Sb–F | 2.012 | 1 | 0.0024 | 0.0024 | 0.0028 | 0.0033 | 0.0044 | 0.0055 | 87% |
| Ta–F | 1.820 | 1 | 0.0013 | 0.0013 | 0.0014 | 0.0014 | 0.0016 | 0.0019 | 94% |
| Ta–F | 1.823 | 1 | 0.0014 | 0.0014 | 0.0014 | 0.0015 | 0.0017 | 0.0020 | 95% |
| Ta–F | 1.855 | 1 | 0.0014 | 0.0014 | 0.0015 | 0.0016 | 0.0018 | 0.0022 | 96% |
| Ta–F | 1.860 | 1 | 0.0015 | 0.0015 | 0.0015 | 0.0016 | 0.0019 | 0.0022 | 96% |
| Ta–F | 2.080 | 1 | 0.0024 | 0.0025 | 0.0031 | 0.0039 | 0.0052 | 0.0067 | 85% |
| Ta–F | 2.095 | 1 | 0.0023 | 0.0025 | 0.0031 | 0.0039 | 0.0053 | 0.0068 | 83% |
| Bi–F | 1.930 | 1 | 0.0015 | 0.0015 | 0.0016 | 0.0017 | 0.0020 | 0.0024 | 95% |
| Bi–F | 1.931 | 1 | 0.0015 | 0.0015 | 0.0016 | 0.0017 | 0.0020 | 0.0025 | 95% |
| Bi–F | 1.933 | 1 | 0.0015 | 0.0016 | 0.0016 | 0.0017 | 0.0021 | 0.0025 | 95% |
| Bi–F | 1.933 | 1 | 0.0015 | 0.0015 | 0.0016 | 0.0017 | 0.0020 | 0.0024 | 95% |
| Bi–F | 1.934 | 1 | 0.0015 | 0.0015 | 0.0016 | 0.0017 | 0.0020 | 0.0025 | 95% |
| Bi–F | 1.935 | 1 | 0.0015 | 0.0015 | 0.0016 | 0.0017 | 0.0020 | 0.0024 | 94% |
| Bi–F | 1.935 | 1 | 0.0015 | 0.0015 | 0.0016 | 0.0017 | 0.0020 | 0.0025 | 95% |
| Bi–F | 1.935 | 1 | 0.0015 | 0.0016 | 0.0016 | 0.0017 | 0.0020 | 0.0025 | 95% |
| Bi–F | 1.937 | 1 | 0.0015 | 0.0015 | 0.0016 | 0.0017 | 0.0020 | 0.0024 | 93% |
| Bi–F | 1.938 | 1 | 0.0015 | 0.0015 | 0.0016 | 0.0017 | 0.0020 | 0.0024 | 94% |
| Bi–F | 1.938 | 1 | 0.0015 | 0.0015 | 0.0016 | 0.0017 | 0.0020 | 0.0024 | 94% |
| Bi–F | 1.940 | 1 | 0.0016 | 0.0016 | 0.0016 | 0.0017 | 0.0021 | 0.0025 | 95% |
| Bi–F | 1.940 | 1 | 0.0016 | 0.0016 | 0.0016 | 0.0017 | 0.0021 | 0.0025 | 95% |
| Bi–F | 1.940 | 1 | 0.0016 | 0.0016 | 0.0016 | 0.0017 | 0.0021 | 0.0025 | 94% |
| Bi–F | 1.941 | 1 | 0.0016 | 0.0016 | 0.0016 | 0.0018 | 0.0021 | 0.0025 | 95% |
| Bi–F | 1.941 | 1 | 0.0016 | 0.0016 | 0.0016 | 0.0018 | 0.0021 | 0.0025 | 95% |
| Bi–F | 1.942 | 1 | 0.0016 | 0.0016 | 0.0016 | 0.0018 | 0.0021 | 0.0025 | 95% |
| Bi–F | 1.942 | 1 | 0.0016 | 0.0016 | 0.0016 | 0.0018 | 0.0021 | 0.0026 | 95% |
| Bi–F | 1.942 | 1 | 0.0016 | 0.0016 | 0.0016 | 0.0018 | 0.0021 | 0.0025 | 95% |
| Bi–F | 1.943 | 1 | 0.0016 | 0.0016 | 0.0016 | 0.0018 | 0.0021 | 0.0026 | 95% |
| Bi–F | 1.943 | 1 | 0.0016 | 0.0016 | 0.0016 | 0.0018 | 0.0021 | 0.0025 | 95% |
| Bi–F | 1.943 | 1 | 0.0016 | 0.0016 | 0.0016 | 0.0018 | 0.0021 | 0.0026 | 94% |
| Bi–F | 1.943 | 1 | 0.0016 | 0.0016 | 0.0016 | 0.0018 | 0.0021 | 0.0026 | 95% |
| Bi–F | 1.944 | 1 | 0.0016 | 0.0016 | 0.0016 | 0.0018 | 0.0021 | 0.0026 | 95% |
| Bi–F | 2.091 | 1 | 0.0021 | 0.0022 | 0.0026 | 0.0031 | 0.0041 | 0.0052 | 86% |
| Bi–F | 2.103 | 1 | 0.0023 | 0.0024 | 0.0027 | 0.0033 | 0.0044 | 0.0055 | 87% |
| Bi–F | 2.105 | 1 | 0.0023 | 0.0024 | 0.0028 | 0.0034 | 0.0045 | 0.0057 | 86% |
| Bi–F | 2.108 | 1 | 0.0023 | 0.0024 | 0.0028 | 0.0035 | 0.0046 | 0.0059 | 84% |
| Bi–F | 2.113 | 1 | 0.0023 | 0.0024 | 0.0028 | 0.0034 | 0.0046 | 0.0058 | 86% |
| Bi–F | 2.119 | 1 | 0.0024 | 0.0025 | 0.0029 | 0.0035 | 0.0047 | 0.0060 | 84% |
| Bi–F | 2.125 | 1 | 0.0023 | 0.0025 | 0.0030 | 0.0038 | 0.0051 | 0.0065 | 86% |
| Bi–F | 2.127 | 1 | 0.0023 | 0.0025 | 0.0031 | 0.0039 | 0.0052 | 0.0067 | 83% |
| Bi–F | 2.135 | 1 | 0.0024 | 0.0025 | 0.0030 | 0.0037 | 0.0050 | 0.0064 | 83% |
| Bi–F | 2.148 | 1 | 0.0024 | 0.0026 | 0.0032 | 0.0040 | 0.0053 | 0.0068 | 84% |
| Bi–F | 2.149 | 1 | 0.0026 | 0.0027 | 0.0033 | 0.0042 | 0.0057 | 0.0073 | 84% |
| Bi–F | 2.175 | 1 | 0.0025 | 0.0029 | 0.0038 | 0.0049 | 0.0067 | 0.0087 | 82% |

Where a shell is narrow, a measurement sees its thermal σ² and the static variance of its lengths added together. By kind, and split at any gap of over 0.2 Å, these are:

| Pair | Contacts in the primitive cell | Mean length (Å) | Static variance (Å²) | Thermal σ² at 20 K (Å²) | At 300 K | Range of lengths (Å) | Range of σ² at 300 K |
| --- | --- | --- | --- | --- | --- | --- | --- |
| Sb–F | 6 | 1.897 | 0.0060 | 0.0018 | 0.0022 | 1.840 to 2.012 | 0.0016 to 0.0033 |
| Ta–F from 1.82 Å | 4 | 1.839 | 0.0003 | 0.0014 | 0.0015 | 1.820 to 1.860 | 0.0014 to 0.0016 |
| Ta–F from 2.08 Å | 2 | 2.088 | 0.0001 | 0.0023 | 0.0039 | 2.080 to 2.095 | 0.0039 to 0.0039 |
| Bi–F | 36 | 2.001 | 0.0079 | 0.0018 | 0.0024 | 1.930 to 2.175 | 0.0017 to 0.0049 |

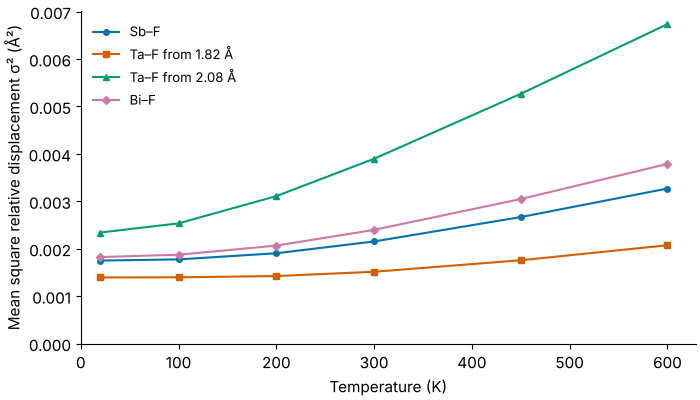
The mean σ² of each kind of near contact in ordering F3-4. A stiff bond has a small value that rises slowly.

#### Pair distribution

Every pair within 13.5 Å adds a Gaussian of variance σ² at its distance. With ρᵢⱼ(r) the pairs of two elements per Å and per atom, each counted from both of its atoms, ρ the atoms per Å³ and w an element's weight, G(r) = Σ wᵢ·wⱼ·ρᵢⱼ(r)/(⟨w⟩²·r) − 4πr·ρ. Here ρ = 1/14.242. For X-rays w is taken as the atomic number, and for neutrons it is the natural element's scattering length in pymatgen's table. At 300 K, in 1/Å²:

| r (Å) | X-rays | neutrons |
| --- | --- | --- |
| 1.20 | −1.06 | −1.06 |
| 1.30 | −1.15 | −1.15 |
| 1.40 | −1.24 | −1.24 |
| 1.50 | −1.32 | −1.32 |
| 1.60 | −1.41 | −1.41 |
| 1.70 | −1.49 | −1.50 |
| 1.80 | −0.06 | −0.48 |
| 1.90 | 5.08 | 3.32 |
| 2.00 | 2.01 | 1.04 |
| 2.10 | 1.12 | 0.33 |
| 2.20 | −0.65 | −0.98 |
| 2.30 | −1.94 | −1.92 |
| 2.40 | −2.06 | −1.87 |
| 2.50 | −1.99 | −1.23 |
| 2.60 | −1.70 | 0.38 |
| 2.70 | −1.31 | 2.45 |
| 2.80 | −1.18 | 3.37 |
| 2.90 | −1.38 | 2.77 |
| 3.00 | −1.71 | 1.52 |
| 3.10 | −2.01 | 0.19 |
| 3.20 | −2.13 | −0.83 |
| 3.30 | −1.94 | −1.37 |
| 3.40 | −1.45 | −1.43 |
| 3.50 | −0.93 | −1.25 |
| 3.60 | −0.73 | −1.08 |
| 3.70 | −0.96 | −1.12 |
| 3.80 | −0.82 | −0.92 |
| 3.90 | 0.87 | −0.48 |
| 4.00 | 0.53 | −0.95 |
| 4.10 | −0.50 | −1.05 |
| 4.20 | 1.62 | −0.67 |
| 4.30 | −0.15 | −0.66 |
| 4.40 | −0.17 | −0.27 |
| 4.50 | 0.65 | 0.36 |
| 4.60 | 1.25 | 0.96 |
| 4.70 | 1.90 | 1.59 |
| 4.80 | 3.00 | 2.26 |
| 4.90 | 4.11 | 2.72 |
| 5.00 | 3.96 | 2.47 |
| 5.10 | 2.35 | 1.44 |
| 5.20 | 0.73 | 0.17 |
| 5.30 | 0.02 | −0.74 |
| 5.40 | −0.11 | −1.09 |
| 5.50 | −0.23 | −1.04 |
| 5.60 | −0.57 | −0.84 |
| 5.70 | −1.03 | −0.71 |
| 5.80 | −1.25 | −0.63 |
| 5.90 | −0.91 | −0.41 |
| 6.00 | −0.17 | −0.10 |
| 6.10 | 0.46 | −0.01 |
| 6.20 | 1.05 | 0.02 |
| 6.30 | 1.36 | 0.11 |
| 6.40 | 0.90 | 0.14 |
| 6.50 | −0.09 | 0.08 |
| 6.60 | −0.97 | −0.05 |
| 6.70 | −1.57 | −0.33 |
| 6.80 | −2.06 | −0.73 |
| 6.90 | −2.48 | −1.06 |
| 7.00 | −2.67 | −1.11 |
| 7.10 | −2.54 | −0.77 |
| 7.20 | −2.09 | −0.09 |
| 7.30 | −1.34 | 0.78 |
| 7.40 | −0.11 | 1.65 |
| 7.50 | 1.50 | 2.29 |
| 7.60 | 2.58 | 2.36 |
| 7.70 | 2.11 | 1.64 |
| 7.80 | 0.65 | 0.36 |
| 7.90 | −0.40 | −0.91 |
| 8.00 | −0.97 | −1.81 |

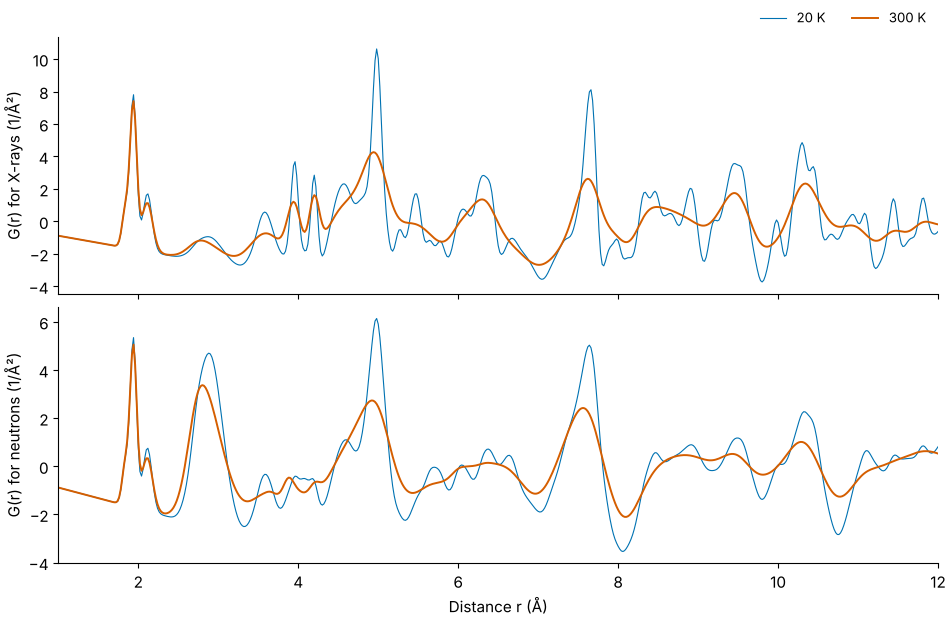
The reduced pair distribution function of ordering F3-4 at 20 and 300 K, weighted for X-rays and for neutrons. The peaks' widths come from harmonic vibration alone, with no instrument's blur.

#### Kinetic energies and isotopes

An atom's kinetic energy K is half of its share of every mode's energy, and its mean force constant is its mass times its mean square angular frequency. K exceeds the classical 3kT/2 by an amount that, when hot, goes as the force constant over the mass, so among one element's sites the stiffest draws the heavy isotopes most. Modes too soft to count elsewhere are given their classical energy here. For a nominal isotope one unit heavier than the element's mean mass m, whether or not it has one, ln β = (K/kT − 3/2)/(m + 1), to first order in the mass. For the first site below at 300 K that is (48.315/25.852 − 1.5)/(19.00 + 1) = 18.45×10⁻³. Between two phases at equilibrium the difference of their 1000 ln β is the vibrational part of the fractionation, per thousand. In the heaviest elements the nucleus's size matters more.

| Element | Atoms | Nearest neighbour (Å) | K at 20 K (meV) | K at 300 K | K at 600 K | Force constant (N/m) | 1000 ln β at 300 K | At 600 K |
| --- | --- | --- | --- | --- | --- | --- | --- | --- |
| F | 1 | 1.931 | 28.809 | 48.315 | 82.739 | 161 | 18.45 | 5.01 |
| F | 1 | 1.933 | 29.047 | 48.351 | 82.753 | 162 | 18.52 | 5.03 |
| F | 1 | 1.930 | 28.858 | 48.363 | 82.769 | 162 | 18.54 | 5.04 |
| F | 1 | 1.844 | 31.607 | 50.103 | 83.796 | 195 | 21.90 | 6.04 |
| F | 1 | 1.820 | 31.942 | 50.886 | 84.328 | 213 | 23.42 | 6.55 |
| F | 1 | 1.935 | 27.808 | 48.138 | 82.662 | 159 | 18.10 | 4.94 |
| F | 1 | 1.940 | 27.850 | 47.990 | 82.556 | 155 | 17.82 | 4.84 |
| F | 1 | 2.105 | 28.247 | 46.494 | 81.593 | 124 | 14.92 | 3.90 |
| F | 1 | 1.938 | 27.583 | 47.993 | 82.576 | 156 | 17.82 | 4.86 |
| F | 1 | 1.938 | 27.598 | 48.043 | 82.608 | 157 | 17.92 | 4.89 |
| F | 1 | 2.091 | 27.426 | 46.658 | 81.732 | 129 | 15.24 | 4.04 |
| F | 1 | 1.941 | 27.653 | 47.894 | 82.503 | 154 | 17.63 | 4.78 |
| F | 1 | 2.080 | 27.166 | 46.379 | 81.566 | 123 | 14.70 | 3.88 |
| F | 1 | 1.943 | 28.441 | 48.051 | 82.577 | 156 | 17.94 | 4.86 |
| F | 1 | 1.943 | 27.968 | 47.949 | 82.526 | 154 | 17.74 | 4.81 |
| F | 1 | 1.941 | 28.053 | 47.990 | 82.552 | 155 | 17.82 | 4.83 |
| F | 1 | 1.944 | 28.341 | 48.010 | 82.554 | 155 | 17.86 | 4.83 |
| F | 1 | 1.942 | 28.025 | 47.970 | 82.539 | 155 | 17.78 | 4.82 |
| F | 1 | 2.103 | 28.657 | 46.701 | 81.706 | 127 | 15.32 | 4.01 |
| F | 1 | 1.935 | 27.761 | 48.035 | 82.592 | 157 | 17.91 | 4.87 |
| F | 1 | 1.860 | 30.725 | 49.721 | 83.583 | 189 | 21.17 | 5.83 |
| F | 1 | 1.844 | 31.857 | 50.088 | 83.781 | 195 | 21.88 | 6.02 |
| F | 1 | 1.855 | 30.919 | 49.893 | 83.693 | 192 | 21.50 | 5.94 |
| F | 1 | 1.933 | 28.707 | 48.303 | 82.732 | 161 | 18.42 | 5.01 |
| F | 1 | 1.937 | 27.843 | 48.089 | 82.628 | 158 | 18.01 | 4.91 |
| F | 1 | 1.823 | 31.651 | 50.701 | 84.213 | 210 | 23.06 | 6.44 |
| F | 1 | 1.942 | 27.668 | 47.863 | 82.481 | 153 | 17.57 | 4.76 |
| F | 1 | 2.012 | 29.836 | 47.358 | 82.065 | 138 | 16.60 | 4.36 |
| F | 1 | 1.840 | 30.798 | 49.938 | 83.733 | 194 | 21.59 | 5.97 |
| F | 1 | 1.840 | 30.788 | 49.943 | 83.737 | 194 | 21.60 | 5.98 |
| F | 1 | 2.108 | 25.809 | 45.818 | 81.265 | 114 | 13.62 | 3.59 |
| F | 1 | 1.935 | 27.893 | 48.057 | 82.601 | 157 | 17.95 | 4.88 |
| F | 1 | 2.000 | 27.222 | 46.425 | 81.589 | 124 | 14.79 | 3.90 |
| F | 1 | 1.943 | 28.598 | 48.089 | 82.597 | 156 | 18.01 | 4.87 |
| F | 1 | 1.942 | 27.925 | 47.957 | 82.532 | 155 | 17.75 | 4.81 |
| F | 1 | 1.940 | 27.978 | 47.993 | 82.557 | 155 | 17.82 | 4.84 |
| F | 1 | 1.943 | 28.500 | 48.035 | 82.564 | 155 | 17.91 | 4.84 |
| F | 1 | 1.940 | 27.980 | 48.015 | 82.568 | 156 | 17.87 | 4.85 |
| F | 1 | 2.113 | 28.843 | 46.803 | 81.761 | 129 | 15.52 | 4.07 |
| F | 1 | 1.934 | 27.729 | 48.043 | 82.598 | 157 | 17.92 | 4.88 |
| Sb | 1 | 1.840 | 22.912 | 46.323 | 81.714 | 834 | 2.38 | 0.66 |
| Ta | 1 | 1.820 | 16.893 | 43.695 | 80.260 | 806 | 1.05 | 0.29 |
| Bi | 1 | 1.933 | 14.494 | 42.552 | 79.599 | 698 | 0.70 | 0.19 |
| Bi | 1 | 1.935 | 14.575 | 42.553 | 79.594 | 695 | 0.70 | 0.19 |
| Bi | 1 | 1.941 | 14.409 | 42.552 | 79.593 | 695 | 0.70 | 0.19 |
| Bi | 1 | 1.930 | 14.375 | 42.497 | 79.572 | 689 | 0.69 | 0.19 |
| Bi | 1 | 1.934 | 14.475 | 42.519 | 79.575 | 689 | 0.69 | 0.19 |
| Bi | 1 | 1.935 | 14.293 | 42.521 | 79.579 | 690 | 0.69 | 0.19 |

### Ordering F3-9

The phonons are the learned potential's, from a supercell of 3120 atoms and a mesh of 8×6×6 wave vectors. Distances are those of its static structure, with no thermal expansion.

#### Near contacts

Each row is a set of contacts that symmetry makes equal, in the first shell of its two elements. Two elements are listed if their shortest distance is within 1.25 times the larger of their nearest-neighbour distances. A shell ends at the widest gap in their distances that begins within 1.35 times the shortest. σ² is in Å². The last column is the share of the two atoms' separate motion at 300 K that their moving together removes.

| Pair | Length (Å) | In the primitive cell | σ² at 20 K | σ² at 100 K | σ² at 200 K | σ² at 300 K | σ² at 450 K | σ² at 600 K | Correlation |
| --- | --- | --- | --- | --- | --- | --- | --- | --- | --- |
| Sb–F | 1.840 | 1 | 0.0014 | 0.0014 | 0.0015 | 0.0016 | 0.0018 | 0.0021 | 94% |
| Sb–F | 1.841 | 1 | 0.0015 | 0.0015 | 0.0015 | 0.0016 | 0.0018 | 0.0021 | 94% |
| Sb–F | 1.843 | 1 | 0.0015 | 0.0015 | 0.0015 | 0.0016 | 0.0018 | 0.0022 | 96% |
| Sb–F | 1.844 | 1 | 0.0015 | 0.0015 | 0.0015 | 0.0016 | 0.0019 | 0.0022 | 96% |
| Sb–F | 1.999 | 1 | 0.0023 | 0.0024 | 0.0027 | 0.0033 | 0.0043 | 0.0054 | 87% |
| Sb–F | 2.005 | 1 | 0.0023 | 0.0023 | 0.0027 | 0.0033 | 0.0043 | 0.0054 | 86% |
| Ta–F | 1.823 | 1 | 0.0013 | 0.0014 | 0.0014 | 0.0014 | 0.0017 | 0.0019 | 95% |
| Ta–F | 1.823 | 1 | 0.0014 | 0.0014 | 0.0014 | 0.0015 | 0.0017 | 0.0020 | 94% |
| Ta–F | 1.855 | 1 | 0.0014 | 0.0014 | 0.0015 | 0.0016 | 0.0018 | 0.0022 | 96% |
| Ta–F | 1.856 | 1 | 0.0014 | 0.0014 | 0.0015 | 0.0016 | 0.0018 | 0.0022 | 96% |
| Ta–F | 2.083 | 1 | 0.0024 | 0.0026 | 0.0031 | 0.0039 | 0.0053 | 0.0068 | 85% |
| Ta–F | 2.093 | 1 | 0.0023 | 0.0025 | 0.0031 | 0.0039 | 0.0052 | 0.0067 | 84% |
| Bi–F | 1.931 | 1 | 0.0015 | 0.0015 | 0.0016 | 0.0017 | 0.0020 | 0.0025 | 95% |
| Bi–F | 1.931 | 1 | 0.0015 | 0.0015 | 0.0016 | 0.0017 | 0.0020 | 0.0024 | 95% |
| Bi–F | 1.934 | 1 | 0.0015 | 0.0015 | 0.0016 | 0.0017 | 0.0020 | 0.0025 | 95% |
| Bi–F | 1.934 | 1 | 0.0016 | 0.0016 | 0.0016 | 0.0017 | 0.0021 | 0.0025 | 95% |
| Bi–F | 1.934 | 1 | 0.0015 | 0.0015 | 0.0016 | 0.0017 | 0.0020 | 0.0024 | 94% |
| Bi–F | 1.935 | 1 | 0.0016 | 0.0016 | 0.0016 | 0.0017 | 0.0021 | 0.0025 | 95% |
| Bi–F | 1.935 | 1 | 0.0015 | 0.0015 | 0.0016 | 0.0017 | 0.0020 | 0.0024 | 94% |
| Bi–F | 1.935 | 1 | 0.0015 | 0.0015 | 0.0016 | 0.0017 | 0.0020 | 0.0024 | 94% |
| Bi–F | 1.935 | 1 | 0.0015 | 0.0015 | 0.0016 | 0.0017 | 0.0020 | 0.0025 | 95% |
| Bi–F | 1.936 | 1 | 0.0016 | 0.0016 | 0.0016 | 0.0017 | 0.0021 | 0.0025 | 95% |
| Bi–F | 1.938 | 1 | 0.0015 | 0.0015 | 0.0016 | 0.0017 | 0.0020 | 0.0024 | 94% |
| Bi–F | 1.938 | 1 | 0.0016 | 0.0016 | 0.0016 | 0.0017 | 0.0021 | 0.0025 | 95% |
| Bi–F | 1.940 | 1 | 0.0016 | 0.0016 | 0.0016 | 0.0017 | 0.0021 | 0.0025 | 95% |
| Bi–F | 1.940 | 1 | 0.0016 | 0.0016 | 0.0016 | 0.0017 | 0.0021 | 0.0025 | 95% |
| Bi–F | 1.941 | 1 | 0.0016 | 0.0016 | 0.0016 | 0.0018 | 0.0021 | 0.0025 | 95% |
| Bi–F | 1.941 | 1 | 0.0016 | 0.0016 | 0.0016 | 0.0018 | 0.0021 | 0.0025 | 95% |
| Bi–F | 1.941 | 1 | 0.0016 | 0.0016 | 0.0016 | 0.0018 | 0.0021 | 0.0025 | 95% |
| Bi–F | 1.941 | 1 | 0.0016 | 0.0016 | 0.0016 | 0.0018 | 0.0021 | 0.0025 | 95% |
| Bi–F | 1.942 | 1 | 0.0016 | 0.0016 | 0.0016 | 0.0018 | 0.0021 | 0.0025 | 95% |
| Bi–F | 1.942 | 1 | 0.0016 | 0.0016 | 0.0016 | 0.0018 | 0.0021 | 0.0026 | 95% |
| Bi–F | 1.943 | 1 | 0.0016 | 0.0016 | 0.0016 | 0.0018 | 0.0021 | 0.0025 | 95% |
| Bi–F | 1.944 | 1 | 0.0016 | 0.0016 | 0.0016 | 0.0018 | 0.0021 | 0.0025 | 95% |
| Bi–F | 1.944 | 1 | 0.0016 | 0.0016 | 0.0016 | 0.0018 | 0.0021 | 0.0026 | 95% |
| Bi–F | 1.945 | 1 | 0.0016 | 0.0016 | 0.0016 | 0.0018 | 0.0021 | 0.0026 | 95% |
| Bi–F | 2.088 | 1 | 0.0021 | 0.0022 | 0.0026 | 0.0031 | 0.0041 | 0.0051 | 87% |
| Bi–F | 2.106 | 1 | 0.0023 | 0.0024 | 0.0028 | 0.0034 | 0.0045 | 0.0058 | 87% |
| Bi–F | 2.107 | 1 | 0.0023 | 0.0024 | 0.0028 | 0.0034 | 0.0045 | 0.0057 | 87% |
| Bi–F | 2.112 | 1 | 0.0023 | 0.0024 | 0.0028 | 0.0034 | 0.0046 | 0.0058 | 85% |
| Bi–F | 2.121 | 1 | 0.0024 | 0.0025 | 0.0029 | 0.0036 | 0.0049 | 0.0062 | 86% |
| Bi–F | 2.121 | 1 | 0.0024 | 0.0025 | 0.0029 | 0.0036 | 0.0047 | 0.0060 | 87% |
| Bi–F | 2.122 | 1 | 0.0023 | 0.0025 | 0.0030 | 0.0037 | 0.0050 | 0.0064 | 86% |
| Bi–F | 2.129 | 1 | 0.0024 | 0.0025 | 0.0029 | 0.0036 | 0.0049 | 0.0062 | 85% |
| Bi–F | 2.131 | 1 | 0.0025 | 0.0026 | 0.0031 | 0.0039 | 0.0053 | 0.0067 | 86% |
| Bi–F | 2.140 | 1 | 0.0023 | 0.0025 | 0.0031 | 0.0039 | 0.0053 | 0.0068 | 83% |
| Bi–F | 2.150 | 1 | 0.0026 | 0.0028 | 0.0034 | 0.0042 | 0.0058 | 0.0074 | 85% |
| Bi–F | 2.175 | 1 | 0.0025 | 0.0028 | 0.0037 | 0.0048 | 0.0066 | 0.0085 | 82% |

Where a shell is narrow, a measurement sees its thermal σ² and the static variance of its lengths added together. By kind, and split at any gap of over 0.2 Å, these are:

| Pair | Contacts in the primitive cell | Mean length (Å) | Static variance (Å²) | Thermal σ² at 20 K (Å²) | At 300 K | Range of lengths (Å) | Range of σ² at 300 K |
| --- | --- | --- | --- | --- | --- | --- | --- |
| Sb–F | 6 | 1.895 | 0.0057 | 0.0017 | 0.0021 | 1.840 to 2.005 | 0.0016 to 0.0033 |
| Ta–F from 1.82 Å | 4 | 1.839 | 0.0003 | 0.0014 | 0.0015 | 1.823 to 1.856 | 0.0014 to 0.0016 |
| Ta–F from 2.08 Å | 2 | 2.088 | 0.0000 | 0.0023 | 0.0039 | 2.083 to 2.093 | 0.0039 to 0.0039 |
| Bi–F | 36 | 2.001 | 0.0079 | 0.0018 | 0.0024 | 1.931 to 2.175 | 0.0017 to 0.0048 |

#### Pair distribution

Every pair within 13.5 Å adds a Gaussian of variance σ² at its distance. With ρᵢⱼ(r) the pairs of two elements per Å and per atom, each counted from both of its atoms, ρ the atoms per Å³ and w an element's weight, G(r) = Σ wᵢ·wⱼ·ρᵢⱼ(r)/(⟨w⟩²·r) − 4πr·ρ. Here ρ = 1/14.250. For X-rays w is taken as the atomic number, and for neutrons it is the natural element's scattering length in pymatgen's table. At 300 K, in 1/Å²:

| r (Å) | X-rays | neutrons |
| --- | --- | --- |
| 1.20 | −1.06 | −1.06 |
| 1.30 | −1.15 | −1.15 |
| 1.40 | −1.23 | −1.23 |
| 1.50 | −1.32 | −1.32 |
| 1.60 | −1.41 | −1.41 |
| 1.70 | −1.49 | −1.49 |
| 1.80 | −0.06 | −0.48 |
| 1.90 | 5.08 | 3.32 |
| 2.00 | 2.00 | 1.03 |
| 2.10 | 1.11 | 0.32 |
| 2.20 | −0.64 | −0.97 |
| 2.30 | −1.94 | −1.92 |
| 2.40 | −2.06 | −1.87 |
| 2.50 | −1.99 | −1.22 |
| 2.60 | −1.70 | 0.38 |
| 2.70 | −1.31 | 2.45 |
| 2.80 | −1.18 | 3.36 |
| 2.90 | −1.38 | 2.75 |
| 3.00 | −1.71 | 1.49 |
| 3.10 | −2.01 | 0.18 |
| 3.20 | −2.13 | −0.83 |
| 3.30 | −1.94 | −1.36 |
| 3.40 | −1.45 | −1.42 |
| 3.50 | −0.94 | −1.24 |
| 3.60 | −0.75 | −1.08 |
| 3.70 | −1.00 | −1.14 |
| 3.80 | −1.02 | −0.96 |
| 3.90 | 0.77 | −0.50 |
| 4.00 | 1.28 | −0.84 |
| 4.10 | 0.31 | −0.91 |
| 4.20 | 1.14 | −0.68 |
| 4.30 | −0.58 | −0.66 |
| 4.40 | −0.19 | −0.26 |
| 4.50 | 0.51 | 0.30 |
| 4.60 | 0.93 | 0.85 |
| 4.70 | 1.48 | 1.49 |
| 4.80 | 2.63 | 2.22 |
| 4.90 | 3.95 | 2.74 |
| 5.00 | 4.00 | 2.51 |
| 5.10 | 2.55 | 1.45 |
| 5.20 | 1.03 | 0.16 |
| 5.30 | 0.33 | −0.75 |
| 5.40 | 0.17 | −1.09 |
| 5.50 | 0.03 | −1.03 |
| 5.60 | −0.35 | −0.83 |
| 5.70 | −0.90 | −0.67 |
| 5.80 | −1.26 | −0.58 |
| 5.90 | −0.96 | −0.36 |
| 6.00 | −0.21 | −0.02 |
| 6.10 | 0.29 | 0.00 |
| 6.20 | 0.91 | 0.05 |
| 6.30 | 1.35 | 0.16 |
| 6.40 | 0.99 | 0.15 |
| 6.50 | 0.02 | 0.04 |
| 6.60 | −0.94 | −0.14 |
| 6.70 | −1.60 | −0.44 |
| 6.80 | −2.11 | −0.81 |
| 6.90 | −2.53 | −1.11 |
| 7.00 | −2.72 | −1.15 |
| 7.10 | −2.57 | −0.81 |
| 7.20 | −2.10 | −0.11 |
| 7.30 | −1.33 | 0.81 |
| 7.40 | −0.15 | 1.71 |
| 7.50 | 1.40 | 2.35 |
| 7.60 | 2.44 | 2.41 |
| 7.70 | 1.91 | 1.67 |
| 7.80 | 0.49 | 0.38 |
| 7.90 | −0.40 | −0.88 |
| 8.00 | −1.03 | −1.77 |

#### Kinetic energies and isotopes

An atom's kinetic energy K is half of its share of every mode's energy, and its mean force constant is its mass times its mean square angular frequency. K exceeds the classical 3kT/2 by an amount that, when hot, goes as the force constant over the mass, so among one element's sites the stiffest draws the heavy isotopes most. Modes too soft to count elsewhere are given their classical energy here. For a nominal isotope one unit heavier than the element's mean mass m, whether or not it has one, ln β = (K/kT − 3/2)/(m + 1), to first order in the mass. For the first site below at 300 K that is (49.871/25.852 − 1.5)/(19.00 + 1) = 21.46×10⁻³. Between two phases at equilibrium the difference of their 1000 ln β is the vibrational part of the fractionation, per thousand. In the heaviest elements the nucleus's size matters more.

| Element | Atoms | Nearest neighbour (Å) | K at 20 K (meV) | K at 300 K | K at 600 K | Force constant (N/m) | 1000 ln β at 300 K | At 600 K |
| --- | --- | --- | --- | --- | --- | --- | --- | --- |
| F | 1 | 1.856 | 30.924 | 49.871 | 83.676 | 192 | 21.46 | 5.92 |
| F | 1 | 1.931 | 29.065 | 48.377 | 82.770 | 162 | 18.57 | 5.04 |
| F | 1 | 1.855 | 30.974 | 49.909 | 83.700 | 192 | 21.53 | 5.94 |
| F | 1 | 1.935 | 28.639 | 48.233 | 82.689 | 160 | 18.29 | 4.96 |
| F | 1 | 1.841 | 30.919 | 49.956 | 83.738 | 194 | 21.62 | 5.98 |
| F | 1 | 1.823 | 31.709 | 50.737 | 84.236 | 210 | 23.13 | 6.46 |
| F | 1 | 1.936 | 27.882 | 48.046 | 82.593 | 157 | 17.93 | 4.87 |
| F | 1 | 2.121 | 28.070 | 46.414 | 81.549 | 122 | 14.77 | 3.86 |
| F | 1 | 1.935 | 27.678 | 48.058 | 82.616 | 158 | 17.95 | 4.89 |
| F | 1 | 1.935 | 27.686 | 48.136 | 82.666 | 159 | 18.10 | 4.94 |
| F | 1 | 2.005 | 27.474 | 46.660 | 81.727 | 128 | 15.25 | 4.03 |
| F | 1 | 1.941 | 27.607 | 47.867 | 82.488 | 153 | 17.58 | 4.77 |
| F | 1 | 1.999 | 27.236 | 46.443 | 81.600 | 124 | 14.83 | 3.91 |
| F | 1 | 1.941 | 28.577 | 48.112 | 82.612 | 157 | 18.05 | 4.89 |
| F | 1 | 1.944 | 27.940 | 47.931 | 82.515 | 154 | 17.70 | 4.80 |
| F | 1 | 1.942 | 27.948 | 47.957 | 82.534 | 155 | 17.75 | 4.81 |
| F | 1 | 1.942 | 28.335 | 48.009 | 82.554 | 155 | 17.86 | 4.83 |
| F | 1 | 1.940 | 27.959 | 47.997 | 82.558 | 155 | 17.83 | 4.84 |
| F | 1 | 2.112 | 28.772 | 46.754 | 81.735 | 128 | 15.43 | 4.04 |
| F | 1 | 1.934 | 27.761 | 48.035 | 82.592 | 157 | 17.90 | 4.87 |
| F | 1 | 1.844 | 31.615 | 50.051 | 83.763 | 194 | 21.80 | 6.00 |
| F | 1 | 1.934 | 28.982 | 48.314 | 82.732 | 161 | 18.44 | 5.01 |
| F | 1 | 1.843 | 31.693 | 50.101 | 83.795 | 195 | 21.90 | 6.03 |
| F | 1 | 1.931 | 28.771 | 48.337 | 82.753 | 162 | 18.49 | 5.03 |
| F | 1 | 1.823 | 31.748 | 50.727 | 84.228 | 210 | 23.11 | 6.45 |
| F | 1 | 1.840 | 30.867 | 49.958 | 83.742 | 194 | 21.63 | 5.98 |
| F | 1 | 1.940 | 27.865 | 47.986 | 82.553 | 155 | 17.81 | 4.83 |
| F | 1 | 2.106 | 28.179 | 46.451 | 81.569 | 123 | 14.84 | 3.88 |
| F | 1 | 1.934 | 27.617 | 48.095 | 82.641 | 158 | 18.02 | 4.92 |
| F | 1 | 1.938 | 27.626 | 48.050 | 82.611 | 157 | 17.93 | 4.89 |
| F | 1 | 2.088 | 27.503 | 46.730 | 81.774 | 130 | 15.38 | 4.08 |
| F | 1 | 1.941 | 27.644 | 47.886 | 82.498 | 154 | 17.62 | 4.78 |
| F | 1 | 2.083 | 27.177 | 46.388 | 81.571 | 123 | 14.72 | 3.88 |
| F | 1 | 1.945 | 28.490 | 48.026 | 82.559 | 155 | 17.89 | 4.84 |
| F | 1 | 1.943 | 27.977 | 47.956 | 82.530 | 154 | 17.75 | 4.81 |
| F | 1 | 1.938 | 28.089 | 48.061 | 82.598 | 157 | 17.96 | 4.88 |
| F | 1 | 1.944 | 28.426 | 48.021 | 82.558 | 155 | 17.88 | 4.84 |
| F | 1 | 1.941 | 27.959 | 47.966 | 82.538 | 155 | 17.77 | 4.82 |
| F | 1 | 2.107 | 28.728 | 46.740 | 81.728 | 128 | 15.40 | 4.03 |
| F | 1 | 1.935 | 27.790 | 48.052 | 82.602 | 157 | 17.94 | 4.88 |
| Sb | 1 | 1.840 | 23.064 | 46.310 | 81.705 | 832 | 2.37 | 0.65 |
| Ta | 1 | 1.823 | 16.881 | 43.699 | 80.263 | 806 | 1.05 | 0.29 |
| Bi | 1 | 1.931 | 14.268 | 42.511 | 79.581 | 692 | 0.69 | 0.19 |
| Bi | 1 | 1.934 | 14.339 | 42.497 | 79.566 | 686 | 0.69 | 0.19 |
| Bi | 1 | 1.940 | 14.374 | 42.536 | 79.585 | 692 | 0.69 | 0.19 |
| Bi | 1 | 1.934 | 14.521 | 42.557 | 79.602 | 699 | 0.70 | 0.19 |
| Bi | 1 | 1.935 | 14.614 | 42.564 | 79.600 | 697 | 0.70 | 0.19 |
| Bi | 1 | 1.938 | 14.368 | 42.538 | 79.586 | 692 | 0.69 | 0.19 |

### Ordering F3-1

The phonons are the learned potential's, from a supercell of 3120 atoms and a mesh of 8×6×6 wave vectors. Distances are those of its static structure, with no thermal expansion.

#### Near contacts

Each row is a set of contacts that symmetry makes equal, in the first shell of its two elements. Two elements are listed if their shortest distance is within 1.25 times the larger of their nearest-neighbour distances. A shell ends at the widest gap in their distances that begins within 1.35 times the shortest. σ² is in Å². The last column is the share of the two atoms' separate motion at 300 K that their moving together removes.

| Pair | Length (Å) | In the primitive cell | σ² at 20 K | σ² at 100 K | σ² at 200 K | σ² at 300 K | σ² at 450 K | σ² at 600 K | Correlation |
| --- | --- | --- | --- | --- | --- | --- | --- | --- | --- |
| Sb–F | 1.840 | 1 | 0.0014 | 0.0014 | 0.0015 | 0.0016 | 0.0018 | 0.0021 | 95% |
| Sb–F | 1.840 | 1 | 0.0014 | 0.0014 | 0.0015 | 0.0016 | 0.0018 | 0.0021 | 94% |
| Sb–F | 1.844 | 1 | 0.0015 | 0.0015 | 0.0015 | 0.0016 | 0.0018 | 0.0022 | 96% |
| Sb–F | 1.844 | 1 | 0.0015 | 0.0015 | 0.0015 | 0.0016 | 0.0019 | 0.0022 | 96% |
| Sb–F | 2.000 | 1 | 0.0022 | 0.0023 | 0.0026 | 0.0031 | 0.0041 | 0.0052 | 88% |
| Sb–F | 2.012 | 1 | 0.0024 | 0.0024 | 0.0028 | 0.0033 | 0.0044 | 0.0056 | 88% |
| Ta–F | 1.818 | 1 | 0.0013 | 0.0013 | 0.0014 | 0.0014 | 0.0016 | 0.0019 | 95% |
| Ta–F | 1.822 | 1 | 0.0013 | 0.0013 | 0.0014 | 0.0014 | 0.0017 | 0.0019 | 94% |
| Ta–F | 1.853 | 1 | 0.0014 | 0.0014 | 0.0015 | 0.0016 | 0.0018 | 0.0022 | 96% |
| Ta–F | 1.855 | 1 | 0.0014 | 0.0014 | 0.0015 | 0.0016 | 0.0018 | 0.0022 | 96% |
| Ta–F | 2.082 | 1 | 0.0023 | 0.0025 | 0.0030 | 0.0037 | 0.0050 | 0.0064 | 84% |
| Ta–F | 2.119 | 1 | 0.0024 | 0.0027 | 0.0034 | 0.0044 | 0.0060 | 0.0078 | 84% |
| Bi–F | 1.932 | 1 | 0.0015 | 0.0015 | 0.0016 | 0.0017 | 0.0020 | 0.0024 | 95% |
| Bi–F | 1.933 | 1 | 0.0015 | 0.0016 | 0.0016 | 0.0017 | 0.0021 | 0.0025 | 95% |
| Bi–F | 1.933 | 1 | 0.0015 | 0.0015 | 0.0016 | 0.0017 | 0.0020 | 0.0025 | 95% |
| Bi–F | 1.935 | 1 | 0.0015 | 0.0015 | 0.0016 | 0.0017 | 0.0020 | 0.0024 | 93% |
| Bi–F | 1.935 | 1 | 0.0015 | 0.0015 | 0.0016 | 0.0017 | 0.0020 | 0.0025 | 95% |
| Bi–F | 1.936 | 1 | 0.0015 | 0.0016 | 0.0016 | 0.0017 | 0.0021 | 0.0025 | 95% |
| Bi–F | 1.936 | 1 | 0.0016 | 0.0016 | 0.0016 | 0.0017 | 0.0021 | 0.0025 | 95% |
| Bi–F | 1.936 | 1 | 0.0016 | 0.0016 | 0.0016 | 0.0017 | 0.0021 | 0.0025 | 95% |
| Bi–F | 1.937 | 1 | 0.0015 | 0.0015 | 0.0016 | 0.0017 | 0.0020 | 0.0024 | 94% |
| Bi–F | 1.937 | 1 | 0.0015 | 0.0015 | 0.0016 | 0.0017 | 0.0020 | 0.0024 | 94% |
| Bi–F | 1.938 | 1 | 0.0015 | 0.0015 | 0.0016 | 0.0017 | 0.0020 | 0.0024 | 94% |
| Bi–F | 1.938 | 1 | 0.0016 | 0.0016 | 0.0016 | 0.0017 | 0.0021 | 0.0025 | 95% |
| Bi–F | 1.940 | 1 | 0.0016 | 0.0016 | 0.0016 | 0.0018 | 0.0021 | 0.0025 | 95% |
| Bi–F | 1.940 | 1 | 0.0016 | 0.0016 | 0.0016 | 0.0018 | 0.0021 | 0.0025 | 95% |
| Bi–F | 1.941 | 1 | 0.0016 | 0.0016 | 0.0016 | 0.0018 | 0.0021 | 0.0025 | 94% |
| Bi–F | 1.941 | 1 | 0.0016 | 0.0016 | 0.0016 | 0.0018 | 0.0021 | 0.0025 | 95% |
| Bi–F | 1.942 | 1 | 0.0016 | 0.0016 | 0.0016 | 0.0018 | 0.0021 | 0.0025 | 95% |
| Bi–F | 1.942 | 1 | 0.0016 | 0.0016 | 0.0016 | 0.0018 | 0.0021 | 0.0025 | 95% |
| Bi–F | 1.942 | 1 | 0.0016 | 0.0016 | 0.0016 | 0.0018 | 0.0021 | 0.0025 | 95% |
| Bi–F | 1.942 | 1 | 0.0016 | 0.0016 | 0.0016 | 0.0018 | 0.0021 | 0.0025 | 95% |
| Bi–F | 1.943 | 1 | 0.0016 | 0.0016 | 0.0016 | 0.0018 | 0.0021 | 0.0025 | 95% |
| Bi–F | 1.943 | 1 | 0.0016 | 0.0016 | 0.0016 | 0.0018 | 0.0021 | 0.0025 | 95% |
| Bi–F | 1.944 | 1 | 0.0016 | 0.0016 | 0.0016 | 0.0018 | 0.0021 | 0.0026 | 95% |
| Bi–F | 1.945 | 1 | 0.0016 | 0.0016 | 0.0016 | 0.0018 | 0.0021 | 0.0026 | 95% |
| Bi–F | 2.095 | 1 | 0.0022 | 0.0023 | 0.0027 | 0.0033 | 0.0044 | 0.0055 | 85% |
| Bi–F | 2.099 | 1 | 0.0023 | 0.0023 | 0.0027 | 0.0032 | 0.0043 | 0.0054 | 87% |
| Bi–F | 2.100 | 1 | 0.0022 | 0.0023 | 0.0027 | 0.0033 | 0.0043 | 0.0055 | 86% |
| Bi–F | 2.108 | 1 | 0.0023 | 0.0024 | 0.0028 | 0.0034 | 0.0046 | 0.0058 | 87% |
| Bi–F | 2.116 | 1 | 0.0023 | 0.0024 | 0.0028 | 0.0035 | 0.0046 | 0.0059 | 87% |
| Bi–F | 2.122 | 1 | 0.0024 | 0.0025 | 0.0029 | 0.0036 | 0.0048 | 0.0061 | 85% |
| Bi–F | 2.126 | 1 | 0.0024 | 0.0026 | 0.0032 | 0.0040 | 0.0054 | 0.0069 | 84% |
| Bi–F | 2.129 | 1 | 0.0024 | 0.0026 | 0.0032 | 0.0040 | 0.0054 | 0.0069 | 84% |
| Bi–F | 2.133 | 1 | 0.0024 | 0.0025 | 0.0030 | 0.0037 | 0.0050 | 0.0064 | 84% |
| Bi–F | 2.143 | 1 | 0.0024 | 0.0026 | 0.0033 | 0.0041 | 0.0056 | 0.0072 | 82% |
| Bi–F | 2.146 | 1 | 0.0026 | 0.0027 | 0.0033 | 0.0041 | 0.0056 | 0.0072 | 85% |
| Bi–F | 2.147 | 1 | 0.0024 | 0.0026 | 0.0031 | 0.0039 | 0.0053 | 0.0068 | 85% |

Where a shell is narrow, a measurement sees its thermal σ² and the static variance of its lengths added together. By kind, and split at any gap of over 0.2 Å, these are:

| Pair | Contacts in the primitive cell | Mean length (Å) | Static variance (Å²) | Thermal σ² at 20 K (Å²) | At 300 K | Range of lengths (Å) | Range of σ² at 300 K |
| --- | --- | --- | --- | --- | --- | --- | --- |
| Sb–F | 6 | 1.897 | 0.0060 | 0.0017 | 0.0021 | 1.840 to 2.012 | 0.0016 to 0.0033 |
| Ta–F from 1.82 Å | 4 | 1.837 | 0.0003 | 0.0014 | 0.0015 | 1.818 to 1.855 | 0.0014 to 0.0016 |
| Ta–F from 2.08 Å | 2 | 2.101 | 0.0003 | 0.0024 | 0.0041 | 2.082 to 2.119 | 0.0037 to 0.0044 |
| Bi–F | 36 | 2.000 | 0.0076 | 0.0018 | 0.0024 | 1.932 to 2.147 | 0.0017 to 0.0041 |

#### Pair distribution

Every pair within 13.5 Å adds a Gaussian of variance σ² at its distance. With ρᵢⱼ(r) the pairs of two elements per Å and per atom, each counted from both of its atoms, ρ the atoms per Å³ and w an element's weight, G(r) = Σ wᵢ·wⱼ·ρᵢⱼ(r)/(⟨w⟩²·r) − 4πr·ρ. Here ρ = 1/14.267. For X-rays w is taken as the atomic number, and for neutrons it is the natural element's scattering length in pymatgen's table. At 300 K, in 1/Å²:

| r (Å) | X-rays | neutrons |
| --- | --- | --- |
| 1.20 | −1.06 | −1.06 |
| 1.30 | −1.15 | −1.15 |
| 1.40 | −1.23 | −1.23 |
| 1.50 | −1.32 | −1.32 |
| 1.60 | −1.41 | −1.41 |
| 1.70 | −1.49 | −1.49 |
| 1.80 | −0.01 | −0.45 |
| 1.90 | 5.00 | 3.27 |
| 2.00 | 2.02 | 1.05 |
| 2.10 | 1.17 | 0.37 |
| 2.20 | −0.65 | −0.98 |
| 2.30 | −1.96 | −1.93 |
| 2.40 | −2.06 | −1.86 |
| 2.50 | −1.99 | −1.22 |
| 2.60 | −1.70 | 0.36 |
| 2.70 | −1.32 | 2.43 |
| 2.80 | −1.18 | 3.36 |
| 2.90 | −1.38 | 2.75 |
| 3.00 | −1.71 | 1.48 |
| 3.10 | −2.01 | 0.19 |
| 3.20 | −2.13 | −0.82 |
| 3.30 | −1.95 | −1.35 |
| 3.40 | −1.47 | −1.42 |
| 3.50 | −0.94 | −1.24 |
| 3.60 | −0.72 | −1.05 |
| 3.70 | −0.93 | −1.10 |
| 3.80 | −0.80 | −0.91 |
| 3.90 | 0.86 | −0.48 |
| 4.00 | 0.65 | −0.92 |
| 4.10 | −0.39 | −1.04 |
| 4.20 | 0.99 | −0.75 |
| 4.30 | 0.30 | −0.61 |
| 4.40 | −0.18 | −0.29 |
| 4.50 | 0.56 | 0.33 |
| 4.60 | 1.14 | 0.93 |
| 4.70 | 1.81 | 1.55 |
| 4.80 | 2.97 | 2.23 |
| 4.90 | 4.16 | 2.71 |
| 5.00 | 4.05 | 2.49 |
| 5.10 | 2.47 | 1.49 |
| 5.20 | 0.81 | 0.22 |
| 5.30 | 0.01 | −0.72 |
| 5.40 | −0.15 | −1.09 |
| 5.50 | −0.28 | −1.05 |
| 5.60 | −0.61 | −0.85 |
| 5.70 | −1.02 | −0.71 |
| 5.80 | −1.20 | −0.60 |
| 5.90 | −0.85 | −0.36 |
| 6.00 | −0.27 | −0.16 |
| 6.10 | 0.39 | −0.06 |
| 6.20 | 1.11 | 0.05 |
| 6.30 | 1.37 | 0.09 |
| 6.40 | 0.92 | 0.12 |
| 6.50 | −0.07 | 0.08 |
| 6.60 | −0.96 | −0.05 |
| 6.70 | −1.56 | −0.31 |
| 6.80 | −2.03 | −0.70 |
| 6.90 | −2.44 | −1.03 |
| 7.00 | −2.66 | −1.09 |
| 7.10 | −2.55 | −0.78 |
| 7.20 | −2.11 | −0.12 |
| 7.30 | −1.34 | 0.75 |
| 7.40 | −0.15 | 1.61 |
| 7.50 | 1.39 | 2.24 |
| 7.60 | 2.45 | 2.33 |
| 7.70 | 2.09 | 1.66 |
| 7.80 | 0.74 | 0.42 |
| 7.90 | −0.33 | −0.88 |
| 8.00 | −0.94 | −1.77 |

#### Kinetic energies and isotopes

An atom's kinetic energy K is half of its share of every mode's energy, and its mean force constant is its mass times its mean square angular frequency. K exceeds the classical 3kT/2 by an amount that, when hot, goes as the force constant over the mass, so among one element's sites the stiffest draws the heavy isotopes most. Modes too soft to count elsewhere are given their classical energy here. For a nominal isotope one unit heavier than the element's mean mass m, whether or not it has one, ln β = (K/kT − 3/2)/(m + 1), to first order in the mass. For the first site below at 300 K that is (49.912/25.852 − 1.5)/(19.00 + 1) = 21.54×10⁻³. Between two phases at equilibrium the difference of their 1000 ln β is the vibrational part of the fractionation, per thousand. In the heaviest elements the nucleus's size matters more.

| Element | Atoms | Nearest neighbour (Å) | K at 20 K (meV) | K at 300 K | K at 600 K | Force constant (N/m) | 1000 ln β at 300 K | At 600 K |
| --- | --- | --- | --- | --- | --- | --- | --- | --- |
| F | 1 | 1.855 | 31.018 | 49.912 | 83.701 | 192 | 21.54 | 5.94 |
| F | 1 | 1.933 | 29.021 | 48.346 | 82.751 | 161 | 18.51 | 5.02 |
| F | 1 | 1.853 | 31.048 | 49.960 | 83.732 | 193 | 21.63 | 5.97 |
| F | 1 | 1.844 | 31.685 | 50.132 | 83.813 | 196 | 21.96 | 6.05 |
| F | 1 | 1.935 | 27.837 | 48.152 | 82.669 | 159 | 18.13 | 4.94 |
| F | 1 | 1.818 | 31.961 | 50.898 | 84.336 | 214 | 23.44 | 6.56 |
| F | 1 | 1.942 | 27.669 | 47.888 | 82.496 | 153 | 17.62 | 4.78 |
| F | 1 | 2.108 | 28.120 | 46.423 | 81.554 | 122 | 14.79 | 3.87 |
| F | 1 | 1.938 | 27.554 | 48.007 | 82.586 | 157 | 17.85 | 4.86 |
| F | 1 | 1.937 | 27.629 | 48.083 | 82.633 | 158 | 18.00 | 4.91 |
| F | 1 | 2.095 | 25.772 | 45.824 | 81.270 | 114 | 13.63 | 3.59 |
| F | 1 | 1.940 | 27.688 | 47.918 | 82.518 | 154 | 17.68 | 4.80 |
| F | 1 | 2.126 | 25.497 | 45.578 | 81.128 | 110 | 13.15 | 3.45 |
| F | 1 | 1.942 | 28.404 | 48.051 | 82.579 | 156 | 17.94 | 4.86 |
| F | 1 | 1.942 | 28.017 | 47.979 | 82.544 | 155 | 17.80 | 4.82 |
| F | 1 | 1.943 | 27.948 | 47.933 | 82.519 | 154 | 17.71 | 4.80 |
| F | 1 | 1.942 | 28.553 | 48.079 | 82.591 | 156 | 17.99 | 4.87 |
| F | 1 | 1.941 | 28.009 | 47.995 | 82.555 | 155 | 17.83 | 4.83 |
| F | 1 | 2.099 | 28.894 | 46.809 | 81.765 | 129 | 15.53 | 4.07 |
| F | 1 | 1.936 | 27.729 | 48.009 | 82.577 | 156 | 17.86 | 4.86 |
| F | 1 | 1.936 | 28.604 | 48.180 | 82.657 | 159 | 18.19 | 4.93 |
| F | 1 | 1.844 | 31.852 | 50.084 | 83.779 | 195 | 21.87 | 6.02 |
| F | 1 | 1.932 | 28.714 | 48.297 | 82.730 | 161 | 18.41 | 5.00 |
| F | 1 | 1.933 | 28.621 | 48.270 | 82.714 | 160 | 18.36 | 4.99 |
| F | 1 | 1.822 | 31.893 | 50.808 | 84.277 | 212 | 23.27 | 6.50 |
| F | 1 | 1.937 | 27.692 | 48.071 | 82.621 | 158 | 17.97 | 4.90 |
| F | 1 | 1.940 | 27.793 | 47.949 | 82.532 | 155 | 17.74 | 4.81 |
| F | 1 | 2.012 | 29.922 | 47.408 | 82.093 | 139 | 16.69 | 4.39 |
| F | 1 | 1.840 | 30.825 | 49.942 | 83.736 | 194 | 21.59 | 5.98 |
| F | 1 | 1.840 | 30.759 | 49.923 | 83.725 | 193 | 21.56 | 5.97 |
| F | 1 | 2.082 | 27.434 | 46.651 | 81.727 | 128 | 15.23 | 4.03 |
| F | 1 | 1.936 | 27.852 | 48.024 | 82.581 | 156 | 17.88 | 4.86 |
| F | 1 | 2.000 | 29.065 | 47.370 | 82.110 | 140 | 16.62 | 4.40 |
| F | 1 | 1.944 | 28.607 | 48.080 | 82.590 | 156 | 17.99 | 4.87 |
| F | 1 | 1.943 | 27.839 | 47.915 | 82.508 | 154 | 17.67 | 4.79 |
| F | 1 | 1.938 | 28.055 | 48.037 | 82.583 | 156 | 17.91 | 4.86 |
| F | 1 | 1.945 | 28.275 | 47.965 | 82.527 | 154 | 17.77 | 4.81 |
| F | 1 | 1.941 | 27.970 | 47.984 | 82.549 | 155 | 17.81 | 4.83 |
| F | 1 | 2.116 | 28.594 | 46.690 | 81.700 | 127 | 15.30 | 4.01 |
| F | 1 | 1.935 | 27.744 | 48.057 | 82.606 | 157 | 17.95 | 4.88 |
| Sb | 1 | 1.840 | 22.963 | 46.353 | 81.731 | 838 | 2.39 | 0.66 |
| Ta | 1 | 1.818 | 16.794 | 43.712 | 80.274 | 810 | 1.05 | 0.29 |
| Bi | 1 | 1.933 | 14.456 | 42.537 | 79.592 | 695 | 0.69 | 0.19 |
| Bi | 1 | 1.932 | 14.591 | 42.529 | 79.587 | 694 | 0.69 | 0.19 |
| Bi | 1 | 1.936 | 14.489 | 42.521 | 79.576 | 689 | 0.69 | 0.19 |
| Bi | 1 | 1.940 | 14.404 | 42.546 | 79.590 | 694 | 0.69 | 0.19 |
| Bi | 1 | 1.935 | 14.570 | 42.555 | 79.594 | 695 | 0.70 | 0.19 |
| Bi | 1 | 1.936 | 14.290 | 42.526 | 79.581 | 691 | 0.69 | 0.19 |

### Limits

As a test, six supercells were drawn from the harmonic phonons' own distribution of displacements, with zero-point motion. This is the rms force that the harmonic constants miss in them, as a share of the whole, at the first of 100, 300 and 600 K where it passes 40%. The test's supercell is smaller than the phonons', and has harmonic constants of its own. A large share need not shift an element's mean frequency much.

| T (K) | All atoms of ordering F3-4 | F | Sb | Ta | Bi |
| --- | --- | --- | --- | --- | --- |
| 600 | 46% | 50% | 37% | 41% | 39% |

| T (K) | All atoms of ordering F3-9 | F | Sb | Ta | Bi |
| --- | --- | --- | --- | --- | --- |
| 600 | 45% | 49% | 43% | 40% | 38% |

| T (K) | All atoms of ordering F3-1 | F | Sb | Ta | Bi |
| --- | --- | --- | --- | --- | --- |
| 600 | 44% | 48% | 38% | 34% | 40% |

The motion is harmonic, so the peaks are symmetric. These values have no error bar of their own. With the force constants interpolated between the supercell's own wave vectors, ordering F3-4 has imaginary modes down to 0.14i THz, which are left out of any sum that meets them. At q = (−1/6, 1/12, −1/12) in the conventional cell's reciprocal axes, interpolation gives 0.14i THz, and a supercell that holds that wave vector gives 0.40 THz. So that mode is an artefact of the interpolation. With the force constants interpolated between the supercell's own wave vectors, ordering F3-1 has imaginary modes down to 0.07i THz, which are left out of any sum that meets them. At q = (−2/13, 1/13, −1/13) in the conventional cell's reciprocal axes, interpolation gives 0.07i THz, and a supercell that holds that wave vector gives 0.37 THz. So that mode is an artefact of the interpolation. In ordering F3-4 46% of the rms force at 600 K isn't harmonic, so its values at that temperature and above are rough. In ordering F3-9 45% of the rms force at 600 K isn't harmonic, so its values at that temperature and above are rough. In ordering F3-1 44% of the rms force at 600 K isn't harmonic, so its values at that temperature and above are rough. No separate long-range electric term is added to the phonons, so the splitting of longitudinal from transverse optical modes is missing at Γ and rough near it.

## Optical properties of TaBi6SbF40 in polymorph F3

Values are weighted means over 2 orderings of this polymorph, ordering F3-4 (P1) (57%) and ordering F3-9 (P1) (33%), which together stand for 90% of its weight at 300 K. Each one's share includes the orderings that it stands for, which have no DFT of their own.

### Ordering F3-4 (P1)

#### Set-up

The cell has 48 atoms, and these vectors in Å, which fix the axes x, y and z and all fractional coordinates: a₁ = (7.6396, -0.0387, -0.0443); a₂ = (3.3216, 9.2466, -0.0601); a₃ = (2.3149, 3.5688, 9.3843). The ground state is that of r²SCAN+rVV10 in VASP, at 600 eV on a 3×2×2 mesh, with 410 valence electrons.

```
       N       E                     dE             d eps       ncg     rms          rms(c)
DAV:   1    -0.641721559857E+03   -0.64172E+03   -0.71749E+00  6800   0.281E+01    0.387E+01
DAV:   2    -0.641553538886E+03    0.16802E+00   -0.10413E+00  7944   0.113E+01    0.274E+01
DAV:   3    -0.641583202133E+03   -0.29663E-01   -0.31304E-01  7976   0.699E+00    0.525E+00
DAV:   4    -0.641563817810E+03    0.19384E-01   -0.10664E-01  8048   0.450E+00    0.961E-01
DAV:   5    -0.641564983809E+03   -0.11660E-02   -0.18099E-02  7928   0.905E-01    0.407E-01
DAV:   6    -0.641565013142E+03   -0.29333E-04   -0.24709E-03  7200   0.638E-01    0.189E-01
DAV:   7    -0.641564974206E+03    0.38936E-04   -0.27841E-04  7120   0.255E-01    0.830E-02
DAV:   8    -0.641564961662E+03    0.12544E-04   -0.11361E-04  4904   0.100E-01
   1 F= -.64156496E+03 E0= -.64156496E+03  d E =-.667472E-36
```

Its density was then held while many empty bands were found on other meshes. ε₂ is the sum of the squared dipoles of all the vertical transitions at each energy, broadened by Gaussians of 0.1 eV, since tetrahedra need too much memory in so large a cell. This treats electrons and holes as independent, so it has no excitons, no local fields and no transitions that need a phonon. These are the optical run's main settings.

```
ENCUT = 600
NBANDS = 398
ISMEAR = 0
SIGMA = 0.1
METAGGA = R2SCAN
LUSE_VDW = True
BPARAM = 11.95
CPARAM = 0.0093
ICHARG = 11
LOPTICS = True
OMEGAMAX = 120
NEDOS = 12001
CSHIFT = 1e-06
```

#### Convergence

On the 3×2×2 mesh VASP's real part begins with the static tensor:

```
  frequency dependent      REAL DIELECTRIC FUNCTION (independent particle, no local field effects) density-density
     E(ev)        X           Y           Z
    0.000000    2.660542    2.783280    2.764505
```

On the 4×3×3 mesh VASP's real part begins with the static tensor:

```
  frequency dependent      REAL DIELECTRIC FUNCTION (independent particle, no local field effects) density-density
     E(ev)        X           Y           Z
    0.000000    2.660049    2.782044    2.763759
```

| Mesh | Distinct points | Bands | Complete to (eV) | Least direct gap (eV) | ε₁(0) along x | Along y | Along z | Mean |
| --- | --- | --- | --- | --- | --- | --- | --- | --- |
| 3×2×2 | 8 | 400 | 29.88 | 2.800 | 2.660 | 2.783 | 2.764 | 2.736 |
| 4×3×3 | 19 | 400 | 29.85 | 2.800 | 2.660 | 2.782 | 2.764 | 2.735 |

A run is complete up to its top band's lowest level, measured from the valence top. VASP rounds the number of bands up to suit its processors, so two meshes can have unlike numbers. The finer mesh is the one used from here on. As a check, the static limit was also summed directly from the dipoles at the mesh's points, as ε = 1 + (8π e²/V) Σ w r²/ΔE, where r² is the squared dipole as a mean over x, y and z, with e² = 14.400 eV Å, V = 666.18 Å³ and w each point's weight with its spins. That gives 2.735, against 2.735 from VASP. Up to 27 eV, where both runs are complete, this sum is 2.647 on the coarser mesh and 2.646 on the finer. The table shows how this sum and the oscillator strengths build up with the transitions' energy.

| Up to (eV) | ε₁(0) so far | Electrons' worth of strength |
| --- | --- | --- |
| 3 | 1.001 | 0.00 |
| 4 | 1.153 | 0.93 |
| 5 | 1.322 | 2.57 |
| 6 | 1.429 | 4.13 |
| 7 | 1.657 | 8.94 |
| 8 | 1.822 | 13.25 |
| 9 | 1.874 | 15.06 |
| 10 | 1.917 | 16.95 |
| 12 | 2.142 | 30.39 |
| 14 | 2.260 | 39.77 |
| 16 | 2.310 | 45.10 |
| 18 | 2.379 | 54.92 |
| 20 | 2.471 | 71.02 |
| 22 | 2.541 | 85.84 |
| 24 | 2.596 | 99.82 |
| 26 | 2.633 | 110.94 |
| 28 | 2.659 | 119.89 |
| 30 | 2.679 | 128.04 |
| all | 2.735 | 172.50 |

A complete set of bands would give about the cell's 410 electrons, so 237 are missing, all in transitions above 29.85 eV. One electron's strength at the energy ΔE adds (4π e² ħ²/mV)/ΔE² = 2.07 eV²/ΔE² to the static permittivity. So the permittivity here is too low, by at most 237 × 2.07/29.85² = 0.55, and by less as far as those transitions lie higher.

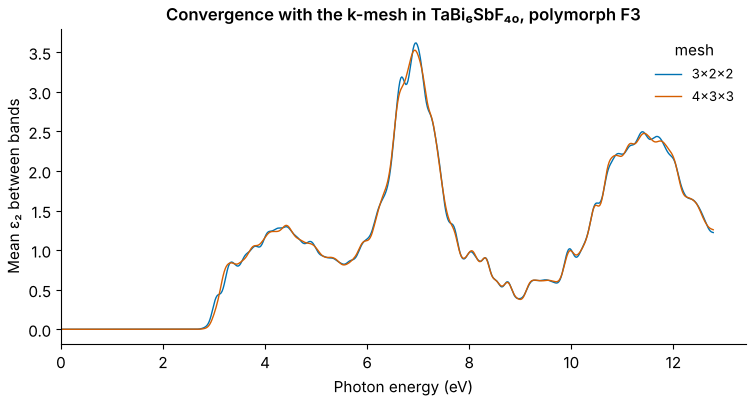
Ordering F3-4 (P1). The mean ε₂ of transitions between bands on each k-mesh, as calculated, with no shift and no further smoothing.

#### The gap

The band edges were sought on the finer mesh and in a further run at the held density, at Γ and at the band edges' own points. These are VASP's levels in eV round the gap, where the edges and the least direct gap lie.

```
 k-point     3 :       0.5000    0.0000    0.0000
  band No.  band energies     occupation
    204      -2.6103      2.00000
    205      -2.5846      2.00000
    206       0.5376      0.00000
    207       0.8083      0.00000
 k-point     1 :       0.0000    0.0000    0.0000
  band No.  band energies     occupation
    204      -2.6164      2.00000
    205      -2.6114      2.00000
    206       0.1885      0.00000
    207       0.7780      0.00000
```

So r²SCAN+rVV10 has the valence top at (0.5, 0, 0) and the conduction bottom at Γ, and its gap is 0.1885 − (-2.5846) = 2.773 eV. The least direct gap is 2.800 eV, at Γ.

A semilocal functional tends to make gaps too narrow, so the levels were calculated again in the hybrid HSE06. A gap needs fewer k-points than a spectrum does. It was run at 500 eV on a 3×2×2 mesh, with the band edges' own points added at no weight where the mesh lacks them. r²SCAN was run first with the same settings and no rVV10, to give the starting orbitals and a gap to compare with.

```
 k-point     9 :      -0.3333    0.3333    0.3333
  band No.  band energies     occupation
    204      -2.6197      2.00000
    205      -2.5819      2.00000
    206       0.5356      0.00000
    207       0.7722      0.00000
 k-point     1 :       0.0000    0.0000    0.0000
  band No.  band energies     occupation
    204      -2.6101      2.00000
    205      -2.6047      2.00000
    206       0.2036      0.00000
    207       0.7837      0.00000
```

Its gap is 0.2036 − (-2.5819) = 2.785 eV, and its least direct gap among these few points 2.808 eV. The hybrid then took these settings and cycles.

```
ENCUT = 500
NBANDS = 216
GGA = PE
LHFCALC = True
HFSCREEN = 0.20787
PRECFOCK = Fast
```

```
       N       E                     dE             d eps       ncg     rms          rms(c)
DAV:   1    -0.276588700344E+03   -0.27659E+03   -0.50548E+00  7168   0.121E+01    0.694E+01
DAV:   2    -0.276672222878E+03   -0.83523E-01   -0.60653E-01  7592   0.479E+00    0.869E+01
DAV:   3    -0.276670675414E+03    0.15475E-02   -0.64572E-02  6664   0.117E+00    0.820E+01
DAV:   4    -0.276668654735E+03    0.20207E-02   -0.11628E-02  4968   0.617E-01    0.686E+01
DAV:   5    -0.276667912835E+03    0.74190E-03   -0.34557E-03  3288   0.428E-01    0.548E+01
DAV:   6    -0.276667685239E+03    0.22760E-03   -0.17736E-03  2512   0.422E-01    0.424E+01
DAV:   7    -0.276667698650E+03   -0.13411E-04   -0.13745E-03  2384   0.397E-01
   1 F= -.27666770E+03 E0= -.27666770E+03  d E =-.177553-135
```

These are its levels at every point that was run.

```
 k-point     1 :       0.0000    0.0000    0.0000
  band No.  band energies     occupation
    204      -3.7626      2.00000
    205      -3.7431      2.00000
    206       0.4836      0.00000
    207       1.1117      0.00000
 k-point     2 :       0.3333    0.0000    0.0000
  band No.  band energies     occupation
    204      -3.7597      2.00000
    205      -3.7161      2.00000
    206       0.7294      0.00000
    207       1.0979      0.00000
 k-point     3 :       0.0000    0.5000    0.0000
  band No.  band energies     occupation
    204      -3.7886      2.00000
    205      -3.7791      2.00000
    206       0.6807      0.00000
    207       1.1155      0.00000
 k-point     4 :       0.3333    0.5000    0.0000
  band No.  band energies     occupation
    204      -3.7732      2.00000
    205      -3.7451      2.00000
    206       0.8291      0.00000
    207       1.1054      0.00000
 k-point     5 :       0.0000    0.0000    0.5000
  band No.  band energies     occupation
    204      -3.7364      2.00000
    205      -3.7300      2.00000
    206       0.7313      0.00000
    207       0.9123      0.00000
 k-point     6 :       0.3333    0.0000    0.5000
  band No.  band energies     occupation
    204      -3.7366      2.00000
    205      -3.7197      2.00000
    206       0.8324      0.00000
    207       1.0947      0.00000
 k-point     7 :       0.0000    0.5000    0.5000
  band No.  band energies     occupation
    204      -3.7812      2.00000
    205      -3.7591      2.00000
    206       0.7358      0.00000
    207       0.9701      0.00000
 k-point     8 :       0.3333    0.5000    0.5000
  band No.  band energies     occupation
    204      -3.7779      2.00000
    205      -3.7415      2.00000
    206       0.8021      0.00000
    207       1.0993      0.00000
 k-point     9 :      -0.3333    0.3333    0.3333
  band No.  band energies     occupation
    204      -3.7638      2.00000
    205      -3.7407      2.00000
    206       0.8367      0.00000
    207       1.0858      0.00000
```

The valence top lies at (0.333, 0, 0) and the conduction bottom at Γ, so the gap is 0.4836 − (-3.7161) = 4.200 eV. Among these points the least direct gap is 4.227 eV, at Γ. At the same settings the hybrid thus changes the gap by +1.414 eV. Those settings, with no rVV10, a lower cutoff and fewer points, take the gap from r²SCAN+rVV10's 2.773 to 2.785 eV, which no error bar here covers. Against the gap of the spectrum's own bands, HSE06's lies 4.1997 − 2.7731 = 1.4266 eV higher. Moving all their empty levels up by that puts their least direct gap at 2.800 + 1.427 = 4.23 eV.

For an error bar both were run again on a 2×2×2 mesh. First r²SCAN, then HSE06:

```
 k-point     2 :       0.5000    0.0000    0.0000
  band No.  band energies     occupation
    204      -2.6035      2.00000
    205      -2.5784      2.00000
    206       0.5448      0.00000
    207       0.8142      0.00000
 k-point     1 :       0.0000    0.0000    0.0000
  band No.  band energies     occupation
    204      -2.6100      2.00000
    205      -2.6046      2.00000
    206       0.2036      0.00000
    207       0.7838      0.00000
```

```
 k-point     2 :       0.5000    0.0000    0.0000
  band No.  band energies     occupation
    204      -3.7611      2.00000
    205      -3.7091      2.00000
    206       0.8452      0.00000
    207       1.1349      0.00000
 k-point     1 :       0.0000    0.0000    0.0000
  band No.  band energies     occupation
    204      -3.7625      2.00000
    205      -3.7430      2.00000
    206       0.4839      0.00000
    207       1.1119      0.00000
```

Here the gaps are 0.2036 − (-2.5784) = 2.782 eV and 0.4839 − (-3.7091) = 4.193 eV, so the hybrid's change is +1.411 eV. HSE06's gaps on the two meshes differ by |4.1997 − 4.1930| = 0.0067 eV.

Spin–orbit coupling was left out, since no p, d or f shell of arsenic or a heavier element makes up 5% of either band edge.

#### Which transitions are allowed

A transition's oscillator strength along an axis is f = ΔE |r|² / (ħ²/2m), with r the dipole between its two states, read from VASP's file WAVEDER. It is added up over degenerate levels, for one spin. ħ²/2m is 3.810 eV Å². Here and below, physical constants are CODATA's. V1 is the highest filled band and C1 the lowest empty one. Here a transition counts as allowed if f reaches 0.05 along some axis, as forbidden if it stays under 0.001, and as weak in between. These are the lowest at the points of the further run, among those from at most the 11 highest filled bands to at most the 7 lowest empty ones, with r²SCAN+rVV10's own energies.

At Γ:

| ΔE (eV) | From | To | r² along x, y, z (Å²) | f along x | f along y | f along z | Kind |
| --- | --- | --- | --- | --- | --- | --- | --- |
| 2.800 | V1 (F p 99%) | C1 (F p 56% and Bi s 34%) | 0.0024, 0.0018, 0.0027 | 0.0018 | 0.0013 | 0.0019 | weak |
| 2.805 | V2 (F p 99%) | C1 (F p 56% and Bi s 34%) | 0.0003, 0.0010, 0.0001 | 0.0002 | 0.0008 | 0.0001 | forbidden |
| 2.846 | V3 (F p 99%) | C1 (F p 56% and Bi s 34%) | 0.0034, 0.0011, 0.0002 | 0.0026 | 0.0008 | 0.0001 | weak |
| 2.868 | V4 (F p 99%) | C1 (F p 56% and Bi s 34%) | 0.0125, 0.0345, 0.0171 | 0.0094 | 0.0260 | 0.0129 | weak |
| 2.916 | V5 (F p 99%) | C1 (F p 56% and Bi s 34%) | 0.0084, 0.0092, 0.0004 | 0.0064 | 0.0070 | 0.0003 | weak |
| 2.938 | V6 (F p 98%) | C1 (F p 56% and Bi s 34%) | 0.0025, 0.0025, 0.0030 | 0.0019 | 0.0019 | 0.0023 | weak |
| 2.959 | V7 (F p 98%) | C1 (F p 56% and Bi s 34%) | 0.0002, 0.0065, 0.0015 | 0.0002 | 0.0050 | 0.0011 | weak |
| 2.976 | V8 (F p 98%) | C1 (F p 56% and Bi s 34%) | 0.0136, 0.0690, 0.0065 | 0.0106 | 0.0539 | 0.0051 | allowed |
| 3.006 | V9 (F p 97%) | C1 (F p 56% and Bi s 34%) | 0.0002, 0.1513, 0.0048 | 0.0002 | 0.1194 | 0.0038 | allowed |
| 3.013 | V10 (F p 97%) | C1 (F p 56% and Bi s 34%) | 0.1096, 0.0501, 0.0300 | 0.0866 | 0.0396 | 0.0237 | allowed |
| 3.020 | V11 (F p 98%) | C1 (F p 56% and Bi s 34%) | 0.0161, 0.0342, 0.0239 | 0.0128 | 0.0271 | 0.0190 | weak |
| 3.389 | V1 (F p 99%) | C2 (F p 56% and Bi s 37%) | 0.0015, 0.0002, 0.0003 | 0.0013 | 0.0002 | 0.0003 | weak |

At (-0.333, 0.333, 0.333):

| ΔE (eV) | From | To | r² along x, y, z (Å²) | f along x | f along y | f along z | Kind |
| --- | --- | --- | --- | --- | --- | --- | --- |
| 3.117 | V1 (F p 99%) | C1 (F p 56% and Bi s 35%) | 0.0001, 0.0024, 0.0015 | 0.0001 | 0.0020 | 0.0012 | weak |
| 3.156 | V2 (F p 99%) | C1 (F p 56% and Bi s 35%) | 0.0007, 0.0027, 0.0019 | 0.0006 | 0.0022 | 0.0016 | weak |
| 3.187 | V3 (F p 99%) | C1 (F p 56% and Bi s 35%) | 0.0018, 0.0060, 0.0012 | 0.0015 | 0.0050 | 0.0010 | weak |
| 3.217 | V4 (F p 99%) | C1 (F p 56% and Bi s 35%) | 0.0013, 0.0012, 0.0048 | 0.0011 | 0.0010 | 0.0040 | weak |
| 3.267 | V5 (F p 98%) | C1 (F p 56% and Bi s 35%) | 0.0067, 0.0000, 0.0052 | 0.0057 | 0.0000 | 0.0045 | weak |
| 3.301 | V6 (F p 98%) | C1 (F p 56% and Bi s 35%) | 0.0004, 0.0005, 0.0010 | 0.0003 | 0.0004 | 0.0009 | forbidden |
| 3.319 | V7 (F p 97%) | C1 (F p 56% and Bi s 35%) | 0.0020, 0.0029, 0.0076 | 0.0018 | 0.0025 | 0.0066 | weak |
| 3.341 | V8 (F p 97%) | C1 (F p 56% and Bi s 35%) | 0.0054, 0.0182, 0.0007 | 0.0048 | 0.0160 | 0.0006 | weak |
| 3.350 | V9 (F p 97%) | C1 (F p 56% and Bi s 35%) | 0.0105, 0.0024, 0.0039 | 0.0092 | 0.0022 | 0.0034 | weak |
| 3.353 | V1 (F p 99%) | C2 (F p 57% and Bi s 36%) | 0.0027, 0.0041, 0.0001 | 0.0023 | 0.0036 | 0.0001 | weak |
| 3.377 | V10 (F p 97%) | C1 (F p 56% and Bi s 35%) | 0.0099, 0.0038, 0.0079 | 0.0088 | 0.0034 | 0.0070 | weak |
| 3.384 | V11 (F p 98%) | C1 (F p 56% and Bi s 35%) | 0.0108, 0.0025, 0.0010 | 0.0096 | 0.0022 | 0.0009 | weak |

The lowest transition, at Γ, goes from F p 99% to F p 56% and Bi s 34%. It is weak, with f = 0.002 along z. The lowest allowed one at the points listed lies 0.176 eV higher, at Γ.

#### The spectrum

These are rows of VASP's imaginary part, every 0.1 eV and then every 0.5, on the 4×3×3 mesh, from just under the gap, before any shift.

```
  frequency dependent IMAGINARY DIELECTRIC FUNCTION (independent particle, no local field effects) density-density
     E(ev)      X         Y         Z
    2.500000    0.000000    0.000000    0.000000
    2.600000    0.000018    0.000021    0.000017
    2.700000    0.000613    0.000915    0.000569
    2.800000    0.006185    0.010859    0.005239
    2.900000    0.043861    0.067939    0.034915
    3.000000    0.194535    0.224623    0.162282
    3.100000    0.475985    0.457636    0.352238
    3.200000    0.842809    0.752834    0.582059
    3.300000    0.934154    0.818924    0.754382
    3.400000    0.918815    0.767870    0.821532
    3.500000    0.952461    0.773467    0.778002
    3.600000    0.930969    0.923253    0.817695
    3.700000    0.951583    1.035054    0.990137
    3.800000    0.993133    1.070909    1.101572
    3.900000    0.997337    1.050122    1.181387
    4.000000    1.078157    1.167045    1.238478
    4.100000    1.118898    1.313017    1.244846
    4.200000    1.087929    1.381476    1.246925
    4.300000    1.088100    1.342072    1.338265
    4.400000    1.067409    1.424924    1.429082
    4.500000    1.022880    1.391048    1.363453
    4.600000    0.995942    1.291578    1.223336
    4.700000    0.977768    1.241861    1.148590
    4.800000    0.957384    1.163543    1.158060
    4.900000    0.977071    1.090715    1.179404
    5.000000    0.959592    1.034164    1.091377
    5.100000    0.892293    0.970871    0.970184
    5.200000    0.834754    0.922625    0.953116
    5.300000    0.858848    0.884251    0.985161
    5.400000    0.898108    0.826454    0.919124
    5.500000    0.815390    0.797988    0.847899
    5.600000    0.751897    0.889203    0.824928
    5.700000    0.811702    0.956509    0.849167
    5.800000    0.902258    1.065929    0.911550
    5.900000    1.036865    1.214173    0.991536
    6.000000    1.045540    1.381548    0.943676
    6.100000    1.071688    1.652489    0.968316
    6.200000    1.222106    1.790933    1.370919
    6.300000    1.244461    2.002054    1.734732
    6.400000    1.286243    2.331915    1.956205
    6.500000    1.546384    2.832723    2.525775
    6.600000    1.995994    3.332523    3.335581
    6.700000    2.159544    3.526223    3.553068
    6.800000    2.431264    3.681928    3.700169
    6.900000    2.934788    3.891763    3.686540
    7.000000    2.955406    4.150951    3.303628
    7.100000    2.803437    3.599031    3.142528
    7.200000    2.793258    2.544273    3.060878
    7.300000    2.636946    2.350151    2.733999
    7.400000    2.179748    2.107516    2.141906
    7.500000    1.794534    1.603965    1.686442
    7.600000    1.387922    1.356185    1.445160
    7.700000    1.178392    1.231211    1.319406
    7.800000    0.874107    1.048965    1.100728
    7.900000    0.752038    0.936036    1.016583
    8.000000    0.812292    0.957411    1.145174
    8.100000    0.745516    0.987969    1.145367
    8.200000    0.640790    0.848563    1.079840
    8.300000    0.858256    0.725304    1.116627
    8.400000    0.938747    0.578908    0.771086
    8.500000    0.988543    0.455604    0.451032
    8.600000    0.874286    0.396427    0.412546
    8.700000    0.679978    0.595047    0.443599
    8.800000    0.485633    0.637196    0.538018
    8.900000    0.342811    0.345385    0.566437
    9.000000    0.393996    0.275505    0.455847
    9.100000    0.550726    0.387106    0.442330
    9.200000    0.623755    0.607138    0.569993
    9.300000    0.573564    0.686667    0.606718
    9.400000    0.558396    0.664114    0.617029
    9.500000    0.527291    0.740095    0.586118
    9.600000    0.507771    0.821921    0.513866
    9.700000    0.473024    0.816451    0.505693
    9.800000    0.432795    0.885579    0.677240
    9.900000    0.481791    1.114778    1.098487
   10.000000    0.587188    1.154318    1.239779
   10.100000    0.764031    0.960949    1.084537
   10.200000    1.006697    0.901875    1.114975
   10.300000    1.318817    0.915142    1.233753
   10.400000    1.968254    0.955050    1.395326
   10.500000    2.032766    1.044071    1.616190
   10.600000    1.843916    1.189535    1.892306
   10.700000    2.276770    1.512001    2.258705
   10.800000    2.582557    1.581882    2.339339
   10.900000    2.627655    1.606858    2.339725
   11.000000    2.509060    1.750860    2.331833
   11.100000    2.444133    2.022041    2.454524
   11.200000    2.377411    2.209320    2.446856
   11.300000    2.284894    2.376526    2.477713
   11.400000    2.315663    2.532720    2.568103
   11.500000    2.317331    2.556659    2.474982
   11.600000    2.255229    2.533498    2.348940
   11.700000    2.272679    2.463639    2.372121
   11.800000    2.278236    2.400443    2.405680
   11.900000    2.224978    2.302711    2.315959
   12.000000    2.117345    2.175807    2.234097
   12.100000    1.787361    2.031235    1.958726
   12.200000    1.494007    1.954804    1.670432
   12.300000    1.415088    1.962396    1.609169
   12.400000    1.451171    1.871000    1.552774
   12.500000    1.458859    1.712184    1.425603
   12.600000    1.309226    1.547474    1.296706
   12.700000    1.168793    1.489751    1.193578
   13.000000    1.059561    1.274553    1.000298
   13.500000    0.773540    0.866935    0.833583
   14.000000    0.844342    0.622349    0.695635
   14.500000    0.719905    0.516486    0.586157
   15.000000    0.515929    0.441201    0.473075
   15.500000    0.627028    0.548874    0.588821
   16.000000    0.691987    0.594928    0.614670
   16.500000    0.827244    0.779211    0.783825
   17.000000    0.959051    0.922095    0.952817
   17.500000    1.034524    1.068503    1.106216
   18.000000    1.278383    1.100494    1.298496
   18.500000    1.459910    1.213500    1.350022
   19.000000    1.449400    1.406104    1.361705
   19.500000    1.472033    1.590628    1.405575
   20.000000    1.318518    1.415643    1.189317
   20.500000    1.183296    1.288017    1.047222
   21.000000    1.184151    1.122047    1.069025
   21.500000    1.131175    1.068898    1.067543
   22.000000    1.070289    1.075499    1.088074
   22.500000    0.980489    1.074253    1.122450
   23.000000    0.900406    0.955681    1.093121
   23.500000    0.906292    0.910602    0.978151
```

Every transition under 30 eV was moved up by the 1.427 eV that brings the gap to HSE06's, with its dipole kept, and ε₁ was found again. That takes the mean static permittivity from 2.74 to 2.48, with principal values from 2.36 to 2.58.

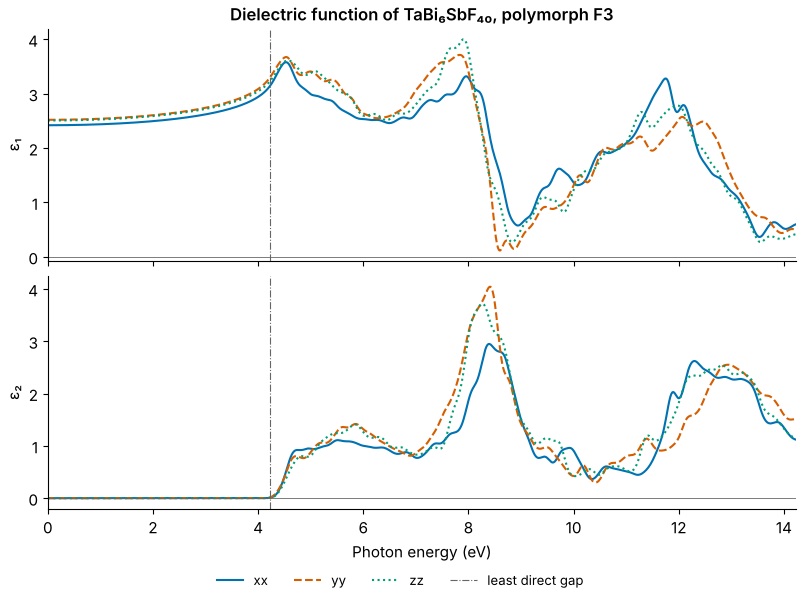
Ordering F3-4 (P1). The real (top) and imaginary (bottom) diagonal parts of the dielectric tensor from independent transitions in r²SCAN+rVV10, moved up by 1.43 eV to HSE06's gap, smoothed by 0.05 eV.

The table gives the tensor that results, in the axes above, each value as a mean over 0.02 eV. The complex index is n + ik = √ε, the absorption coefficient is α = 4πk/λ, and the reflectance face on is |(√ε − 1)/(√ε + 1)|². In the table n, k and α are those of the mean of the tensor's diagonal, and R is the mean over its three principal polarisations.

| Energy (eV) | ε₁ xx | ε₁ yy | ε₁ zz | ε₁ xy | ε₁ xz | ε₁ yz | ε₂ xx | ε₂ yy | ε₂ zz | ε₂ xy | ε₂ xz | ε₂ yz | n | k | α (1/µm) | R (%) |
| --- | --- | --- | --- | --- | --- | --- | --- | --- | --- | --- | --- | --- | --- | --- | --- | --- |
| 0.0 | 2.42 | 2.52 | 2.51 | 0.04 | 0.09 | 0.01 | 0.00 | 0.00 | 0.00 | 0.00 | 0.00 | 0.00 | 1.575 | 0.000 | 0.00 | 5.0 |
| 0.5 | 2.42 | 2.52 | 2.51 | 0.04 | 0.09 | 0.01 | 0.00 | 0.00 | 0.00 | 0.00 | 0.00 | 0.00 | 1.577 | 0.000 | 0.00 | 5.0 |
| 1.0 | 2.44 | 2.54 | 2.53 | 0.05 | 0.09 | 0.01 | 0.00 | 0.00 | 0.00 | 0.00 | 0.00 | 0.00 | 1.581 | 0.000 | 0.00 | 5.1 |
| 1.5 | 2.46 | 2.56 | 2.55 | 0.05 | 0.09 | 0.01 | 0.00 | 0.00 | 0.00 | 0.00 | 0.00 | 0.00 | 1.589 | 0.000 | 0.00 | 5.2 |
| 2.0 | 2.50 | 2.60 | 2.59 | 0.05 | 0.10 | 0.01 | 0.00 | 0.00 | 0.00 | 0.00 | 0.00 | 0.00 | 1.601 | 0.000 | 0.00 | 5.3 |
| 2.5 | 2.55 | 2.66 | 2.64 | 0.05 | 0.11 | 0.01 | 0.00 | 0.00 | 0.00 | 0.00 | 0.00 | 0.00 | 1.617 | 0.000 | 0.00 | 5.6 |
| 3.0 | 2.62 | 2.74 | 2.72 | 0.05 | 0.11 | 0.01 | 0.00 | 0.00 | 0.00 | 0.00 | 0.00 | 0.00 | 1.641 | 0.000 | 0.00 | 5.9 |
| 3.3 | 2.68 | 2.81 | 2.78 | 0.05 | 0.12 | 0.01 | 0.00 | 0.00 | 0.00 | 0.00 | 0.00 | 0.00 | 1.660 | 0.000 | 0.00 | 6.2 |
| 3.4 | 2.70 | 2.83 | 2.81 | 0.05 | 0.13 | 0.01 | 0.00 | 0.00 | 0.00 | 0.00 | 0.00 | 0.00 | 1.668 | 0.000 | 0.00 | 6.3 |
| 3.5 | 2.73 | 2.86 | 2.84 | 0.06 | 0.13 | 0.01 | 0.00 | 0.00 | 0.00 | 0.00 | 0.00 | 0.00 | 1.677 | 0.000 | 0.00 | 6.4 |
| 3.6 | 2.76 | 2.90 | 2.87 | 0.06 | 0.13 | 0.01 | 0.00 | 0.00 | 0.00 | 0.00 | 0.00 | 0.00 | 1.686 | 0.000 | 0.00 | 6.5 |
| 3.7 | 2.80 | 2.93 | 2.90 | 0.06 | 0.14 | 0.01 | 0.00 | 0.00 | 0.00 | 0.00 | 0.00 | 0.00 | 1.696 | 0.000 | 0.00 | 6.7 |
| 3.8 | 2.84 | 2.98 | 2.94 | 0.06 | 0.14 | 0.01 | 0.00 | 0.00 | 0.00 | 0.00 | 0.00 | 0.00 | 1.708 | 0.000 | 0.00 | 6.8 |
| 3.9 | 2.88 | 3.02 | 2.99 | 0.06 | 0.15 | 0.01 | 0.00 | 0.00 | 0.00 | 0.00 | 0.00 | 0.00 | 1.722 | 0.000 | 0.00 | 7.0 |
| 4.0 | 2.94 | 3.08 | 3.04 | 0.06 | 0.15 | 0.01 | 0.00 | 0.00 | 0.00 | 0.00 | 0.00 | 0.00 | 1.738 | 0.000 | 0.00 | 7.3 |
| 4.1 | 3.01 | 3.16 | 3.11 | 0.06 | 0.16 | 0.01 | 0.00 | 0.00 | 0.00 | 0.00 | 0.00 | 0.00 | 1.758 | 0.000 | 0.00 | 7.6 |
| 4.2 | 3.10 | 3.26 | 3.20 | 0.06 | 0.17 | 0.00 | 0.00 | 0.00 | 0.00 | 0.00 | 0.00 | 0.00 | 1.785 | 0.000 | 0.00 | 7.9 |
| 4.3 | 3.25 | 3.41 | 3.32 | 0.06 | 0.19 | 0.00 | 0.03 | 0.04 | 0.02 | 0.00 | 0.01 | -0.01 | 1.824 | 0.008 | 0.36 | 8.5 |
| 4.4 | 3.44 | 3.57 | 3.49 | 0.06 | 0.20 | 0.01 | 0.14 | 0.18 | 0.12 | 0.01 | 0.04 | -0.02 | 1.871 | 0.039 | 1.73 | 9.2 |
| 4.5 | 3.59 | 3.68 | 3.60 | 0.02 | 0.16 | 0.04 | 0.40 | 0.38 | 0.30 | 0.02 | 0.06 | -0.01 | 1.906 | 0.094 | 4.30 | 9.8 |
| 4.6 | 3.55 | 3.65 | 3.62 | -0.02 | 0.14 | 0.04 | 0.76 | 0.69 | 0.53 | -0.05 | 0.03 | 0.01 | 1.907 | 0.173 | 8.08 | 10.1 |
| 4.7 | 3.29 | 3.43 | 3.54 | 0.05 | 0.16 | 0.04 | 0.93 | 0.82 | 0.71 | -0.12 | -0.02 | 0.03 | 1.862 | 0.221 | 10.51 | 9.6 |
| 4.8 | 3.13 | 3.32 | 3.41 | 0.12 | 0.22 | 0.01 | 0.91 | 0.78 | 0.81 | -0.12 | -0.05 | 0.04 | 1.828 | 0.228 | 11.10 | 9.2 |
| 4.9 | 3.08 | 3.37 | 3.33 | 0.18 | 0.30 | 0.00 | 0.94 | 0.76 | 0.79 | -0.08 | 0.01 | 0.03 | 1.820 | 0.228 | 11.30 | 9.1 |
| 5.0 | 2.98 | 3.42 | 3.38 | 0.20 | 0.29 | 0.00 | 0.95 | 0.88 | 0.80 | -0.02 | 0.10 | 0.03 | 1.821 | 0.240 | 12.18 | 9.1 |
| 5.1 | 2.97 | 3.36 | 3.43 | 0.19 | 0.25 | -0.02 | 0.93 | 1.01 | 0.94 | 0.01 | 0.12 | 0.04 | 1.823 | 0.264 | 13.63 | 9.3 |
| 5.2 | 2.93 | 3.25 | 3.34 | 0.20 | 0.23 | -0.02 | 0.98 | 1.08 | 1.09 | 0.05 | 0.11 | 0.02 | 1.805 | 0.291 | 15.32 | 9.2 |
| 5.3 | 2.89 | 3.22 | 3.26 | 0.14 | 0.25 | -0.02 | 1.00 | 1.04 | 1.16 | 0.10 | 0.10 | 0.04 | 1.792 | 0.297 | 15.97 | 9.1 |
| 5.4 | 2.88 | 3.27 | 3.16 | 0.10 | 0.27 | -0.08 | 1.05 | 1.13 | 1.23 | 0.06 | 0.15 | 0.04 | 1.790 | 0.317 | 17.36 | 9.2 |
| 5.5 | 2.78 | 3.22 | 3.06 | 0.12 | 0.24 | -0.10 | 1.12 | 1.28 | 1.25 | 0.06 | 0.17 | -0.03 | 1.772 | 0.343 | 19.14 | 9.1 |
| 5.6 | 2.69 | 3.06 | 3.02 | 0.10 | 0.27 | -0.06 | 1.09 | 1.38 | 1.24 | 0.07 | 0.17 | -0.08 | 1.746 | 0.354 | 20.09 | 8.9 |
| 5.7 | 2.65 | 2.96 | 3.00 | 0.10 | 0.26 | -0.01 | 1.09 | 1.33 | 1.31 | 0.04 | 0.23 | -0.06 | 1.731 | 0.359 | 20.73 | 8.7 |
| 5.8 | 2.59 | 2.91 | 2.89 | 0.13 | 0.23 | -0.03 | 1.08 | 1.41 | 1.41 | 0.06 | 0.28 | -0.03 | 1.715 | 0.379 | 22.28 | 8.7 |
| 5.9 | 2.54 | 2.73 | 2.68 | 0.11 | 0.14 | -0.06 | 1.04 | 1.42 | 1.40 | 0.09 | 0.31 | -0.06 | 1.672 | 0.385 | 23.00 | 8.2 |
| 6.0 | 2.54 | 2.63 | 2.58 | 0.09 | 0.10 | -0.03 | 1.00 | 1.31 | 1.26 | 0.08 | 0.24 | -0.12 | 1.647 | 0.361 | 21.93 | 7.7 |
| 6.1 | 2.52 | 2.60 | 2.60 | 0.07 | 0.14 | 0.02 | 0.99 | 1.25 | 1.16 | 0.07 | 0.25 | -0.11 | 1.642 | 0.346 | 21.38 | 7.5 |
| 6.2 | 2.51 | 2.55 | 2.64 | 0.06 | 0.09 | 0.03 | 0.96 | 1.19 | 1.15 | 0.03 | 0.29 | -0.09 | 1.637 | 0.336 | 21.10 | 7.4 |
| 6.3 | 2.52 | 2.55 | 2.60 | 0.10 | 0.00 | 0.05 | 0.97 | 1.11 | 1.18 | 0.01 | 0.24 | -0.07 | 1.633 | 0.332 | 21.20 | 7.3 |
| 6.4 | 2.48 | 2.57 | 2.51 | 0.13 | 0.02 | 0.03 | 0.97 | 1.05 | 1.12 | 0.02 | 0.14 | -0.06 | 1.620 | 0.323 | 20.97 | 7.0 |
| 6.5 | 2.45 | 2.58 | 2.52 | 0.13 | 0.11 | 0.02 | 0.91 | 0.99 | 0.99 | 0.04 | 0.12 | -0.08 | 1.615 | 0.299 | 19.67 | 6.7 |
| 6.6 | 2.49 | 2.64 | 2.62 | 0.14 | 0.13 | 0.03 | 0.85 | 0.93 | 0.95 | 0.02 | 0.19 | -0.11 | 1.630 | 0.280 | 18.71 | 6.8 |
| 6.7 | 2.55 | 2.69 | 2.65 | 0.15 | 0.06 | 0.08 | 0.84 | 0.90 | 0.98 | 0.04 | 0.21 | -0.11 | 1.645 | 0.276 | 18.76 | 7.0 |
| 6.8 | 2.57 | 2.76 | 2.63 | 0.14 | 0.02 | 0.10 | 0.89 | 0.84 | 0.94 | 0.00 | 0.15 | -0.09 | 1.650 | 0.270 | 18.59 | 7.0 |
| 6.9 | 2.53 | 2.90 | 2.69 | 0.23 | 0.05 | 0.09 | 0.85 | 0.80 | 0.86 | -0.01 | 0.07 | -0.05 | 1.664 | 0.251 | 17.52 | 7.1 |
| 7.0 | 2.62 | 3.07 | 2.80 | 0.29 | 0.13 | 0.07 | 0.76 | 0.86 | 0.83 | 0.06 | 0.05 | -0.07 | 1.699 | 0.240 | 17.04 | 7.4 |
| 7.1 | 2.76 | 3.17 | 2.93 | 0.31 | 0.17 | 0.08 | 0.79 | 0.94 | 0.84 | 0.12 | 0.05 | -0.10 | 1.736 | 0.246 | 17.71 | 8.0 |
| 7.2 | 2.85 | 3.31 | 3.04 | 0.31 | 0.23 | 0.07 | 0.87 | 1.02 | 0.89 | 0.18 | 0.03 | -0.12 | 1.771 | 0.262 | 19.11 | 8.5 |
| 7.3 | 2.90 | 3.42 | 3.13 | 0.29 | 0.32 | 0.11 | 1.01 | 1.18 | 0.98 | 0.25 | 0.06 | -0.24 | 1.798 | 0.294 | 21.74 | 9.1 |
| 7.4 | 2.83 | 3.52 | 3.17 | 0.27 | 0.39 | 0.31 | 1.06 | 1.33 | 0.97 | 0.30 | 0.12 | -0.26 | 1.808 | 0.309 | 23.16 | 9.4 |
| 7.5 | 2.93 | 3.59 | 3.45 | 0.23 | 0.48 | 0.41 | 1.04 | 1.57 | 0.92 | 0.41 | 0.19 | -0.12 | 1.851 | 0.318 | 24.15 | 10.0 |
| 7.6 | 3.00 | 3.57 | 3.81 | 0.06 | 0.56 | 0.46 | 1.19 | 1.76 | 1.24 | 0.44 | 0.34 | -0.09 | 1.897 | 0.368 | 28.35 | 11.0 |
| 7.7 | 2.97 | 3.65 | 3.84 | -0.04 | 0.49 | 0.63 | 1.25 | 1.94 | 1.67 | 0.31 | 0.55 | 0.06 | 1.915 | 0.423 | 33.02 | 11.6 |
| 7.8 | 3.08 | 3.71 | 3.85 | 0.05 | 0.36 | 0.66 | 1.27 | 2.24 | 1.90 | 0.17 | 0.59 | 0.34 | 1.939 | 0.464 | 36.72 | 12.3 |
| 7.9 | 3.30 | 3.71 | 4.06 | 0.18 | 0.42 | 0.55 | 1.45 | 2.68 | 2.33 | 0.25 | 0.58 | 0.63 | 1.995 | 0.539 | 43.19 | 13.6 |
| 8.0 | 3.33 | 3.43 | 3.84 | 0.16 | 0.48 | 0.24 | 1.89 | 3.21 | 3.15 | 0.35 | 0.85 | 0.92 | 2.001 | 0.687 | 55.68 | 15.3 |
| 8.1 | 3.08 | 2.97 | 3.15 | 0.14 | 0.23 | -0.33 | 2.14 | 3.49 | 3.52 | 0.41 | 1.09 | 0.91 | 1.923 | 0.793 | 65.08 | 16.1 |
| 8.2 | 3.07 | 2.55 | 2.65 | 0.16 | -0.06 | -0.61 | 2.31 | 3.66 | 3.66 | 0.43 | 1.15 | 0.43 | 1.870 | 0.859 | 71.36 | 16.9 |
| 8.3 | 2.85 | 2.16 | 1.99 | 0.15 | -0.30 | -0.54 | 2.81 | 3.81 | 3.76 | 0.70 | 1.10 | 0.10 | 1.804 | 0.959 | 80.71 | 18.0 |
| 8.4 | 2.21 | 1.52 | 1.43 | -0.19 | -0.51 | -0.37 | 2.99 | 4.11 | 3.39 | 0.84 | 1.02 | -0.19 | 1.676 | 1.043 | 88.83 | 18.9 |
| 8.5 | 1.82 | 0.44 | 1.29 | -0.55 | -0.73 | -0.02 | 2.84 | 3.84 | 3.15 | 0.74 | 0.92 | -0.20 | 1.527 | 1.073 | 92.43 | 19.9 |
| 8.6 | 1.55 | 0.01 | 0.99 | -0.74 | -0.92 | 0.10 | 2.79 | 2.77 | 3.10 | 0.33 | 0.59 | -0.02 | 1.389 | 1.039 | 90.55 | 20.3 |
| 8.7 | 1.06 | 0.36 | 0.52 | -0.54 | -0.75 | 0.13 | 2.74 | 2.34 | 2.87 | 0.09 | 0.35 | 0.13 | 1.299 | 1.020 | 89.91 | 19.1 |
| 8.8 | 0.71 | 0.20 | 0.24 | -0.47 | -0.76 | -0.01 | 2.29 | 2.23 | 2.30 | 0.08 | 0.41 | 0.30 | 1.159 | 0.980 | 87.43 | 18.6 |
| 8.9 | 0.57 | 0.12 | 0.30 | -0.40 | -0.92 | -0.17 | 1.90 | 1.73 | 1.79 | -0.03 | 0.18 | 0.23 | 1.041 | 0.867 | 78.23 | 17.7 |
| 9.0 | 0.59 | 0.34 | 0.51 | -0.33 | -0.71 | -0.25 | 1.47 | 1.40 | 1.49 | -0.01 | -0.12 | 0.13 | 1.002 | 0.725 | 66.12 | 14.5 |
| 9.1 | 0.71 | 0.49 | 0.65 | -0.30 | -0.48 | -0.21 | 1.25 | 1.27 | 1.36 | -0.05 | -0.03 | -0.06 | 1.013 | 0.639 | 58.94 | 11.2 |
| 9.2 | 0.76 | 0.56 | 0.70 | -0.24 | -0.54 | 0.00 | 0.95 | 1.10 | 1.17 | -0.01 | 0.05 | -0.03 | 0.986 | 0.546 | 50.89 | 9.0 |
| 9.3 | 1.05 | 0.74 | 0.95 | -0.29 | -0.62 | -0.02 | 0.75 | 0.95 | 1.00 | 0.00 | -0.07 | 0.13 | 1.048 | 0.430 | 40.50 | 6.3 |
| 9.4 | 1.26 | 0.91 | 1.12 | -0.34 | -0.49 | -0.14 | 0.79 | 0.94 | 1.11 | -0.07 | -0.26 | 0.19 | 1.129 | 0.419 | 39.96 | 5.2 |
| 9.5 | 1.27 | 0.92 | 1.06 | -0.26 | -0.25 | -0.31 | 0.79 | 0.99 | 1.16 | -0.18 | -0.15 | 0.06 | 1.129 | 0.435 | 41.90 | 5.0 |
| 9.6 | 1.43 | 0.86 | 1.05 | -0.17 | -0.41 | -0.17 | 0.64 | 0.89 | 1.08 | -0.16 | 0.00 | -0.15 | 1.124 | 0.387 | 37.68 | 4.5 |
| 9.7 | 1.66 | 0.92 | 1.01 | -0.18 | -0.49 | 0.01 | 0.79 | 0.75 | 1.12 | -0.15 | -0.27 | -0.04 | 1.159 | 0.384 | 37.74 | 4.3 |
| 9.8 | 1.57 | 0.97 | 0.76 | -0.13 | -0.17 | -0.09 | 0.94 | 0.62 | 0.90 | -0.23 | -0.37 | 0.10 | 1.112 | 0.370 | 36.73 | 3.5 |
| 9.9 | 1.52 | 1.11 | 0.95 | -0.03 | -0.09 | -0.19 | 0.96 | 0.48 | 0.49 | -0.23 | -0.17 | 0.04 | 1.129 | 0.286 | 28.70 | 2.4 |
| 10.0 | 1.34 | 1.31 | 1.24 | 0.07 | -0.10 | -0.22 | 0.93 | 0.40 | 0.42 | -0.18 | -0.14 | -0.02 | 1.166 | 0.250 | 25.29 | 2.2 |
| 10.1 | 1.31 | 1.54 | 1.44 | 0.12 | -0.09 | -0.24 | 0.72 | 0.52 | 0.43 | -0.07 | -0.07 | -0.12 | 1.219 | 0.228 | 23.31 | 2.2 |
| 10.2 | 1.35 | 1.41 | 1.58 | 0.04 | -0.11 | -0.16 | 0.55 | 0.68 | 0.51 | 0.04 | -0.08 | -0.25 | 1.226 | 0.237 | 24.51 | 2.2 |
| 10.3 | 1.55 | 1.36 | 1.59 | -0.04 | -0.05 | 0.00 | 0.36 | 0.41 | 0.57 | 0.00 | -0.07 | -0.28 | 1.237 | 0.181 | 18.88 | 1.9 |
| 10.4 | 1.80 | 1.62 | 1.60 | -0.02 | -0.04 | 0.13 | 0.37 | 0.28 | 0.49 | -0.05 | 0.01 | -0.19 | 1.302 | 0.146 | 15.41 | 2.3 |
| 10.5 | 1.95 | 1.89 | 1.78 | 0.04 | -0.06 | 0.15 | 0.50 | 0.34 | 0.42 | -0.07 | 0.04 | -0.07 | 1.378 | 0.153 | 16.29 | 3.0 |
| 10.6 | 1.92 | 2.02 | 1.92 | 0.11 | -0.08 | 0.08 | 0.63 | 0.55 | 0.54 | -0.02 | 0.10 | -0.02 | 1.413 | 0.203 | 21.82 | 3.7 |
| 10.7 | 1.90 | 1.98 | 1.93 | 0.10 | -0.14 | 0.08 | 0.58 | 0.68 | 0.60 | 0.05 | 0.14 | -0.04 | 1.409 | 0.220 | 23.88 | 3.8 |
| 10.8 | 1.96 | 1.98 | 1.96 | 0.09 | -0.19 | 0.10 | 0.56 | 0.67 | 0.62 | 0.11 | 0.15 | -0.02 | 1.419 | 0.217 | 23.72 | 3.9 |
| 10.9 | 2.01 | 2.07 | 1.99 | 0.05 | -0.26 | 0.12 | 0.54 | 0.71 | 0.60 | 0.16 | 0.15 | 0.00 | 1.439 | 0.214 | 23.60 | 4.1 |
| 11.0 | 2.09 | 2.08 | 2.08 | 0.00 | -0.32 | 0.14 | 0.51 | 0.81 | 0.53 | 0.20 | 0.12 | 0.05 | 1.459 | 0.212 | 23.59 | 4.4 |
| 11.1 | 2.17 | 2.08 | 2.28 | -0.08 | -0.38 | 0.14 | 0.49 | 0.82 | 0.50 | 0.21 | 0.08 | 0.09 | 1.490 | 0.203 | 22.78 | 4.7 |
| 11.2 | 2.31 | 2.19 | 2.56 | -0.13 | -0.42 | 0.18 | 0.44 | 0.85 | 0.61 | 0.17 | 0.01 | 0.16 | 1.547 | 0.205 | 23.22 | 5.3 |
| 11.3 | 2.52 | 2.23 | 2.72 | -0.15 | -0.44 | 0.14 | 0.46 | 1.05 | 0.98 | 0.15 | -0.07 | 0.35 | 1.598 | 0.260 | 29.81 | 6.4 |
| 11.4 | 2.71 | 2.03 | 2.47 | -0.18 | -0.43 | -0.15 | 0.55 | 1.18 | 1.25 | 0.14 | -0.14 | 0.47 | 1.582 | 0.314 | 36.25 | 6.9 |
| 11.5 | 2.92 | 1.92 | 2.35 | -0.22 | -0.44 | -0.35 | 0.71 | 1.01 | 1.11 | 0.13 | -0.19 | 0.21 | 1.577 | 0.299 | 34.86 | 6.7 |
| 11.6 | 3.08 | 2.03 | 2.49 | -0.28 | -0.45 | -0.25 | 0.94 | 0.91 | 1.09 | 0.08 | -0.28 | 0.07 | 1.620 | 0.302 | 35.55 | 6.9 |
| 11.7 | 3.25 | 2.15 | 2.61 | -0.31 | -0.45 | -0.21 | 1.21 | 0.91 | 1.20 | 0.00 | -0.41 | 0.10 | 1.667 | 0.332 | 39.35 | 7.7 |
| 11.8 | 3.31 | 2.27 | 2.70 | -0.28 | -0.32 | -0.29 | 1.79 | 0.94 | 1.35 | -0.07 | -0.62 | 0.13 | 1.708 | 0.397 | 47.50 | 8.8 |
| 11.9 | 2.73 | 2.38 | 2.76 | -0.25 | 0.00 | -0.40 | 2.12 | 1.02 | 1.56 | -0.07 | -0.61 | 0.05 | 1.685 | 0.464 | 55.97 | 9.4 |
| 12.0 | 2.65 | 2.54 | 2.79 | -0.32 | 0.06 | -0.48 | 1.82 | 1.13 | 1.80 | -0.11 | -0.42 | -0.11 | 1.697 | 0.467 | 56.82 | 9.5 |
| 12.1 | 2.86 | 2.59 | 2.68 | -0.28 | -0.02 | -0.38 | 2.13 | 1.44 | 2.17 | -0.28 | -0.42 | -0.36 | 1.736 | 0.552 | 67.69 | 10.8 |
| 12.2 | 2.57 | 2.42 | 2.36 | -0.15 | 0.07 | -0.14 | 2.54 | 1.58 | 2.34 | -0.31 | -0.61 | -0.37 | 1.690 | 0.637 | 78.76 | 11.6 |
| 12.3 | 2.15 | 2.40 | 2.13 | -0.09 | 0.44 | -0.09 | 2.65 | 1.59 | 2.35 | -0.34 | -0.56 | -0.30 | 1.637 | 0.671 | 83.67 | 12.0 |
| 12.4 | 1.84 | 2.47 | 2.02 | 0.05 | 0.56 | -0.06 | 2.54 | 1.70 | 2.32 | -0.35 | -0.20 | -0.27 | 1.605 | 0.681 | 85.59 | 12.1 |
| 12.5 | 1.72 | 2.50 | 1.94 | 0.16 | 0.42 | -0.07 | 2.45 | 1.94 | 2.42 | -0.24 | -0.01 | -0.27 | 1.599 | 0.710 | 89.92 | 12.4 |
| 12.6 | 1.56 | 2.34 | 1.73 | 0.13 | 0.37 | -0.02 | 2.40 | 2.17 | 2.47 | -0.13 | 0.05 | -0.33 | 1.563 | 0.751 | 95.92 | 12.7 |
| 12.7 | 1.48 | 2.21 | 1.64 | 0.08 | 0.28 | 0.04 | 2.30 | 2.32 | 2.45 | -0.13 | 0.14 | -0.32 | 1.537 | 0.767 | 98.72 | 12.7 |
| 12.8 | 1.44 | 1.99 | 1.47 | 0.11 | 0.21 | 0.09 | 2.30 | 2.51 | 2.55 | -0.15 | 0.14 | -0.34 | 1.514 | 0.811 | 105.16 | 13.3 |
| 12.9 | 1.31 | 1.72 | 1.22 | 0.16 | 0.18 | 0.17 | 2.33 | 2.55 | 2.51 | -0.11 | 0.21 | -0.34 | 1.459 | 0.844 | 110.39 | 13.8 |
| 13.0 | 1.19 | 1.48 | 1.10 | 0.15 | 0.03 | 0.26 | 2.27 | 2.55 | 2.37 | -0.04 | 0.25 | -0.31 | 1.408 | 0.851 | 112.14 | 13.8 |
| 13.1 | 1.12 | 1.28 | 1.07 | 0.11 | -0.08 | 0.32 | 2.27 | 2.48 | 2.35 | -0.03 | 0.14 | -0.21 | 1.378 | 0.860 | 114.12 | 14.0 |
| 13.2 | 0.97 | 1.12 | 0.91 | 0.11 | -0.02 | 0.31 | 2.28 | 2.42 | 2.42 | -0.06 | 0.02 | -0.16 | 1.337 | 0.888 | 118.80 | 14.6 |
| 13.3 | 0.79 | 0.95 | 0.69 | 0.17 | 0.06 | 0.36 | 2.24 | 2.34 | 2.35 | -0.07 | 0.07 | -0.14 | 1.276 | 0.904 | 121.83 | 15.2 |
| 13.4 | 0.57 | 0.82 | 0.52 | 0.24 | 0.05 | 0.40 | 2.16 | 2.21 | 2.26 | 0.01 | 0.12 | -0.05 | 1.211 | 0.913 | 123.98 | 15.8 |
| 13.5 | 0.35 | 0.73 | 0.28 | 0.22 | 0.03 | 0.42 | 1.89 | 2.07 | 2.05 | 0.11 | 0.16 | 0.04 | 1.119 | 0.895 | 122.51 | 16.2 |
| 13.6 | 0.39 | 0.73 | 0.27 | 0.14 | -0.02 | 0.41 | 1.55 | 1.96 | 1.72 | 0.17 | 0.20 | 0.14 | 1.066 | 0.818 | 112.80 | 14.5 |
| 13.7 | 0.56 | 0.69 | 0.39 | 0.09 | -0.11 | 0.34 | 1.42 | 1.97 | 1.61 | 0.17 | 0.19 | 0.26 | 1.072 | 0.777 | 107.90 | 13.1 |
| 13.8 | 0.65 | 0.55 | 0.37 | 0.05 | -0.15 | 0.21 | 1.44 | 1.90 | 1.57 | 0.17 | 0.15 | 0.29 | 1.059 | 0.773 | 108.06 | 12.8 |
| 13.9 | 0.60 | 0.44 | 0.33 | 0.02 | -0.18 | 0.17 | 1.47 | 1.76 | 1.46 | 0.16 | 0.10 | 0.26 | 1.021 | 0.766 | 107.87 | 13.0 |
| 14.0 | 0.50 | 0.43 | 0.33 | 0.00 | -0.17 | 0.15 | 1.35 | 1.58 | 1.33 | 0.17 | 0.05 | 0.30 | 0.976 | 0.727 | 103.21 | 12.4 |
| 14.1 | 0.52 | 0.50 | 0.37 | -0.02 | -0.15 | 0.08 | 1.20 | 1.49 | 1.22 | 0.17 | 0.06 | 0.33 | 0.962 | 0.677 | 96.82 | 10.9 |
| 14.2 | 0.60 | 0.51 | 0.41 | -0.05 | -0.19 | 0.00 | 1.12 | 1.52 | 1.14 | 0.19 | 0.06 | 0.33 | 0.965 | 0.652 | 93.87 | 10.1 |
| 14.5 | 0.65 | 0.33 | 0.51 | -0.17 | -0.17 | -0.15 | 1.03 | 1.16 | 0.96 | 0.08 | -0.06 | 0.14 | 0.911 | 0.577 | 84.73 | 9.1 |
| 15.0 | 0.98 | 0.58 | 0.74 | -0.12 | -0.14 | -0.13 | 0.84 | 0.84 | 0.83 | 0.00 | -0.14 | 0.12 | 0.975 | 0.429 | 65.25 | 5.1 |
| 15.5 | 1.04 | 0.69 | 0.75 | -0.15 | -0.05 | -0.10 | 0.90 | 0.56 | 0.64 | -0.13 | -0.12 | -0.04 | 0.976 | 0.358 | 56.27 | 3.6 |
| 16.0 | 0.88 | 0.94 | 0.96 | 0.00 | 0.02 | -0.01 | 0.67 | 0.52 | 0.58 | -0.04 | -0.10 | -0.08 | 1.005 | 0.294 | 47.61 | 2.2 |
| 16.5 | 1.13 | 1.16 | 1.16 | 0.02 | 0.03 | 0.00 | 0.50 | 0.44 | 0.47 | 0.00 | -0.08 | 0.00 | 1.094 | 0.215 | 35.98 | 1.3 |
| 17.0 | 1.30 | 1.33 | 1.29 | -0.01 | 0.04 | -0.01 | 0.63 | 0.58 | 0.59 | -0.01 | -0.02 | 0.02 | 1.172 | 0.256 | 44.07 | 2.0 |
| 17.5 | 1.44 | 1.48 | 1.45 | -0.01 | 0.00 | -0.02 | 0.69 | 0.60 | 0.62 | -0.01 | -0.04 | -0.01 | 1.235 | 0.258 | 45.76 | 2.4 |
| 18.0 | 1.52 | 1.51 | 1.53 | -0.04 | 0.04 | -0.02 | 0.85 | 0.83 | 0.80 | -0.01 | -0.04 | -0.02 | 1.274 | 0.325 | 59.29 | 3.4 |
| 18.5 | 1.51 | 1.55 | 1.55 | -0.02 | 0.02 | 0.00 | 0.99 | 0.98 | 1.00 | -0.04 | -0.07 | 0.02 | 1.297 | 0.382 | 71.56 | 4.3 |
| 19.0 | 1.57 | 1.46 | 1.52 | -0.06 | -0.01 | 0.00 | 1.05 | 1.09 | 1.13 | -0.05 | -0.02 | -0.01 | 1.302 | 0.420 | 80.82 | 4.9 |
| 19.5 | 1.45 | 1.40 | 1.39 | 0.04 | -0.04 | 0.03 | 1.28 | 1.09 | 1.34 | -0.05 | -0.07 | -0.04 | 1.283 | 0.482 | 95.31 | 5.8 |
| 20.0 | 1.29 | 1.37 | 1.15 | 0.07 | 0.08 | 0.03 | 1.51 | 1.23 | 1.35 | -0.09 | -0.10 | 0.00 | 1.253 | 0.544 | 110.32 | 6.8 |
| 20.5 | 1.03 | 1.29 | 1.06 | 0.06 | 0.08 | 0.01 | 1.43 | 1.44 | 1.33 | 0.05 | -0.01 | 0.04 | 1.209 | 0.580 | 120.50 | 7.4 |
| 21.0 | 0.87 | 1.02 | 0.84 | -0.01 | 0.05 | -0.03 | 1.44 | 1.59 | 1.39 | 0.05 | 0.06 | 0.03 | 1.149 | 0.641 | 136.43 | 8.6 |
| 21.5 | 0.71 | 0.75 | 0.73 | -0.03 | 0.00 | -0.04 | 1.28 | 1.40 | 1.18 | 0.00 | 0.02 | 0.06 | 1.051 | 0.611 | 133.21 | 8.2 |
| 22.0 | 0.71 | 0.63 | 0.75 | 0.02 | 0.01 | -0.08 | 1.16 | 1.24 | 1.04 | -0.02 | 0.00 | 0.02 | 1.010 | 0.568 | 126.69 | 7.4 |
| 22.5 | 0.66 | 0.66 | 0.80 | 0.01 | 0.05 | -0.04 | 1.17 | 1.12 | 1.10 | 0.00 | -0.01 | -0.05 | 1.011 | 0.559 | 127.48 | 7.2 |
| 23.0 | 0.62 | 0.70 | 0.75 | 0.04 | 0.03 | -0.05 | 1.14 | 1.10 | 1.07 | 0.00 | 0.03 | -0.04 | 0.997 | 0.552 | 128.70 | 7.1 |
| 23.5 | 0.54 | 0.57 | 0.68 | 0.01 | 0.03 | -0.05 | 1.05 | 1.04 | 1.07 | 0.01 | 0.02 | -0.04 | 0.951 | 0.555 | 132.14 | 7.6 |
| 24.0 | 0.50 | 0.56 | 0.63 | 0.01 | 0.01 | -0.02 | 0.96 | 1.09 | 1.13 | 0.02 | 0.07 | -0.06 | 0.939 | 0.566 | 137.64 | 8.0 |
| 24.5 | 0.53 | 0.48 | 0.50 | -0.01 | 0.00 | 0.03 | 0.91 | 0.95 | 1.08 | 0.04 | 0.05 | -0.07 | 0.896 | 0.547 | 135.78 | 8.0 |
| 25.0 | 0.48 | 0.49 | 0.42 | -0.03 | 0.01 | 0.05 | 0.90 | 0.90 | 0.95 | 0.02 | 0.02 | -0.01 | 0.864 | 0.531 | 134.55 | 8.0 |

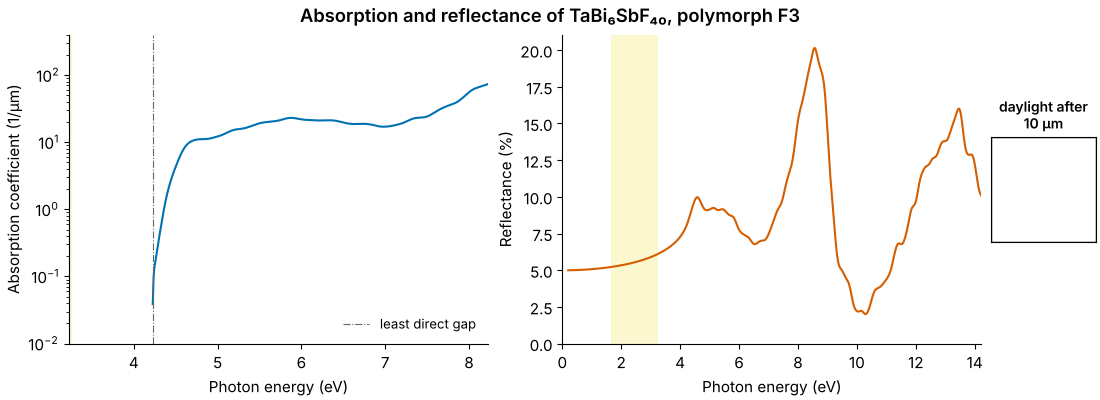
Ordering F3-4 (P1). The absorption coefficient of the mean permittivity (left), and the reflectance face on as a mean over polarisations, smoothed by 0.05 eV (middle), moved up by 1.43 eV to HSE06's gap. Yellow marks the visible range. The square is the colour of daylight after 10 µm of the crystal, with no loss to reflection.

Daylight that has passed 10 µm of the crystal has the CIELAB coordinates L* 100, a* 0, b* 0, which is colourless. With no shift it has L* 100, a* -9, b* 18, which is yellow-green. Daylight and the eye are the CIE's standards, D65 and the observer of 1931. Excitons, which are left out, absorb below the gap, and so could colour it.

These are the most prominent peaks of the mean ε₂ between bands below 14 eV, after smoothing by 0.1 eV. The shares are those of the transitions within 0.25 eV of each, by the shells on which they start and end.

| Energy (eV) | ε₂ | Largest shares |
| --- | --- | --- |
| 5.82 | 1.27 | F p → F p 55% and F p → Bi s 36% |
| 8.36 | 3.40 | F p → F p 45% and F p → Bi s 28% |
| 12.88 | 2.43 | F p → Bi p 48% and F p → F p 26% |

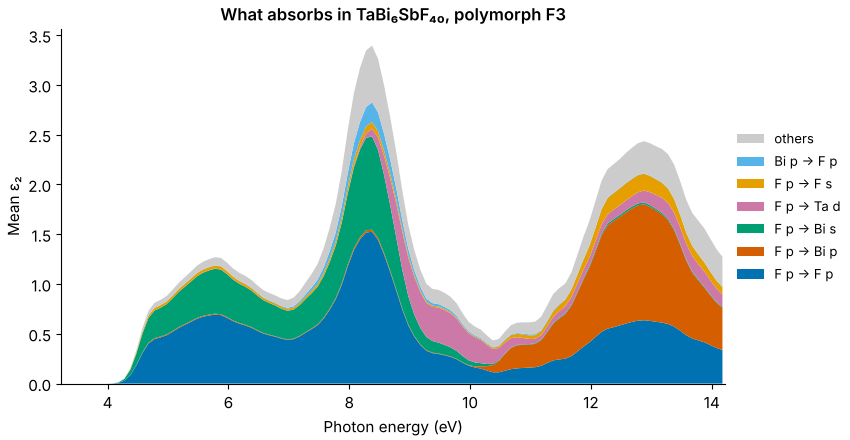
Ordering F3-4 (P1). The mean ε₂, moved up by 1.43 eV to HSE06's gap, smoothed by 0.1 eV and split by the shells on which its transitions start and end. The shares are those at the coarser mesh's points, by the states' weights in the atoms' spheres.

#### Energy loss and films

A fast electron loses energy in proportion to −Im(1/ε), which peaks at a plasmon, where ε₁ passes through zero. A peak at which ε₁ stays far from zero comes from transitions between bands, and the main plasmon can lie above the range shown. Local fields, which are left out, move such peaks, and transitions above 30 eV count here only by their static part. The curve is highest near the end of its range, and isn't reliable there, since local fields can damp such a rise strongly and the calculated bands are running out.

A free-standing film of thickness d passes the share |(1 − r²) e^(iδ) / (1 − r² e^(2iδ))|² of the light, with r = (√ε − 1)/(√ε + 1) and δ = 2π √ε d/λ. The table gives it in %, for the mean permittivity.

| Wavelength (nm) | 50 nm | 200 nm | 1000 nm |
| --- | --- | --- | --- |
| 193 | 33.4 | 1.4 | 0.0 |
| 248 | 47.0 | 7.5 | 0.0 |
| 355 | 77.6 | 96.7 | 78.0 |
| 405 | 80.3 | 81.3 | 96.4 |
| 486 | 84.2 | 84.2 | 84.0 |
| 589 | 88.0 | 98.2 | 81.1 |
| 656 | 89.8 | 99.8 | 96.5 |
| 1064 | 95.6 | 82.9 | 99.9 |
| 1550 | 97.8 | 83.0 | 99.7 |
| 2500 | 99.1 | 89.9 | 89.4 |

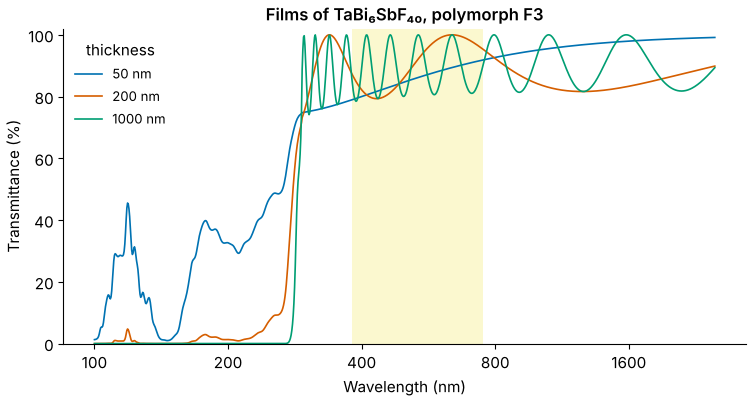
Ordering F3-4 (P1). The transmittance of free-standing films of fine grains, with their interference fringes, moved up by 1.43 eV to HSE06's gap. Yellow marks the visible range.

#### Refractive index

Under the gap the principal indices are the roots of the tensor's eigenvalues, and the birefringence is the greatest less the least. The lattice's part, which lowers the index in the infrared, is left out.

| Wavelength (nm) | Least | Middle | Greatest | Mean | Birefringence |
| --- | --- | --- | --- | --- | --- |
| 355 | 1.624 | 1.688 | 1.715 | 1.675 | 0.091 |
| 405 | 1.596 | 1.656 | 1.681 | 1.644 | 0.085 |
| 486 | 1.574 | 1.630 | 1.654 | 1.619 | 0.080 |
| 589 | 1.560 | 1.614 | 1.637 | 1.603 | 0.077 |
| 656 | 1.555 | 1.607 | 1.630 | 1.597 | 0.076 |
| 1064 | 1.542 | 1.593 | 1.615 | 1.583 | 0.072 |
| 1550 | 1.538 | 1.588 | 1.610 | 1.579 | 0.072 |
| 2500 | 1.536 | 1.586 | 1.607 | 1.577 | 0.071 |
| 5000 | 1.536 | 1.585 | 1.606 | 1.576 | 0.071 |

The Abbe number is (n₅₈₉ − 1)/(n₄₈₆ − n₆₅₆) = 0.6034/0.02158 = 28. Infrared phonons and excitons, which are missing, would both lower it.

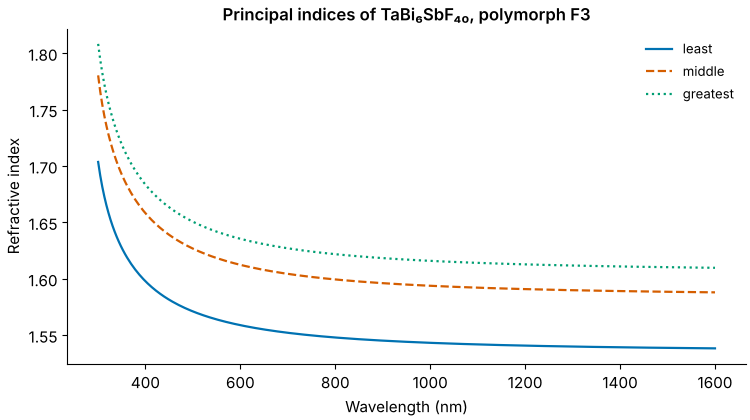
Ordering F3-4 (P1). The three principal refractive indices where the crystal doesn't absorb by direct transitions, moved up by 1.43 eV to HSE06's gap. The lattice's part is left out.

Up to 3.17 eV the mean permittivity fits Sellmeier's form n² = 1.8113 + 0.6710 λ²/(λ² − 0.04083), with λ in µm, and misses by 1.7e-04 as a root mean square. From it come the group index, n − λ dn/dλ, and the dispersion of the group velocity, λ³/(2πc²) d²n/dλ². The lattice's part, which turns the dispersion negative in the infrared, is left out.

| Wavelength (nm) | Index | Group index | Dispersion (fs²/mm) |
| --- | --- | --- | --- |
| 405 | 1.645 | 1.825 | 545 |
| 486 | 1.619 | 1.724 | 340 |
| 589 | 1.604 | 1.667 | 231 |
| 656 | 1.598 | 1.646 | 192 |
| 1064 | 1.583 | 1.600 | 97 |
| 1550 | 1.579 | 1.587 | 63 |
| 2500 | 1.577 | 1.580 | 38 |

#### Excitons

The gap is indirect, so this is the exciton between the two band edges, and not the one that light makes directly. The band structure's run gave the edges' curvatures along x, y and z, as inverse masses in units of the free electron's: 0.105, 0.021, 0.031 for holes and 0.945, 0.787, 0.945 for electrons. Their means are 0.052 and 0.892, so the reduced mass is μ = 1/(0.052 + 0.892) = 1.059. With the electronic permittivity ε = 2.48, the hydrogen model binds an exciton by 13.606 eV × μ/ε² = 2338 meV, at a radius of 0.529 Å × ε/μ = 1.2 Å. That radius is under 8 Å, the least at which the model is trusted here, so the number only says that the exciton is tightly bound.

#### Error bars

Each value was found again from the coarser mesh's spectrum, and with the gap raised by its own error bar. Its error bar is the root of the sum of the two changes' squares. That covers the sampling of the Brillouin zone alone. The last column has each value with r²SCAN+rVV10's own gap, and so shows how much it hangs on the functional. Neither covers excitons, local fields or the lattice's motion.

|  | Finer mesh | Coarser mesh | Gap raised by its error bar | ± | With no shift |
| --- | --- | --- | --- | --- | --- |
| Mean electronic permittivity after the shift | 2.482 | 2.483 | 2.481 | 0.001 | 2.735 |
| Least principal permittivity | 2.357 | 2.357 | 2.356 | 0.001 | 2.580 |
| Greatest principal permittivity | 2.579 | 2.580 | 2.578 | 0.001 | 2.855 |
| Mean index at 589 nm | 1.6034 | 1.6036 | 1.6030 | 0.0005 | 1.7185 |
| Birefringence at 589 nm without local fields | 0.0769 | 0.0770 | 0.0768 | 0.0002 | 0.0978 |
| Abbe number | 28.0 | 27.9 | 28.0 | 0.1 | 10.8 |
| Energy at which absorption first reaches 1 per µm (eV) | 4.360 | 4.321 | 4.366 | 0.039 | 2.963 |
| Absorption 0.5 eV above the least direct gap (1/µm) | 10.78 | 10.53 | 10.79 | 0.25 | 7.42 |
| Absorption 1 eV above the least direct gap (1/µm) | 15.53 | 15.43 | 15.55 | 0.11 | 11.13 |
| Reflectance at 589 nm (%) | 5.38 | 5.38 | 5.37 | 0.01 | 6.99 |

The error bar of HSE06's gaps is the 0.0067 eV between its two meshes, and covers the mesh alone.

### Ordering F3-9 (P1)

#### Set-up

The cell has 48 atoms, and these vectors in Å, which fix the axes x, y and z and all fractional coordinates: a₁ = (7.6377, -0.0396, -0.0463); a₂ = (3.2764, 9.2529, -0.0657); a₃ = (2.2879, 3.5621, 9.3756). The ground state is that of r²SCAN+rVV10 in VASP, at 600 eV on a 3×2×2 mesh, with 410 valence electrons.

```
       N       E                     dE             d eps       ncg     rms          rms(c)
DAV:   1    -0.641701073966E+03   -0.64170E+03   -0.69973E+00  6760   0.280E+01    0.388E+01
DAV:   2    -0.641542431121E+03    0.15864E+00   -0.10124E+00  7968   0.108E+01    0.272E+01
DAV:   3    -0.641570790584E+03   -0.28359E-01   -0.30923E-01  7976   0.699E+00    0.485E+00
DAV:   4    -0.641551255532E+03    0.19535E-01   -0.10979E-01  8064   0.453E+00    0.935E-01
DAV:   5    -0.641552443603E+03   -0.11881E-02   -0.17670E-02  7880   0.861E-01    0.348E-01
DAV:   6    -0.641552447232E+03   -0.36291E-05   -0.24912E-03  7224   0.638E-01    0.182E-01
DAV:   7    -0.641552407802E+03    0.39429E-04   -0.23946E-04  6672   0.244E-01    0.799E-02
DAV:   8    -0.641552396768E+03    0.11035E-04   -0.11661E-04  4976   0.970E-02
   1 F= -.64155240E+03 E0= -.64155240E+03  d E =-.330322E-27
```

Its density was then held while many empty bands were found on other meshes. ε₂ is the sum of the squared dipoles of all the vertical transitions at each energy, broadened by Gaussians of 0.1 eV, since tetrahedra need too much memory in so large a cell. This treats electrons and holes as independent, so it has no excitons, no local fields and no transitions that need a phonon. These are the optical run's main settings.

```
ENCUT = 600
NBANDS = 398
ISMEAR = 0
SIGMA = 0.1
METAGGA = R2SCAN
LUSE_VDW = True
BPARAM = 11.95
CPARAM = 0.0093
ICHARG = 11
LOPTICS = True
OMEGAMAX = 120
NEDOS = 12001
CSHIFT = 1e-06
```

#### Convergence

On the 3×2×2 mesh VASP's real part begins with the static tensor:

```
  frequency dependent      REAL DIELECTRIC FUNCTION (independent particle, no local field effects) density-density
     E(ev)        X           Y           Z
    0.000000    2.654892    2.788368    2.758644
```

On the 4×3×3 mesh VASP's real part begins with the static tensor:

```
  frequency dependent      REAL DIELECTRIC FUNCTION (independent particle, no local field effects) density-density
     E(ev)        X           Y           Z
    0.000000    2.654331    2.786984    2.757810
```

| Mesh | Distinct points | Bands | Complete to (eV) | Least direct gap (eV) | ε₁(0) along x | Along y | Along z | Mean |
| --- | --- | --- | --- | --- | --- | --- | --- | --- |
| 3×2×2 | 8 | 400 | 29.85 | 2.828 | 2.655 | 2.788 | 2.758 | 2.734 |
| 4×3×3 | 19 | 400 | 29.81 | 2.828 | 2.654 | 2.787 | 2.758 | 2.733 |

A run is complete up to its top band's lowest level, measured from the valence top. VASP rounds the number of bands up to suit its processors, so two meshes can have unlike numbers. The finer mesh is the one used from here on. As a check, the static limit was also summed directly from the dipoles at the mesh's points, as ε = 1 + (8π e²/V) Σ w r²/ΔE, where r² is the squared dipole as a mean over x, y and z, with e² = 14.400 eV Å, V = 666.03 Å³ and w each point's weight with its spins. That gives 2.733, against 2.733 from VASP. Up to 27 eV, where both runs are complete, this sum is 2.645 on the coarser mesh and 2.644 on the finer. The table shows how this sum and the oscillator strengths build up with the transitions' energy.

| Up to (eV) | ε₁(0) so far | Electrons' worth of strength |
| --- | --- | --- |
| 3 | 1.001 | 0.00 |
| 4 | 1.156 | 0.97 |
| 5 | 1.320 | 2.56 |
| 6 | 1.429 | 4.14 |
| 7 | 1.654 | 8.91 |
| 8 | 1.818 | 13.22 |
| 9 | 1.872 | 15.06 |
| 10 | 1.915 | 16.95 |
| 12 | 2.140 | 30.39 |
| 14 | 2.258 | 39.77 |
| 16 | 2.308 | 45.09 |
| 18 | 2.377 | 54.88 |
| 20 | 2.469 | 71.05 |
| 22 | 2.539 | 85.83 |
| 24 | 2.594 | 99.73 |
| 26 | 2.631 | 110.88 |
| 28 | 2.656 | 119.89 |
| 30 | 2.677 | 128.02 |
| all | 2.733 | 172.45 |

A complete set of bands would give about the cell's 410 electrons, so 238 are missing, all in transitions above 29.81 eV. One electron's strength at the energy ΔE adds (4π e² ħ²/mV)/ΔE² = 2.07 eV²/ΔE² to the static permittivity. So the permittivity here is too low, by at most 238 × 2.07/29.81² = 0.55, and by less as far as those transitions lie higher.

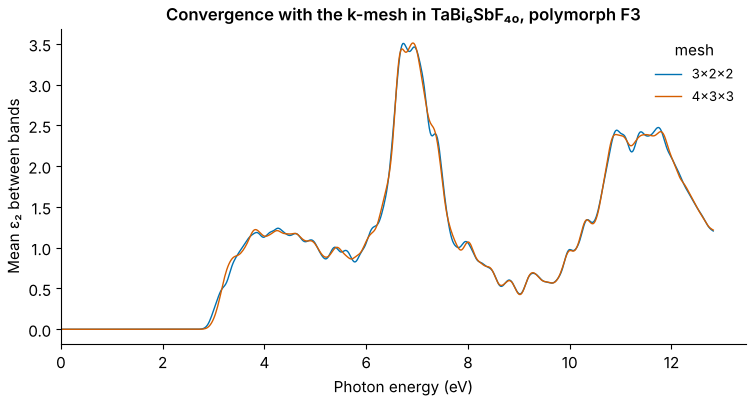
Ordering F3-9 (P1). The mean ε₂ of transitions between bands on each k-mesh, as calculated, with no shift and no further smoothing.

#### The gap

The band edges were sought on the finer mesh and in a further run at the held density, at Γ and at the band edges' own points. These are VASP's levels in eV round the gap, where the edges and the least direct gap lie.

```
 k-point    10 :       0.5000    0.0000    0.3333
  band No.  band energies     occupation
    204      -2.6093      2.00000
    205      -2.5876      2.00000
    206       0.6184      0.00000
    207       0.8618      0.00000
 k-point     1 :       0.0000    0.0000    0.0000
  band No.  band energies     occupation
    204      -2.6156      2.00000
    205      -2.6005      2.00000
    206       0.2273      0.00000
    207       0.8120      0.00000
```

So r²SCAN+rVV10 has the valence top at (0.5, 0, 0.333) and the conduction bottom at Γ, and its gap is 0.2273 − (-2.5876) = 2.815 eV. The least direct gap is 2.828 eV, at Γ.

A semilocal functional tends to make gaps too narrow, so the levels were calculated again in the hybrid HSE06. A gap needs fewer k-points than a spectrum does. It was run at 500 eV on a 3×2×2 mesh, with the band edges' own points added at no weight where the mesh lacks them. r²SCAN was run first with the same settings and no rVV10, to give the starting orbitals and a gap to compare with.

```
 k-point     9 :      -0.3333    0.3333    0.3333
  band No.  band energies     occupation
    204      -2.6149      2.00000
    205      -2.5833      2.00000
    206       0.6093      0.00000
    207       0.7922      0.00000
 k-point     1 :       0.0000    0.0000    0.0000
  band No.  band energies     occupation
    204      -2.6088      2.00000
    205      -2.5944      2.00000
    206       0.2427      0.00000
    207       0.8172      0.00000
```

Its gap is 0.2427 − (-2.5833) = 2.826 eV, and its least direct gap among these few points 2.837 eV. The hybrid then took these settings and cycles.

```
ENCUT = 500
NBANDS = 216
GGA = PE
LHFCALC = True
HFSCREEN = 0.20787
PRECFOCK = Fast
```

```
       N       E                     dE             d eps       ncg     rms          rms(c)
DAV:   1    -0.276577285537E+03   -0.27658E+03   -0.50206E+00  7080   0.121E+01    0.703E+01
DAV:   2    -0.276664159794E+03   -0.86874E-01   -0.64199E-01  7592   0.497E+00    0.862E+01
DAV:   3    -0.276662717948E+03    0.14418E-02   -0.65208E-02  6736   0.118E+00    0.823E+01
DAV:   4    -0.276660693422E+03    0.20245E-02   -0.11398E-02  5072   0.622E-01    0.683E+01
DAV:   5    -0.276659945961E+03    0.74746E-03   -0.35830E-03  3336   0.425E-01    0.549E+01
DAV:   6    -0.276659744186E+03    0.20177E-03   -0.18553E-03  2536   0.423E-01    0.427E+01
DAV:   7    -0.276659759118E+03   -0.14931E-04   -0.12661E-03  2360   0.387E-01
   1 F= -.27665976E+03 E0= -.27665976E+03  d E =-.306653-134
```

These are its levels at every point that was run.

```
 k-point     1 :       0.0000    0.0000    0.0000
  band No.  band energies     occupation
    204      -3.7537      2.00000
    205      -3.7337      2.00000
    206       0.5250      0.00000
    207       1.1456      0.00000
 k-point     2 :       0.3333    0.0000    0.0000
  band No.  band energies     occupation
    204      -3.7514      2.00000
    205      -3.7113      2.00000
    206       0.7718      0.00000
    207       1.1574      0.00000
 k-point     3 :       0.0000    0.5000    0.0000
  band No.  band energies     occupation
    204      -3.7922      2.00000
    205      -3.7686      2.00000
    206       0.8103      0.00000
    207       0.9417      0.00000
 k-point     4 :       0.3333    0.5000    0.0000
  band No.  band energies     occupation
    204      -3.7679      2.00000
    205      -3.7483      2.00000
    206       0.9207      0.00000
    207       1.0832      0.00000
 k-point     5 :       0.0000    0.0000    0.5000
  band No.  band energies     occupation
    204      -3.7331      2.00000
    205      -3.7222      2.00000
    206       0.7513      0.00000
    207       1.0463      0.00000
 k-point     6 :       0.3333    0.0000    0.5000
  band No.  band energies     occupation
    204      -3.7394      2.00000
    205      -3.7139      2.00000
    206       0.8897      0.00000
    207       1.1487      0.00000
 k-point     7 :       0.0000    0.5000    0.5000
  band No.  band energies     occupation
    204      -3.7665      2.00000
    205      -3.7583      2.00000
    206       0.8195      0.00000
    207       0.9875      0.00000
 k-point     8 :       0.3333    0.5000    0.5000
  band No.  band energies     occupation
    204      -3.7740      2.00000
    205      -3.7514      2.00000
    206       0.8803      0.00000
    207       1.1161      0.00000
 k-point     9 :      -0.3333    0.3333    0.3333
  band No.  band energies     occupation
    204      -3.7617      2.00000
    205      -3.7432      2.00000
    206       0.9167      0.00000
    207       1.1049      0.00000
```

The valence top lies at (0.333, 0, 0) and the conduction bottom at Γ, so the gap is 0.5250 − (-3.7113) = 4.236 eV. Among these points the least direct gap is 4.259 eV, at Γ. At the same settings the hybrid thus changes the gap by +1.410 eV. Those settings, with no rVV10, a lower cutoff and fewer points, take the gap from r²SCAN+rVV10's 2.815 to 2.826 eV, which no error bar here covers. Against the gap of the spectrum's own bands, HSE06's lies 4.2363 − 2.8149 = 1.4214 eV higher. Moving all their empty levels up by that puts their least direct gap at 2.828 + 1.421 = 4.25 eV.

For an error bar both were run again on a 2×2×2 mesh. First r²SCAN, then HSE06:

```
 k-point     6 :       0.5000    0.0000    0.5000
  band No.  band energies     occupation
    204      -2.6043      2.00000
    205      -2.5815      2.00000
    206       0.6359      0.00000
    207       0.8697      0.00000
 k-point     1 :       0.0000    0.0000    0.0000
  band No.  band energies     occupation
    204      -2.6088      2.00000
    205      -2.5943      2.00000
    206       0.2427      0.00000
    207       0.8171      0.00000
```

```
 k-point     2 :       0.5000    0.0000    0.0000
  band No.  band energies     occupation
    204      -3.7513      2.00000
    205      -3.7059      2.00000
    206       0.8964      0.00000
    207       1.1813      0.00000
 k-point     1 :       0.0000    0.0000    0.0000
  band No.  band energies     occupation
    204      -3.7537      2.00000
    205      -3.7337      2.00000
    206       0.5252      0.00000
    207       1.1457      0.00000
```

Here the gaps are 0.2427 − (-2.5815) = 2.824 eV and 0.5252 − (-3.7059) = 4.231 eV, so the hybrid's change is +1.407 eV. HSE06's gaps on the two meshes differ by |4.2363 − 4.2311| = 0.0052 eV.

Spin–orbit coupling was left out, since no p, d or f shell of arsenic or a heavier element makes up 5% of either band edge.

#### Which transitions are allowed

A transition's oscillator strength along an axis is f = ΔE |r|² / (ħ²/2m), with r the dipole between its two states, read from VASP's file WAVEDER. It is added up over degenerate levels, for one spin. ħ²/2m is 3.810 eV Å². Here and below, physical constants are CODATA's. V1 is the highest filled band and C1 the lowest empty one. Here a transition counts as allowed if f reaches 0.05 along some axis, as forbidden if it stays under 0.001, and as weak in between. These are the lowest at the points of the further run, among those from at most the 11 highest filled bands to at most the 7 lowest empty ones, with r²SCAN+rVV10's own energies.

At Γ:

| ΔE (eV) | From | To | r² along x, y, z (Å²) | f along x | f along y | f along z | Kind |
| --- | --- | --- | --- | --- | --- | --- | --- |
| 2.828 | V1 (F p 99%) | C1 (F p 56% and Bi s 34%) | 0.0015, 0.0001, 0.0011 | 0.0011 | 0.0001 | 0.0008 | weak |
| 2.843 | V2 (F p 100%) | C1 (F p 56% and Bi s 34%) | 0.0020, 0.0007, 0.0017 | 0.0015 | 0.0005 | 0.0013 | weak |
| 2.890 | V3 (F p 99%) | C1 (F p 56% and Bi s 34%) | 0.0013, 0.0000, 0.0021 | 0.0010 | 0.0000 | 0.0016 | weak |
| 2.918 | V4 (F p 99%) | C1 (F p 56% and Bi s 34%) | 0.0208, 0.0297, 0.0177 | 0.0159 | 0.0227 | 0.0135 | weak |
| 2.953 | V5 (F p 98%) | C1 (F p 56% and Bi s 34%) | 0.0046, 0.0398, 0.0330 | 0.0036 | 0.0308 | 0.0255 | weak |
| 2.956 | V6 (F p 99%) | C1 (F p 56% and Bi s 34%) | 0.0046, 0.0000, 0.0023 | 0.0035 | 0.0000 | 0.0018 | weak |
| 3.002 | V7 (F p 98%) | C1 (F p 56% and Bi s 34%) | 0.0089, 0.0771, 0.0028 | 0.0070 | 0.0608 | 0.0022 | allowed |
| 3.010 | V8 (F p 98%) | C1 (F p 56% and Bi s 34%) | 0.0290, 0.0160, 0.0219 | 0.0229 | 0.0126 | 0.0173 | weak |
| 3.017 | V9 (F p 98%) | C1 (F p 56% and Bi s 34%) | 0.0194, 0.0326, 0.0085 | 0.0153 | 0.0258 | 0.0067 | weak |
| 3.028 | V10 (F p 97%) | C1 (F p 56% and Bi s 34%) | 0.0402, 0.0973, 0.0634 | 0.0319 | 0.0773 | 0.0504 | allowed |
| 3.053 | V11 (F p 98%) | C1 (F p 56% and Bi s 34%) | 0.0236, 0.0015, 0.0056 | 0.0189 | 0.0012 | 0.0045 | weak |
| 3.412 | V1 (F p 99%) | C2 (F p 57% and Bi s 37%) | 0.0008, 0.0005, 0.0000 | 0.0007 | 0.0004 | 0.0000 | forbidden |

At (-0.333, 0.333, 0.333):

| ΔE (eV) | From | To | r² along x, y, z (Å²) | f along x | f along y | f along z | Kind |
| --- | --- | --- | --- | --- | --- | --- | --- |
| 3.192 | V1 (F p 99%) | C1 (F p 57% and Bi s 35%) | 0.0037, 0.0063, 0.0001 | 0.0031 | 0.0053 | 0.0001 | weak |
| 3.224 | V2 (F p 100%) | C1 (F p 57% and Bi s 35%) | 0.0001, 0.0028, 0.0008 | 0.0001 | 0.0023 | 0.0007 | weak |
| 3.258 | V3 (F p 99%) | C1 (F p 57% and Bi s 35%) | 0.0043, 0.0001, 0.0024 | 0.0037 | 0.0001 | 0.0020 | weak |
| 3.287 | V4 (F p 99%) | C1 (F p 57% and Bi s 35%) | 0.0049, 0.0029, 0.0010 | 0.0042 | 0.0025 | 0.0009 | weak |
| 3.333 | V5 (F p 99%) | C1 (F p 57% and Bi s 35%) | 0.0061, 0.0000, 0.0020 | 0.0053 | 0.0000 | 0.0018 | weak |
| 3.365 | V6 (F p 98%) | C1 (F p 57% and Bi s 35%) | 0.0043, 0.0052, 0.0012 | 0.0038 | 0.0046 | 0.0011 | weak |
| 3.375 | V1 (F p 99%) | C2 (F p 57% and Bi s 36%) | 0.0042, 0.0042, 0.0000 | 0.0037 | 0.0037 | 0.0000 | weak |
| 3.378 | V7 (F p 98%) | C1 (F p 57% and Bi s 35%) | 0.0004, 0.0017, 0.0037 | 0.0003 | 0.0015 | 0.0032 | weak |
| 3.399 | V8 (F p 97%) | C1 (F p 57% and Bi s 35%) | 0.0054, 0.0103, 0.0002 | 0.0049 | 0.0092 | 0.0002 | weak |
| 3.407 | V2 (F p 100%) | C2 (F p 57% and Bi s 36%) | 0.0023, 0.0014, 0.0032 | 0.0020 | 0.0012 | 0.0029 | weak |
| 3.422 | V9 (F p 97%) | C1 (F p 57% and Bi s 35%) | 0.0134, 0.0064, 0.0020 | 0.0120 | 0.0057 | 0.0018 | weak |
| 3.436 | V10 (F p 97%) | C1 (F p 57% and Bi s 35%) | 0.0027, 0.0005, 0.0166 | 0.0024 | 0.0004 | 0.0150 | weak |

The lowest transition, at Γ, goes from F p 99% to F p 56% and Bi s 34%. It is weak, with f = 0.001 along x. The lowest allowed one at the points listed lies 0.174 eV higher, at Γ.

#### The spectrum

These are rows of VASP's imaginary part, every 0.1 eV and then every 0.5, on the 4×3×3 mesh, from just under the gap, before any shift.

```
  frequency dependent IMAGINARY DIELECTRIC FUNCTION (independent particle, no local field effects) density-density
     E(ev)      X         Y         Z
    2.600000    0.000004    0.000001    0.000003
    2.700000    0.000213    0.000125    0.000191
    2.800000    0.003125    0.004263    0.003269
    2.900000    0.024397    0.042482    0.022363
    3.000000    0.126569    0.167476    0.084458
    3.100000    0.355691    0.401205    0.239626
    3.200000    0.681968    0.680810    0.427076
    3.300000    0.942223    0.848687    0.604513
    3.400000    0.987049    0.836951    0.834473
    3.500000    0.988211    0.845782    0.901245
    3.600000    0.997122    0.977141    0.997386
    3.700000    1.002311    1.191661    1.133826
    3.800000    1.101986    1.314373    1.236286
    3.900000    1.167768    1.211402    1.204633
    4.000000    1.124913    1.105167    1.192146
    4.100000    1.053177    1.168459    1.252786
    4.200000    1.034323    1.318519    1.254118
    4.300000    0.991497    1.355721    1.253413
    4.400000    0.969046    1.283649    1.262396
    4.500000    0.993898    1.261409    1.251130
    4.600000    1.004157    1.271134    1.237943
    4.700000    0.982011    1.244675    1.170940
    4.800000    0.950037    1.160966    1.157592
    4.900000    0.983413    1.031483    1.240197
    5.000000    0.985545    0.970802    1.161146
    5.100000    0.924452    0.877901    1.038001
    5.200000    0.876622    0.783295    1.001947
    5.300000    0.890110    0.869231    1.004586
    5.400000    0.922979    1.033437    1.045552
    5.500000    0.857011    1.070822    0.985032
    5.600000    0.778152    1.061819    0.873826
    5.700000    0.721832    1.097564    0.780641
    5.800000    0.730639    1.207154    0.732336
    5.900000    0.814795    1.283258    0.753783
    6.000000    1.038423    1.330935    0.891096
    6.100000    1.174678    1.277243    1.064837
    6.200000    1.165824    1.321263    1.266986
    6.300000    1.171879    1.651883    1.604987
    6.400000    1.254732    2.018384    1.933342
    6.500000    1.504705    2.625590    2.333363
    6.600000    2.007262    3.819493    3.205681
    6.700000    2.255025    4.374369    3.675949
    6.800000    2.341864    4.348824    3.505989
    6.900000    2.650981    4.313843    3.587992
    7.000000    2.669911    3.942848    3.595894
    7.100000    2.516223    3.252367    3.379011
    7.200000    2.624868    2.551500    2.755491
    7.300000    2.915036    2.147876    2.412894
    7.400000    2.666657    1.860640    2.347373
    7.500000    1.929255    1.556793    1.913289
    7.600000    1.443794    1.253091    1.413544
    7.700000    1.101316    1.141210    1.217074
    7.800000    0.845525    1.082259    1.124103
    7.900000    0.709653    1.102744    1.151175
    8.000000    0.718463    1.170484    1.320116
    8.100000    0.685001    1.042865    1.178513
    8.200000    0.685035    0.785801    1.027341
    8.300000    0.798240    0.642894    0.926232
    8.400000    1.035484    0.545026    0.725003
    8.500000    1.149308    0.406002    0.527747
    8.600000    0.916975    0.341413    0.421355
    8.700000    0.723223    0.489909    0.424878
    8.800000    0.601029    0.631633    0.551706
    8.900000    0.466598    0.553415    0.606511
    9.000000    0.429005    0.353802    0.513568
    9.100000    0.596487    0.370188    0.512764
    9.200000    0.736864    0.569941    0.662757
    9.300000    0.650395    0.704537    0.714087
    9.400000    0.564499    0.656244    0.668143
    9.500000    0.517621    0.610712    0.630046
    9.600000    0.456039    0.713654    0.546938
    9.700000    0.398237    0.826474    0.507181
    9.800000    0.398952    0.999473    0.590700
    9.900000    0.483162    1.192169    0.852396
   10.000000    0.626344    1.222344    1.046282
   10.100000    0.795553    1.004122    1.099766
   10.200000    1.138865    0.977429    1.230454
   10.300000    1.581826    1.020385    1.361971
   10.400000    1.519285    1.005095    1.405244
   10.500000    1.386972    1.060566    1.511081
   10.600000    1.685395    1.349110    1.674063
   10.700000    2.211215    1.577902    1.979490
   10.800000    2.823405    1.601556    2.375691
   10.900000    3.007437    1.681648    2.494024
   11.000000    2.758374    1.854657    2.520591
   11.100000    2.392593    2.060036    2.535981
   11.200000    2.185701    2.126663    2.429098
   11.300000    2.244390    2.242085    2.444523
   11.400000    2.340680    2.321414    2.469955
   11.500000    2.324287    2.383475    2.483090
   11.600000    2.293956    2.414913    2.433459
   11.700000    2.331153    2.393489    2.419607
   11.800000    2.445947    2.375353    2.436952
   11.900000    2.258477    2.332338    2.308901
   12.000000    2.003784    2.229968    2.108692
   12.100000    1.822220    2.126472    1.927161
   12.200000    1.623742    2.054567    1.792804
   12.300000    1.514520    1.966075    1.693548
   12.400000    1.415532    1.864623    1.552002
   12.500000    1.292458    1.796635    1.399965
   12.600000    1.214365    1.639006    1.311963
   12.700000    1.159292    1.460652    1.236470
   12.800000    1.102446    1.405267    1.162155
   13.000000    1.031919    1.282677    1.015887
   13.500000    0.658502    0.832088    0.736665
   14.000000    0.922959    0.626823    0.805465
   14.500000    0.706396    0.490362    0.535033
   15.000000    0.536171    0.455433    0.500199
   15.500000    0.627376    0.567180    0.578174
   16.000000    0.666068    0.576012    0.609616
   16.500000    0.804561    0.835444    0.787349
   17.000000    0.920135    0.899112    0.964829
   17.500000    1.002603    1.107558    1.075977
   18.000000    1.309582    1.109245    1.379149
   18.500000    1.396686    1.214825    1.327312
   19.000000    1.405938    1.380553    1.450580
   19.500000    1.446509    1.589337    1.449618
   20.000000    1.322657    1.442424    1.190676
   20.500000    1.180765    1.272992    1.039287
   21.000000    1.176096    1.141203    1.071256
   21.500000    1.127767    1.073946    1.070801
   22.000000    1.041322    1.077896    1.108507
   22.500000    0.995094    1.049842    1.084867
   23.000000    0.891205    0.944815    1.096618
   23.500000    0.883443    0.928255    0.993139
```

Every transition under 30 eV was moved up by the 1.421 eV that brings the gap to HSE06's, with its dipole kept, and ε₁ was found again. That takes the mean static permittivity from 2.73 to 2.48, with principal values from 2.35 to 2.58.

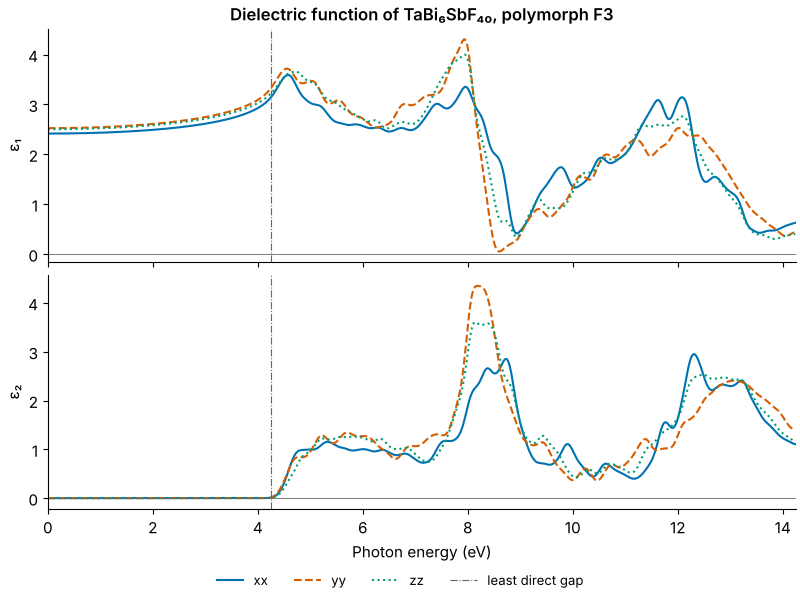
Ordering F3-9 (P1). The real (top) and imaginary (bottom) diagonal parts of the dielectric tensor from independent transitions in r²SCAN+rVV10, moved up by 1.42 eV to HSE06's gap, smoothed by 0.05 eV.

The table gives the tensor that results, in the axes above, each value as a mean over 0.02 eV. The complex index is n + ik = √ε, the absorption coefficient is α = 4πk/λ, and the reflectance face on is |(√ε − 1)/(√ε + 1)|². In the table n, k and α are those of the mean of the tensor's diagonal, and R is the mean over its three principal polarisations.

| Energy (eV) | ε₁ xx | ε₁ yy | ε₁ zz | ε₁ xy | ε₁ xz | ε₁ yz | ε₂ xx | ε₂ yy | ε₂ zz | ε₂ xy | ε₂ xz | ε₂ yz | n | k | α (1/µm) | R (%) |
| --- | --- | --- | --- | --- | --- | --- | --- | --- | --- | --- | --- | --- | --- | --- | --- | --- |
| 0.0 | 2.42 | 2.52 | 2.50 | 0.04 | 0.09 | 0.01 | 0.00 | 0.00 | 0.00 | 0.00 | 0.00 | 0.00 | 1.575 | 0.000 | 0.00 | 5.0 |
| 0.5 | 2.42 | 2.53 | 2.51 | 0.04 | 0.09 | 0.01 | 0.00 | 0.00 | 0.00 | 0.00 | 0.00 | 0.00 | 1.577 | 0.000 | 0.00 | 5.0 |
| 1.0 | 2.43 | 2.54 | 2.52 | 0.04 | 0.09 | 0.01 | 0.00 | 0.00 | 0.00 | 0.00 | 0.00 | 0.00 | 1.581 | 0.000 | 0.00 | 5.1 |
| 1.5 | 2.46 | 2.57 | 2.55 | 0.04 | 0.10 | 0.01 | 0.00 | 0.00 | 0.00 | 0.00 | 0.00 | 0.00 | 1.589 | 0.000 | 0.00 | 5.2 |
| 2.0 | 2.49 | 2.61 | 2.58 | 0.04 | 0.10 | 0.01 | 0.00 | 0.00 | 0.00 | 0.00 | 0.00 | 0.00 | 1.600 | 0.000 | 0.00 | 5.3 |
| 2.5 | 2.54 | 2.67 | 2.64 | 0.04 | 0.11 | 0.01 | 0.00 | 0.00 | 0.00 | 0.00 | 0.00 | 0.00 | 1.617 | 0.000 | 0.00 | 5.6 |
| 3.0 | 2.61 | 2.75 | 2.71 | 0.05 | 0.12 | 0.01 | 0.00 | 0.00 | 0.00 | 0.00 | 0.00 | 0.00 | 1.641 | 0.000 | 0.00 | 5.9 |
| 3.3 | 2.67 | 2.81 | 2.78 | 0.05 | 0.13 | 0.01 | 0.00 | 0.00 | 0.00 | 0.00 | 0.00 | 0.00 | 1.660 | 0.000 | 0.00 | 6.2 |
| 3.4 | 2.70 | 2.84 | 2.80 | 0.05 | 0.13 | 0.01 | 0.00 | 0.00 | 0.00 | 0.00 | 0.00 | 0.00 | 1.667 | 0.000 | 0.00 | 6.3 |
| 3.5 | 2.72 | 2.87 | 2.83 | 0.05 | 0.13 | 0.01 | 0.00 | 0.00 | 0.00 | 0.00 | 0.00 | 0.00 | 1.676 | 0.000 | 0.00 | 6.4 |
| 3.6 | 2.75 | 2.90 | 2.86 | 0.05 | 0.14 | 0.01 | 0.00 | 0.00 | 0.00 | 0.00 | 0.00 | 0.00 | 1.685 | 0.000 | 0.00 | 6.5 |
| 3.7 | 2.79 | 2.94 | 2.89 | 0.05 | 0.14 | 0.01 | 0.00 | 0.00 | 0.00 | 0.00 | 0.00 | 0.00 | 1.695 | 0.000 | 0.00 | 6.7 |
| 3.8 | 2.83 | 2.98 | 2.93 | 0.05 | 0.15 | 0.01 | 0.00 | 0.00 | 0.00 | 0.00 | 0.00 | 0.00 | 1.707 | 0.000 | 0.00 | 6.8 |
| 3.9 | 2.87 | 3.03 | 2.97 | 0.06 | 0.15 | 0.01 | 0.00 | 0.00 | 0.00 | 0.00 | 0.00 | 0.00 | 1.720 | 0.000 | 0.00 | 7.0 |
| 4.0 | 2.92 | 3.09 | 3.03 | 0.06 | 0.16 | 0.01 | 0.00 | 0.00 | 0.00 | 0.00 | 0.00 | 0.00 | 1.736 | 0.000 | 0.00 | 7.2 |
| 4.1 | 2.99 | 3.16 | 3.09 | 0.06 | 0.17 | 0.01 | 0.00 | 0.00 | 0.00 | 0.00 | 0.00 | 0.00 | 1.755 | 0.000 | 0.00 | 7.5 |
| 4.2 | 3.08 | 3.26 | 3.17 | 0.06 | 0.18 | 0.01 | 0.00 | 0.00 | 0.00 | 0.00 | 0.00 | 0.00 | 1.780 | 0.000 | 0.00 | 7.9 |
| 4.3 | 3.21 | 3.40 | 3.28 | 0.07 | 0.20 | 0.00 | 0.02 | 0.03 | 0.02 | 0.00 | 0.01 | 0.00 | 1.815 | 0.006 | 0.25 | 8.4 |
| 4.4 | 3.39 | 3.57 | 3.41 | 0.07 | 0.22 | 0.00 | 0.10 | 0.13 | 0.07 | 0.02 | 0.03 | -0.01 | 1.859 | 0.027 | 1.19 | 9.0 |
| 4.5 | 3.55 | 3.71 | 3.56 | 0.05 | 0.21 | 0.02 | 0.30 | 0.34 | 0.20 | 0.02 | 0.07 | -0.03 | 1.901 | 0.073 | 3.32 | 9.7 |
| 4.6 | 3.62 | 3.72 | 3.63 | 0.02 | 0.18 | 0.04 | 0.61 | 0.63 | 0.39 | 0.02 | 0.09 | -0.02 | 1.917 | 0.141 | 6.58 | 10.1 |
| 4.7 | 3.45 | 3.56 | 3.67 | 0.01 | 0.15 | 0.05 | 0.90 | 0.83 | 0.56 | -0.02 | 0.05 | -0.01 | 1.898 | 0.201 | 9.59 | 10.0 |
| 4.8 | 3.23 | 3.42 | 3.63 | 0.05 | 0.20 | 0.06 | 0.99 | 0.84 | 0.80 | -0.07 | 0.01 | 0.01 | 1.866 | 0.235 | 11.41 | 9.7 |
| 4.9 | 3.11 | 3.43 | 3.49 | 0.11 | 0.26 | 0.07 | 0.99 | 0.84 | 0.90 | -0.06 | 0.06 | 0.02 | 1.845 | 0.246 | 12.22 | 9.5 |
| 5.0 | 3.02 | 3.48 | 3.46 | 0.12 | 0.24 | 0.06 | 1.00 | 0.94 | 0.97 | -0.03 | 0.09 | 0.05 | 1.842 | 0.263 | 13.32 | 9.5 |
| 5.1 | 3.00 | 3.45 | 3.42 | 0.11 | 0.24 | 0.06 | 0.99 | 1.15 | 1.10 | 0.00 | 0.11 | 0.07 | 1.837 | 0.294 | 15.20 | 9.6 |
| 5.2 | 2.98 | 3.24 | 3.26 | 0.11 | 0.23 | 0.04 | 1.08 | 1.31 | 1.23 | -0.03 | 0.11 | 0.10 | 1.809 | 0.333 | 17.57 | 9.5 |
| 5.3 | 2.85 | 3.03 | 3.11 | 0.15 | 0.25 | 0.01 | 1.16 | 1.24 | 1.21 | -0.01 | 0.12 | 0.13 | 1.764 | 0.342 | 18.35 | 9.0 |
| 5.4 | 2.71 | 3.01 | 3.07 | 0.18 | 0.26 | -0.04 | 1.14 | 1.12 | 1.19 | 0.03 | 0.17 | 0.17 | 1.743 | 0.329 | 18.03 | 8.7 |
| 5.5 | 2.64 | 3.09 | 3.03 | 0.15 | 0.22 | -0.15 | 1.07 | 1.14 | 1.24 | 0.09 | 0.22 | 0.16 | 1.740 | 0.331 | 18.43 | 8.6 |
| 5.6 | 2.63 | 3.07 | 2.93 | 0.10 | 0.18 | -0.22 | 1.03 | 1.29 | 1.25 | 0.09 | 0.20 | 0.03 | 1.731 | 0.344 | 19.52 | 8.6 |
| 5.7 | 2.58 | 2.91 | 2.88 | 0.08 | 0.20 | -0.16 | 1.01 | 1.36 | 1.25 | 0.07 | 0.20 | -0.04 | 1.707 | 0.353 | 20.40 | 8.4 |
| 5.8 | 2.60 | 2.79 | 2.83 | 0.08 | 0.17 | -0.15 | 0.97 | 1.30 | 1.26 | 0.07 | 0.25 | -0.04 | 1.691 | 0.347 | 20.43 | 8.1 |
| 5.9 | 2.60 | 2.76 | 2.76 | 0.05 | 0.12 | -0.17 | 0.99 | 1.26 | 1.26 | 0.05 | 0.25 | -0.07 | 1.682 | 0.347 | 20.78 | 8.0 |
| 6.0 | 2.57 | 2.73 | 2.71 | 0.06 | 0.08 | -0.19 | 1.01 | 1.27 | 1.24 | 0.02 | 0.22 | -0.15 | 1.671 | 0.351 | 21.38 | 7.9 |
| 6.1 | 2.52 | 2.63 | 2.65 | 0.09 | 0.08 | -0.12 | 0.99 | 1.26 | 1.19 | 0.02 | 0.18 | -0.24 | 1.649 | 0.348 | 21.52 | 7.6 |
| 6.2 | 2.52 | 2.54 | 2.68 | 0.09 | 0.10 | -0.04 | 0.95 | 1.18 | 1.15 | 0.02 | 0.16 | -0.27 | 1.642 | 0.333 | 20.92 | 7.4 |
| 6.3 | 2.55 | 2.53 | 2.67 | 0.11 | 0.13 | 0.06 | 0.97 | 1.05 | 1.23 | 0.01 | 0.18 | -0.29 | 1.641 | 0.330 | 21.10 | 7.4 |
| 6.4 | 2.49 | 2.58 | 2.53 | 0.14 | 0.09 | 0.16 | 1.00 | 0.99 | 1.19 | 0.03 | 0.20 | -0.24 | 1.624 | 0.326 | 21.15 | 7.2 |
| 6.5 | 2.45 | 2.60 | 2.52 | 0.13 | 0.09 | 0.21 | 0.94 | 0.90 | 1.06 | 0.07 | 0.16 | -0.14 | 1.616 | 0.298 | 19.65 | 6.8 |
| 6.6 | 2.48 | 2.74 | 2.59 | 0.11 | 0.11 | 0.18 | 0.88 | 0.79 | 1.00 | 0.05 | 0.16 | -0.06 | 1.636 | 0.272 | 18.20 | 6.8 |
| 6.7 | 2.53 | 2.95 | 2.64 | 0.13 | 0.10 | 0.14 | 0.88 | 0.83 | 1.00 | 0.03 | 0.17 | -0.02 | 1.668 | 0.272 | 18.45 | 7.2 |
| 6.8 | 2.52 | 3.02 | 2.65 | 0.18 | 0.09 | 0.11 | 0.93 | 1.01 | 1.04 | 0.03 | 0.18 | -0.02 | 1.679 | 0.295 | 20.31 | 7.6 |
| 6.9 | 2.47 | 2.98 | 2.60 | 0.20 | 0.07 | 0.07 | 0.88 | 1.08 | 1.01 | 0.07 | 0.13 | -0.01 | 1.665 | 0.297 | 20.74 | 7.4 |
| 7.0 | 2.51 | 3.00 | 2.62 | 0.22 | 0.11 | 0.02 | 0.80 | 1.06 | 0.90 | 0.11 | 0.09 | -0.04 | 1.669 | 0.275 | 19.51 | 7.2 |
| 7.1 | 2.61 | 3.09 | 2.71 | 0.21 | 0.14 | 0.01 | 0.72 | 1.08 | 0.80 | 0.15 | 0.09 | -0.13 | 1.694 | 0.256 | 18.42 | 7.5 |
| 7.2 | 2.75 | 3.18 | 2.88 | 0.20 | 0.17 | 0.07 | 0.73 | 1.19 | 0.74 | 0.18 | 0.07 | -0.22 | 1.733 | 0.255 | 18.61 | 8.0 |
| 7.3 | 2.92 | 3.19 | 3.09 | 0.20 | 0.24 | 0.18 | 0.78 | 1.27 | 0.74 | 0.20 | 0.05 | -0.25 | 1.770 | 0.263 | 19.49 | 8.6 |
| 7.4 | 3.04 | 3.20 | 3.33 | 0.21 | 0.33 | 0.28 | 0.99 | 1.32 | 0.84 | 0.26 | 0.07 | -0.24 | 1.809 | 0.290 | 21.74 | 9.3 |
| 7.5 | 2.97 | 3.27 | 3.50 | 0.17 | 0.39 | 0.38 | 1.17 | 1.29 | 1.03 | 0.34 | 0.13 | -0.22 | 1.830 | 0.317 | 24.09 | 9.8 |
| 7.6 | 2.90 | 3.54 | 3.68 | 0.06 | 0.46 | 0.51 | 1.17 | 1.30 | 1.22 | 0.38 | 0.16 | -0.17 | 1.866 | 0.329 | 25.37 | 10.3 |
| 7.7 | 2.97 | 3.85 | 3.83 | -0.05 | 0.60 | 0.68 | 1.16 | 1.57 | 1.53 | 0.38 | 0.26 | -0.02 | 1.921 | 0.371 | 28.93 | 11.3 |
| 7.8 | 3.12 | 4.02 | 3.88 | -0.20 | 0.67 | 0.72 | 1.23 | 1.94 | 1.87 | 0.26 | 0.46 | 0.22 | 1.963 | 0.428 | 33.83 | 12.2 |
| 7.9 | 3.32 | 4.31 | 3.98 | -0.15 | 0.69 | 0.78 | 1.43 | 2.44 | 2.22 | 0.03 | 0.67 | 0.40 | 2.030 | 0.499 | 39.99 | 13.5 |
| 8.0 | 3.37 | 4.28 | 4.01 | 0.10 | 0.64 | 0.89 | 1.91 | 3.56 | 2.98 | -0.06 | 1.01 | 0.95 | 2.084 | 0.675 | 54.76 | 15.8 |
| 8.1 | 3.05 | 3.22 | 3.22 | 0.29 | 0.34 | 0.08 | 2.23 | 4.36 | 3.67 | 0.16 | 1.24 | 1.66 | 1.977 | 0.865 | 71.00 | 17.3 |
| 8.2 | 2.85 | 2.34 | 2.53 | 0.17 | 0.12 | -1.00 | 2.31 | 4.34 | 3.54 | 0.36 | 1.37 | 1.15 | 1.849 | 0.919 | 76.35 | 17.9 |
| 8.3 | 2.69 | 1.60 | 2.19 | 0.10 | -0.29 | -1.14 | 2.58 | 4.34 | 3.55 | 0.33 | 1.55 | 0.19 | 1.770 | 0.985 | 82.90 | 18.9 |
| 8.4 | 2.22 | 0.81 | 1.70 | 0.14 | -0.84 | -0.63 | 2.70 | 4.06 | 3.60 | 0.40 | 1.43 | -0.35 | 1.639 | 1.053 | 89.66 | 19.7 |
| 8.5 | 2.01 | 0.17 | 1.11 | 0.09 | -1.24 | -0.20 | 2.52 | 3.43 | 3.44 | 0.59 | 0.98 | -0.25 | 1.486 | 1.053 | 90.74 | 20.4 |
| 8.6 | 1.92 | 0.02 | 0.63 | -0.19 | -1.28 | -0.10 | 2.61 | 2.69 | 2.93 | 0.77 | 0.45 | -0.18 | 1.367 | 1.004 | 87.54 | 19.7 |
| 8.7 | 1.58 | 0.13 | 0.68 | -0.59 | -1.10 | 0.06 | 2.88 | 2.21 | 2.44 | 0.62 | 0.05 | -0.12 | 1.310 | 0.959 | 84.56 | 18.6 |
| 8.8 | 0.80 | 0.20 | 0.61 | -0.70 | -0.75 | 0.11 | 2.78 | 1.91 | 2.38 | 0.20 | -0.15 | 0.07 | 1.215 | 0.970 | 86.49 | 18.7 |
| 8.9 | 0.37 | 0.24 | 0.32 | -0.49 | -0.54 | 0.02 | 2.07 | 1.63 | 2.03 | -0.01 | -0.04 | 0.20 | 1.059 | 0.902 | 81.35 | 17.5 |
| 9.0 | 0.47 | 0.38 | 0.38 | -0.39 | -0.49 | -0.14 | 1.52 | 1.30 | 1.50 | 0.02 | -0.02 | 0.21 | 0.976 | 0.737 | 67.21 | 13.7 |
| 9.1 | 0.59 | 0.60 | 0.66 | -0.42 | -0.42 | -0.21 | 1.17 | 1.16 | 1.24 | -0.05 | 0.06 | 0.07 | 0.989 | 0.601 | 55.48 | 10.4 |
| 9.2 | 0.80 | 0.76 | 0.85 | -0.34 | -0.51 | -0.12 | 0.88 | 1.09 | 1.14 | -0.14 | 0.13 | 0.00 | 1.027 | 0.503 | 46.94 | 7.8 |
| 9.3 | 1.06 | 0.90 | 1.09 | -0.26 | -0.63 | -0.07 | 0.73 | 1.08 | 1.11 | -0.17 | 0.02 | 0.06 | 1.100 | 0.443 | 41.77 | 6.2 |
| 9.4 | 1.26 | 0.91 | 1.10 | -0.17 | -0.58 | -0.09 | 0.72 | 1.16 | 1.31 | -0.18 | -0.18 | 0.12 | 1.143 | 0.465 | 44.31 | 5.7 |
| 9.5 | 1.37 | 0.76 | 0.91 | -0.08 | -0.42 | -0.21 | 0.69 | 1.09 | 1.22 | -0.13 | -0.23 | 0.13 | 1.105 | 0.454 | 43.68 | 5.3 |
| 9.6 | 1.55 | 0.74 | 0.93 | -0.11 | -0.35 | -0.27 | 0.68 | 0.84 | 1.06 | -0.04 | -0.19 | -0.03 | 1.106 | 0.388 | 37.74 | 4.8 |
| 9.7 | 1.70 | 0.87 | 0.92 | -0.19 | -0.33 | -0.13 | 0.77 | 0.67 | 0.96 | -0.08 | -0.19 | -0.09 | 1.134 | 0.353 | 34.68 | 3.9 |
| 9.8 | 1.77 | 0.99 | 0.92 | -0.16 | -0.31 | -0.08 | 0.98 | 0.56 | 0.77 | -0.21 | -0.23 | 0.00 | 1.156 | 0.332 | 33.02 | 3.3 |
| 9.9 | 1.55 | 1.10 | 1.04 | 0.01 | -0.20 | -0.16 | 1.16 | 0.44 | 0.56 | -0.23 | -0.29 | 0.04 | 1.152 | 0.313 | 31.37 | 2.8 |
| 10.0 | 1.31 | 1.34 | 1.24 | 0.07 | -0.07 | -0.25 | 0.97 | 0.34 | 0.43 | -0.13 | -0.20 | -0.02 | 1.167 | 0.250 | 25.30 | 2.3 |
| 10.1 | 1.35 | 1.57 | 1.47 | 0.10 | -0.09 | -0.26 | 0.75 | 0.45 | 0.42 | -0.07 | -0.10 | -0.15 | 1.229 | 0.220 | 22.53 | 2.2 |
| 10.2 | 1.42 | 1.58 | 1.64 | 0.08 | -0.12 | -0.20 | 0.63 | 0.61 | 0.52 | 0.05 | -0.12 | -0.27 | 1.265 | 0.233 | 24.09 | 2.5 |
| 10.3 | 1.53 | 1.47 | 1.63 | -0.04 | -0.06 | -0.02 | 0.49 | 0.59 | 0.61 | 0.05 | -0.09 | -0.36 | 1.262 | 0.223 | 23.27 | 2.5 |
| 10.4 | 1.75 | 1.55 | 1.65 | -0.04 | -0.08 | 0.16 | 0.42 | 0.38 | 0.53 | -0.04 | -0.03 | -0.26 | 1.295 | 0.172 | 18.11 | 2.4 |
| 10.5 | 1.95 | 1.82 | 1.82 | 0.03 | -0.09 | 0.20 | 0.55 | 0.35 | 0.50 | -0.04 | -0.03 | -0.11 | 1.376 | 0.169 | 17.95 | 3.1 |
| 10.6 | 1.91 | 2.01 | 1.94 | 0.06 | -0.08 | 0.15 | 0.73 | 0.52 | 0.63 | 0.01 | -0.02 | -0.04 | 1.414 | 0.222 | 23.81 | 3.8 |
| 10.7 | 1.81 | 1.99 | 1.90 | 0.04 | -0.05 | 0.14 | 0.68 | 0.69 | 0.72 | 0.05 | 0.02 | -0.02 | 1.400 | 0.248 | 26.89 | 3.8 |
| 10.8 | 1.85 | 1.92 | 1.88 | 0.03 | -0.09 | 0.13 | 0.58 | 0.68 | 0.68 | 0.06 | 0.09 | 0.01 | 1.392 | 0.232 | 25.40 | 3.6 |
| 10.9 | 1.92 | 2.02 | 1.92 | 0.03 | -0.14 | 0.14 | 0.53 | 0.60 | 0.64 | 0.08 | 0.12 | 0.02 | 1.414 | 0.209 | 23.11 | 3.7 |
| 11.0 | 2.00 | 2.17 | 1.99 | 0.03 | -0.21 | 0.17 | 0.47 | 0.69 | 0.57 | 0.09 | 0.13 | 0.08 | 1.447 | 0.199 | 22.24 | 4.0 |
| 11.1 | 2.14 | 2.25 | 2.16 | 0.03 | -0.28 | 0.14 | 0.41 | 0.79 | 0.51 | 0.13 | 0.10 | 0.15 | 1.490 | 0.191 | 21.50 | 4.5 |
| 11.2 | 2.34 | 2.31 | 2.41 | 0.01 | -0.32 | 0.12 | 0.39 | 0.96 | 0.56 | 0.19 | 0.06 | 0.19 | 1.547 | 0.205 | 23.32 | 5.4 |
| 11.3 | 2.55 | 2.26 | 2.60 | -0.05 | -0.36 | 0.08 | 0.46 | 1.15 | 0.79 | 0.25 | 0.03 | 0.31 | 1.591 | 0.251 | 28.74 | 6.4 |
| 11.4 | 2.74 | 2.04 | 2.57 | -0.18 | -0.44 | -0.13 | 0.59 | 1.25 | 1.02 | 0.29 | -0.02 | 0.39 | 1.593 | 0.300 | 34.65 | 7.1 |
| 11.5 | 2.91 | 1.93 | 2.55 | -0.31 | -0.50 | -0.28 | 0.75 | 1.05 | 1.08 | 0.20 | -0.15 | 0.21 | 1.598 | 0.300 | 34.98 | 7.0 |
| 11.6 | 3.12 | 2.08 | 2.60 | -0.34 | -0.51 | -0.25 | 1.05 | 0.97 | 1.20 | 0.09 | -0.30 | 0.13 | 1.644 | 0.326 | 38.36 | 7.5 |
| 11.7 | 3.02 | 2.16 | 2.58 | -0.36 | -0.38 | -0.26 | 1.52 | 1.02 | 1.34 | 0.00 | -0.56 | 0.11 | 1.655 | 0.390 | 46.28 | 8.1 |
| 11.8 | 2.67 | 2.22 | 2.56 | -0.34 | -0.05 | -0.32 | 1.56 | 1.01 | 1.40 | -0.08 | -0.56 | 0.08 | 1.627 | 0.408 | 48.77 | 8.1 |
| 11.9 | 2.76 | 2.39 | 2.63 | -0.32 | 0.09 | -0.39 | 1.39 | 1.04 | 1.49 | -0.13 | -0.33 | -0.03 | 1.657 | 0.393 | 47.45 | 8.2 |
| 12.0 | 3.08 | 2.56 | 2.69 | -0.34 | -0.03 | -0.37 | 1.59 | 1.27 | 1.63 | -0.24 | -0.13 | -0.17 | 1.723 | 0.435 | 52.87 | 9.3 |
| 12.1 | 3.18 | 2.46 | 2.79 | -0.18 | -0.35 | -0.26 | 2.09 | 1.55 | 1.89 | -0.40 | -0.25 | -0.26 | 1.757 | 0.525 | 64.42 | 10.7 |
| 12.2 | 2.94 | 2.36 | 2.65 | 0.01 | -0.21 | -0.18 | 2.71 | 1.59 | 2.31 | -0.32 | -0.80 | -0.23 | 1.746 | 0.631 | 78.01 | 11.9 |
| 12.3 | 2.25 | 2.37 | 2.29 | 0.01 | 0.43 | -0.19 | 3.01 | 1.66 | 2.48 | -0.22 | -0.77 | -0.26 | 1.676 | 0.711 | 88.66 | 12.9 |
| 12.4 | 1.69 | 2.39 | 2.07 | 0.02 | 0.64 | -0.16 | 2.83 | 1.81 | 2.50 | -0.26 | -0.35 | -0.33 | 1.611 | 0.738 | 92.79 | 13.2 |
| 12.5 | 1.42 | 2.30 | 1.83 | 0.12 | 0.61 | -0.05 | 2.47 | 2.03 | 2.55 | -0.26 | -0.03 | -0.40 | 1.556 | 0.755 | 95.70 | 13.1 |
| 12.6 | 1.48 | 2.14 | 1.64 | 0.18 | 0.45 | 0.07 | 2.21 | 2.11 | 2.45 | -0.16 | 0.18 | -0.35 | 1.518 | 0.743 | 94.95 | 12.3 |
| 12.7 | 1.57 | 2.04 | 1.58 | 0.16 | 0.27 | 0.09 | 2.22 | 2.22 | 2.44 | -0.07 | 0.27 | -0.28 | 1.517 | 0.756 | 97.27 | 12.3 |
| 12.8 | 1.49 | 1.88 | 1.45 | 0.12 | 0.13 | 0.08 | 2.33 | 2.31 | 2.47 | -0.06 | 0.26 | -0.30 | 1.495 | 0.792 | 102.75 | 12.8 |
| 12.9 | 1.33 | 1.73 | 1.31 | 0.14 | 0.04 | 0.15 | 2.32 | 2.36 | 2.48 | -0.04 | 0.26 | -0.34 | 1.458 | 0.818 | 107.02 | 13.2 |
| 13.0 | 1.25 | 1.56 | 1.15 | 0.13 | -0.09 | 0.26 | 2.29 | 2.41 | 2.44 | 0.00 | 0.21 | -0.31 | 1.421 | 0.837 | 110.33 | 13.5 |
| 13.1 | 1.18 | 1.38 | 1.05 | 0.08 | -0.15 | 0.34 | 2.31 | 2.40 | 2.42 | 0.03 | 0.07 | -0.23 | 1.391 | 0.855 | 113.49 | 13.9 |
| 13.2 | 0.99 | 1.22 | 0.87 | 0.01 | -0.05 | 0.37 | 2.44 | 2.38 | 2.45 | -0.04 | -0.04 | -0.13 | 1.352 | 0.896 | 119.82 | 14.9 |
| 13.3 | 0.62 | 1.04 | 0.62 | 0.13 | 0.02 | 0.36 | 2.33 | 2.35 | 2.35 | -0.13 | 0.00 | -0.05 | 1.270 | 0.922 | 124.24 | 15.7 |
| 13.4 | 0.50 | 0.89 | 0.46 | 0.26 | 0.03 | 0.35 | 2.04 | 2.25 | 2.15 | -0.02 | 0.03 | 0.00 | 1.194 | 0.899 | 122.14 | 15.6 |
| 13.5 | 0.43 | 0.79 | 0.39 | 0.22 | 0.05 | 0.35 | 1.87 | 2.15 | 1.96 | 0.12 | 0.07 | 0.04 | 1.141 | 0.872 | 119.35 | 15.2 |
| 13.6 | 0.43 | 0.72 | 0.39 | 0.14 | 0.01 | 0.36 | 1.66 | 2.06 | 1.81 | 0.17 | 0.12 | 0.11 | 1.102 | 0.837 | 115.35 | 14.5 |
| 13.7 | 0.47 | 0.62 | 0.36 | 0.08 | -0.03 | 0.33 | 1.54 | 2.00 | 1.72 | 0.18 | 0.12 | 0.19 | 1.072 | 0.817 | 113.51 | 14.1 |
| 13.8 | 0.47 | 0.55 | 0.30 | 0.05 | -0.05 | 0.27 | 1.44 | 1.88 | 1.59 | 0.17 | 0.12 | 0.26 | 1.034 | 0.792 | 110.81 | 13.7 |
| 13.9 | 0.48 | 0.47 | 0.31 | 0.01 | -0.07 | 0.20 | 1.32 | 1.82 | 1.43 | 0.20 | 0.13 | 0.30 | 0.999 | 0.761 | 107.25 | 13.0 |
| 14.0 | 0.55 | 0.37 | 0.36 | -0.04 | -0.12 | 0.14 | 1.23 | 1.68 | 1.33 | 0.19 | 0.14 | 0.33 | 0.974 | 0.724 | 102.68 | 12.1 |
| 14.1 | 0.58 | 0.36 | 0.38 | -0.08 | -0.17 | 0.05 | 1.17 | 1.49 | 1.25 | 0.16 | 0.12 | 0.34 | 0.954 | 0.685 | 97.85 | 11.1 |
| 14.2 | 0.62 | 0.44 | 0.40 | -0.08 | -0.22 | -0.03 | 1.11 | 1.41 | 1.18 | 0.14 | 0.07 | 0.32 | 0.951 | 0.648 | 93.25 | 10.1 |
| 14.5 | 0.67 | 0.31 | 0.45 | -0.15 | -0.18 | -0.09 | 0.98 | 1.13 | 0.94 | 0.02 | -0.03 | 0.18 | 0.896 | 0.569 | 83.58 | 9.0 |
| 15.0 | 1.05 | 0.57 | 0.74 | -0.11 | -0.15 | -0.16 | 0.69 | 0.81 | 0.71 | 0.01 | -0.14 | 0.09 | 0.966 | 0.381 | 57.90 | 4.3 |
| 15.5 | 0.89 | 0.70 | 0.70 | -0.12 | 0.09 | -0.08 | 0.92 | 0.60 | 0.70 | -0.13 | -0.13 | -0.08 | 0.956 | 0.388 | 60.89 | 4.0 |
| 16.0 | 0.92 | 0.97 | 1.00 | 0.01 | 0.00 | -0.01 | 0.67 | 0.50 | 0.54 | -0.05 | -0.10 | -0.04 | 1.019 | 0.279 | 45.24 | 1.9 |
| 16.5 | 1.15 | 1.16 | 1.17 | 0.01 | 0.03 | 0.00 | 0.53 | 0.46 | 0.50 | 0.00 | -0.09 | -0.02 | 1.101 | 0.227 | 37.89 | 1.4 |
| 17.0 | 1.32 | 1.31 | 1.30 | -0.01 | 0.04 | -0.01 | 0.64 | 0.59 | 0.57 | 0.01 | -0.04 | 0.01 | 1.173 | 0.255 | 44.00 | 2.0 |
| 17.5 | 1.47 | 1.45 | 1.45 | 0.00 | 0.00 | -0.02 | 0.70 | 0.57 | 0.61 | -0.03 | -0.05 | -0.01 | 1.233 | 0.254 | 45.09 | 2.4 |
| 18.0 | 1.52 | 1.42 | 1.52 | -0.04 | 0.02 | -0.04 | 0.83 | 0.78 | 0.79 | -0.03 | -0.04 | -0.01 | 1.261 | 0.317 | 57.79 | 3.2 |
| 18.5 | 1.56 | 1.56 | 1.56 | -0.02 | 0.00 | 0.03 | 0.93 | 0.95 | 0.99 | 0.02 | -0.01 | -0.02 | 1.302 | 0.368 | 68.99 | 4.2 |
| 19.0 | 1.57 | 1.42 | 1.50 | -0.05 | 0.02 | -0.02 | 1.05 | 1.10 | 1.09 | -0.06 | -0.03 | 0.01 | 1.292 | 0.418 | 80.58 | 4.8 |
| 19.5 | 1.50 | 1.39 | 1.36 | -0.01 | -0.02 | 0.03 | 1.35 | 1.11 | 1.43 | -0.05 | -0.09 | -0.06 | 1.292 | 0.501 | 99.02 | 6.1 |
| 20.0 | 1.35 | 1.39 | 1.15 | 0.06 | 0.06 | 0.06 | 1.47 | 1.22 | 1.30 | -0.05 | -0.10 | 0.06 | 1.256 | 0.530 | 107.35 | 6.5 |
| 20.5 | 1.05 | 1.33 | 1.04 | 0.06 | 0.12 | -0.03 | 1.39 | 1.41 | 1.41 | 0.04 | -0.02 | 0.05 | 1.214 | 0.578 | 120.15 | 7.4 |
| 21.0 | 0.91 | 1.00 | 0.79 | 0.02 | 0.04 | -0.01 | 1.45 | 1.60 | 1.42 | 0.04 | 0.07 | 0.00 | 1.149 | 0.648 | 137.90 | 8.8 |
| 21.5 | 0.73 | 0.74 | 0.71 | -0.05 | 0.00 | -0.04 | 1.29 | 1.43 | 1.18 | -0.02 | 0.01 | 0.04 | 1.053 | 0.618 | 134.57 | 8.4 |
| 22.0 | 0.69 | 0.64 | 0.75 | 0.02 | 0.03 | -0.07 | 1.17 | 1.26 | 1.04 | -0.02 | 0.00 | 0.01 | 1.012 | 0.572 | 127.63 | 7.5 |
| 22.5 | 0.64 | 0.66 | 0.78 | 0.02 | 0.06 | -0.04 | 1.15 | 1.14 | 1.07 | 0.00 | 0.01 | -0.02 | 1.002 | 0.558 | 127.25 | 7.3 |
| 23.0 | 0.55 | 0.67 | 0.76 | 0.04 | 0.02 | -0.06 | 1.09 | 1.09 | 1.06 | 0.01 | 0.05 | -0.04 | 0.981 | 0.550 | 128.18 | 7.2 |
| 23.5 | 0.55 | 0.53 | 0.67 | 0.02 | 0.02 | -0.04 | 1.03 | 1.04 | 1.10 | 0.02 | 0.03 | -0.04 | 0.947 | 0.558 | 132.92 | 7.7 |
| 24.0 | 0.51 | 0.56 | 0.64 | 0.02 | 0.01 | -0.01 | 0.99 | 1.06 | 1.09 | 0.05 | 0.08 | -0.05 | 0.938 | 0.557 | 135.54 | 7.8 |
| 24.5 | 0.52 | 0.51 | 0.49 | -0.01 | -0.01 | 0.05 | 0.89 | 0.94 | 1.06 | 0.03 | 0.06 | -0.05 | 0.892 | 0.539 | 133.92 | 7.8 |
| 25.0 | 0.54 | 0.50 | 0.43 | -0.02 | 0.01 | 0.03 | 0.90 | 0.92 | 0.98 | 0.02 | 0.01 | -0.02 | 0.877 | 0.530 | 134.27 | 7.8 |

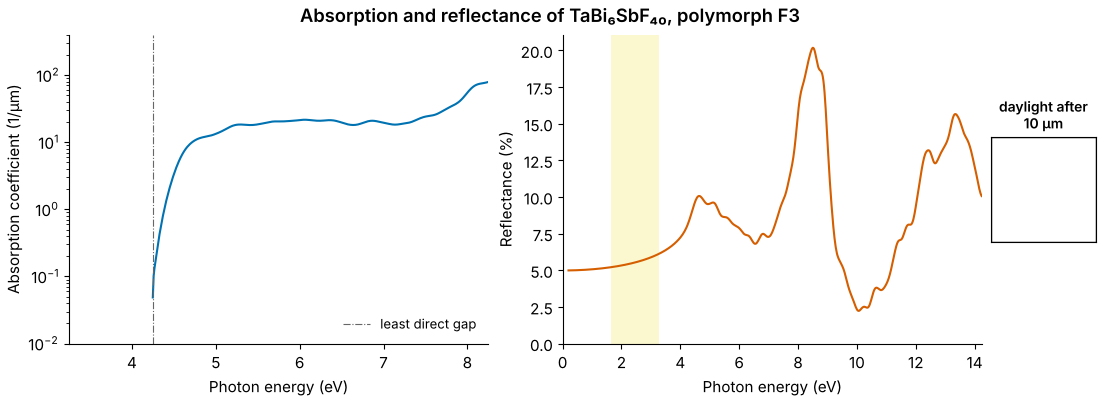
Ordering F3-9 (P1). The absorption coefficient of the mean permittivity (left), and the reflectance face on as a mean over polarisations, smoothed by 0.05 eV (middle), moved up by 1.42 eV to HSE06's gap. Yellow marks the visible range. The square is the colour of daylight after 10 µm of the crystal, with no loss to reflection.

Daylight that has passed 10 µm of the crystal has the CIELAB coordinates L* 100, a* 0, b* 0, which is colourless. With no shift it has L* 100, a* -7, b* 13, which is pale yellow-green. Daylight and the eye are the CIE's standards, D65 and the observer of 1931. Excitons, which are left out, absorb below the gap, and so could colour it.

These are the most prominent peaks of the mean ε₂ between bands below 14 eV, after smoothing by 0.1 eV. The shares are those of the transitions within 0.25 eV of each, by the shells on which they start and end.

| Energy (eV) | ε₂ | Largest shares |
| --- | --- | --- |
| 5.70 | 1.19 | F p → F p 55% and F p → Bi s 36% |
| 8.28 | 3.43 | F p → F p 45% and F p → Bi s 28% |
| 13.12 | 2.39 | F p → Bi p 47% and F p → F p 26% |

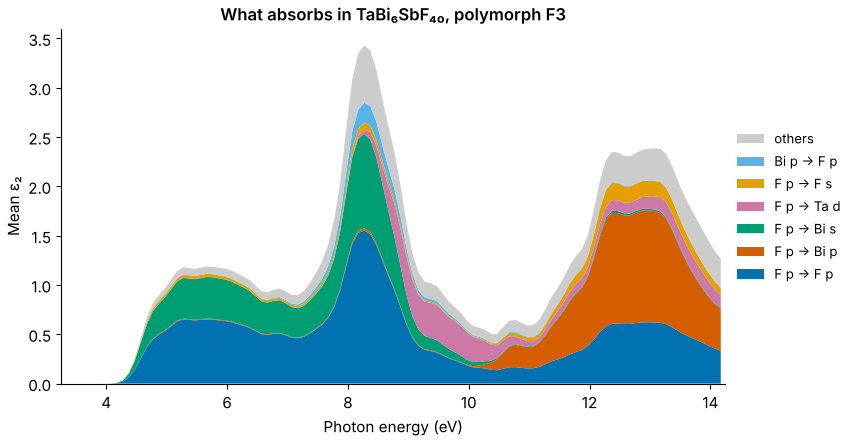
Ordering F3-9 (P1). The mean ε₂, moved up by 1.42 eV to HSE06's gap, smoothed by 0.1 eV and split by the shells on which its transitions start and end. The shares are those at the coarser mesh's points, by the states' weights in the atoms' spheres.

#### Energy loss and films

A fast electron loses energy in proportion to −Im(1/ε), which peaks at a plasmon, where ε₁ passes through zero. A peak at which ε₁ stays far from zero comes from transitions between bands, and the main plasmon can lie above the range shown. Local fields, which are left out, move such peaks, and transitions above 30 eV count here only by their static part. The curve is highest near the end of its range, and isn't reliable there, since local fields can damp such a rise strongly and the calculated bands are running out.

A free-standing film of thickness d passes the share |(1 − r²) e^(iδ) / (1 − r² e^(2iδ))|² of the light, with r = (√ε − 1)/(√ε + 1) and δ = 2π √ε d/λ. The table gives it in %, for the mean permittivity.

| Wavelength (nm) | 50 nm | 200 nm | 1000 nm |
| --- | --- | --- | --- |
| 193 | 33.2 | 1.4 | 0.0 |
| 248 | 44.4 | 5.9 | 0.0 |
| 355 | 77.6 | 96.6 | 78.2 |
| 405 | 80.3 | 81.3 | 96.5 |
| 486 | 84.2 | 84.2 | 84.0 |
| 589 | 88.0 | 98.2 | 81.1 |
| 656 | 89.8 | 99.8 | 96.4 |
| 1064 | 95.6 | 82.9 | 99.9 |
| 1550 | 97.8 | 83.0 | 99.7 |
| 2500 | 99.1 | 89.9 | 89.4 |

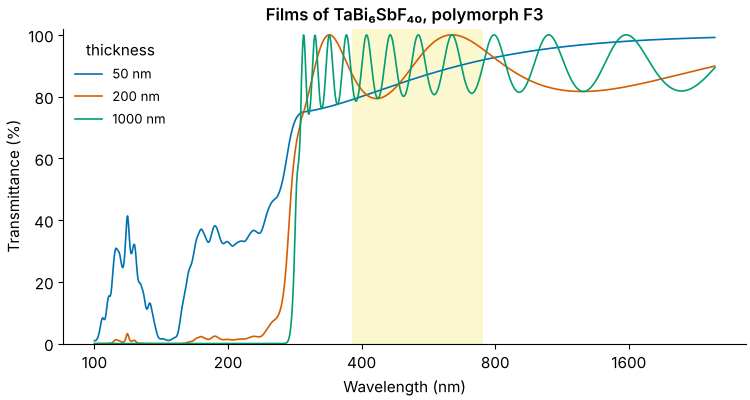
Ordering F3-9 (P1). The transmittance of free-standing films of fine grains, with their interference fringes, moved up by 1.42 eV to HSE06's gap. Yellow marks the visible range.

#### Refractive index

Under the gap the principal indices are the roots of the tensor's eigenvalues, and the birefringence is the greatest less the least. The lattice's part, which lowers the index in the infrared, is left out.

| Wavelength (nm) | Least | Middle | Greatest | Mean | Birefringence |
| --- | --- | --- | --- | --- | --- |
| 355 | 1.621 | 1.689 | 1.714 | 1.675 | 0.093 |
| 405 | 1.594 | 1.657 | 1.680 | 1.644 | 0.086 |
| 486 | 1.572 | 1.631 | 1.653 | 1.619 | 0.081 |
| 589 | 1.559 | 1.614 | 1.636 | 1.603 | 0.077 |
| 656 | 1.554 | 1.608 | 1.629 | 1.597 | 0.076 |
| 1064 | 1.541 | 1.594 | 1.614 | 1.583 | 0.072 |
| 1550 | 1.538 | 1.589 | 1.609 | 1.579 | 0.071 |
| 2500 | 1.536 | 1.587 | 1.607 | 1.576 | 0.071 |
| 5000 | 1.535 | 1.586 | 1.605 | 1.575 | 0.071 |

The Abbe number is (n₅₈₉ − 1)/(n₄₈₆ − n₆₅₆) = 0.6031/0.02150 = 28. Infrared phonons and excitons, which are missing, would both lower it.

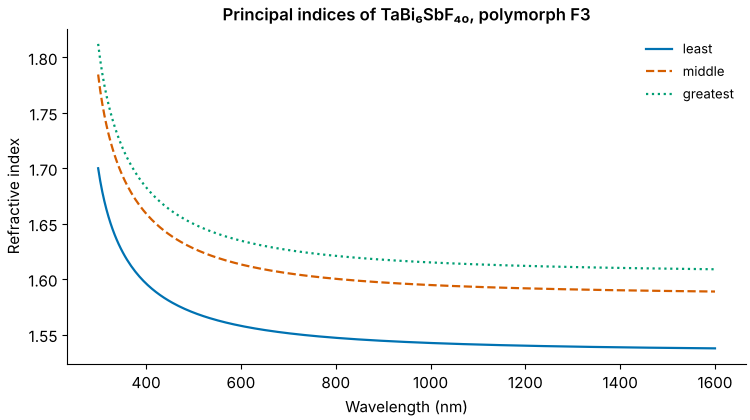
Ordering F3-9 (P1). The three principal refractive indices where the crystal doesn't absorb by direct transitions, moved up by 1.42 eV to HSE06's gap. The lattice's part is left out.

Up to 3.19 eV the mean permittivity fits Sellmeier's form n² = 1.8082 + 0.6733 λ²/(λ² − 0.04061), with λ in µm, and misses by 1.7e-04 as a root mean square. From it come the group index, n − λ dn/dλ, and the dispersion of the group velocity, λ³/(2πc²) d²n/dλ². The lattice's part, which turns the dispersion negative in the infrared, is left out.

| Wavelength (nm) | Index | Group index | Dispersion (fs²/mm) |
| --- | --- | --- | --- |
| 405 | 1.644 | 1.823 | 540 |
| 486 | 1.619 | 1.723 | 338 |
| 589 | 1.603 | 1.666 | 230 |
| 656 | 1.597 | 1.646 | 191 |
| 1064 | 1.583 | 1.600 | 97 |
| 1550 | 1.579 | 1.586 | 63 |
| 2500 | 1.577 | 1.579 | 38 |

#### Excitons

The gap is indirect, so this is the exciton between the two band edges, and not the one that light makes directly. The band structure's run gave the edges' curvatures along x, y and z, as inverse masses in units of the free electron's: 0.100, 0.010, 0.026 for holes and 0.945, 0.882, 0.934 for electrons. Their means are 0.045 and 0.920, so the reduced mass is μ = 1/(0.045 + 0.920) = 1.036. With the electronic permittivity ε = 2.48, the hydrogen model binds an exciton by 13.606 eV × μ/ε² = 2288 meV, at a radius of 0.529 Å × ε/μ = 1.3 Å. That radius is under 8 Å, the least at which the model is trusted here, so the number only says that the exciton is tightly bound.

#### Error bars

Each value was found again from the coarser mesh's spectrum, and with the gap raised by its own error bar. Its error bar is the root of the sum of the two changes' squares. That covers the sampling of the Brillouin zone alone. The last column has each value with r²SCAN+rVV10's own gap, and so shows how much it hangs on the functional. Neither covers excitons, local fields or the lattice's motion.

|  | Finer mesh | Coarser mesh | Gap raised by its error bar | ± | With no shift |
| --- | --- | --- | --- | --- | --- |
| Mean electronic permittivity after the shift | 2.481 | 2.482 | 2.480 | 0.001 | 2.733 |
| Least principal permittivity | 2.355 | 2.355 | 2.354 | 0.001 | 2.575 |
| Greatest principal permittivity | 2.576 | 2.577 | 2.575 | 0.001 | 2.851 |
| Mean index at 589 nm | 1.6031 | 1.6033 | 1.6027 | 0.0004 | 1.7170 |
| Birefringence at 589 nm without local fields | 0.0771 | 0.0773 | 0.0770 | 0.0002 | 0.0998 |
| Abbe number | 28.0 | 28.0 | 28.1 | 0.1 | 11.1 |
| Energy at which absorption first reaches 1 per µm (eV) | 4.386 | 4.330 | 4.391 | 0.056 | 2.998 |
| Absorption 0.5 eV above the least direct gap (1/µm) | 10.63 | 9.04 | 10.64 | 1.59 | 7.34 |
| Absorption 1 eV above the least direct gap (1/µm) | 18.20 | 17.65 | 18.21 | 0.54 | 13.08 |
| Reflectance at 589 nm (%) | 5.37 | 5.37 | 5.37 | 0.01 | 6.97 |

The error bar of HSE06's gaps is the 0.0052 eV between its two meshes, and covers the mesh alone.

### Means over the orderings

The weights are scaled to add to one: 0.634 and 0.366. The spread is the weighted standard deviation, and the error bar is the weighted mean of the orderings' own.

|  | F3-4 (P1) | F3-9 (P1) | Weighted mean | Spread |
| --- | --- | --- | --- | --- |
| Gap in r²SCAN+rVV10 (eV) | 2.77 | 2.81 | 2.79 | 0.02 |
| Least direct gap in r²SCAN+rVV10 (eV) | 2.80 | 2.83 | 2.81 | 0.01 |
| Gap in HSE06 (eV) | 4.20 | 4.24 | 4.21 ± 0.01 | 0.02 |
| Least direct gap after the shift (eV) | 4.23 | 4.25 | 4.23 ± 0.01 | 0.01 |
| Mean electronic permittivity after the shift | 2.48 | 2.48 | 2.48 ± 0.01 | 0.00 |
| Most that the missing bands could add to it, by the sum rule | 0.55 | 0.55 | 0.55 | 0.00 |
| Least principal permittivity | 2.36 | 2.35 | 2.36 ± 0.01 | 0.00 |
| Greatest principal permittivity | 2.58 | 2.58 | 2.58 ± 0.01 | 0.00 |
| Mean permittivity with no shift | 2.74 | 2.73 | 2.73 | 0.00 |
| Mean index at 589 nm | 1.603 | 1.603 | 1.603 ± 0.001 | 0.000 |
| Birefringence at 589 nm without local fields | 0.077 | 0.077 | 0.077 ± 0.001 | 0.000 |
| Abbe number | 28 | 28 | 28 ± 1 | 0 |
| Energy at which absorption first reaches 1 per µm (eV) | 4.36 | 4.39 | 4.37 ± 0.05 | 0.01 |
| Absorption 0.5 eV above the least direct gap (1/µm) | 10.8 | 10.6 | 10.7 ± 0.7 | 0.1 |
| Absorption 1 eV above the least direct gap (1/µm) | 15.5 | 18.2 | 16.5 ± 0.3 | 1.3 |
| Exciton's radius in the hydrogen model (Å) | 1.2 | 1.3 | 1.3 | 0.0 |
| Reflectance at 589 nm (%) | 5.4 | 5.4 | 5.4 ± 0.1 | 0.0 |

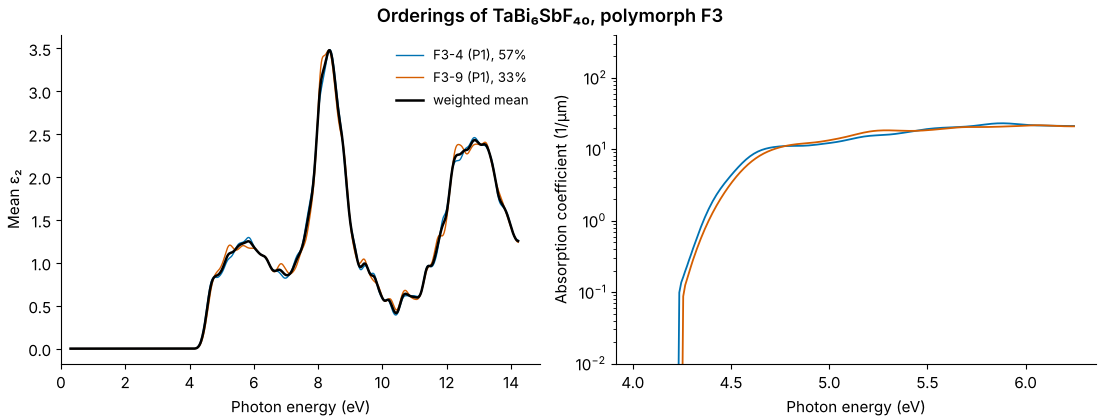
The mean ε₂ of each ordering, with the weight that it stands for at 300 K, and their weighted mean, smoothed by 0.05 eV (left), and each one's absorption near its edge (right). Any shift is each ordering's own.

### Limits

The shift rests on HSE06. Another hybrid can give another gap, which the error bars don't cover.

The exciton's radius is too small for the hydrogen model, so its binding is only a rough size.

Local fields differ between the axes, so they can change the birefringence by far more than its error bar here. A self-consistent response to a field includes them, and this spectrum doesn't.

Gaussians at a few k-points give the absorption just above the edge as separate bumps, and what they spill under the least direct gap is cut from ε₂ but kept in ε₁. So the onset and any thin film's efficiency are rough.



Further known sources of error: the limited number of empty bands.

## Carrier masses

The bands are VASP's, in r²SCAN, with a Hubbard U where the polymorph has one.

### Carrier masses of TaBi6SbF40 (F3)

The values are means over the orderings F3-1 (10%), F3-4 (57%) and F3-9 (33%), by the shares that they stand for at 300 K. Each is treated as a perfect crystal, so the scattering by disorder among them is left out.

### Ordering F3-1

#### The bands

The cell, in Å, is the one relaxed in r²SCAN+rVV10, with 48 atoms. Tensors below are in its Cartesian frame, directions in square brackets are the nearest short multiples of its vectors, within 8°, and k-points are fractions of its reciprocal vectors.

```
    7.6469    -0.0421    -0.0455
    3.3165     9.2446    -0.0588
    2.3101     3.5690     9.3840
```

The density was found in r²SCAN without spin–orbit coupling, in VASP, with plane waves to 500 eV on a 4×3×3 mesh. rVV10, which serves the forces, is left out.

VASP printed these iterations, with the energy, its change and the residuals:

```
       N       E                     dE             d eps       ncg     rms          rms(c)
DAV:   1    -0.655966465645E+03   -0.65597E+03   -0.67639E+00 15464   0.247E+01    0.310E+01
DAV:   2    -0.655846745883E+03    0.11972E+00   -0.82694E-01 18704   0.949E+00    0.235E+01
DAV:   3    -0.655899223246E+03   -0.52477E-01   -0.41494E-01 18200   0.830E+00    0.965E+00
DAV:   4    -0.655852901687E+03    0.46322E-01   -0.18999E-01 18984   0.624E+00    0.146E+00
DAV:   5    -0.655854062481E+03   -0.11608E-02   -0.29134E-02 18016   0.807E-01    0.239E-01
DAV:   6    -0.655853628665E+03    0.43382E-03   -0.20046E-03 17016   0.502E-01    0.228E-01
DAV:   7    -0.655853894279E+03   -0.26561E-03   -0.10146E-04  7048   0.198E-01    0.138E-01
DAV:   8    -0.655853878317E+03    0.15962E-04   -0.71419E-05  6672   0.898E-02    0.152E-02
DAV:   9    -0.655853867803E+03    0.10515E-04   -0.44849E-05  6032   0.871E-02    0.935E-03
DAV:  10    -0.655853855467E+03    0.12336E-04   -0.23506E-05  5832   0.629E-02    0.582E-03
DAV:  11    -0.655853845938E+03    0.95288E-05   -0.18119E-05  5672   0.626E-02
   1 F= -.65585385E+03 E0= -.65585385E+03  d E =-.402279E-43
```

Transport needs the bands' slopes within a few kT of each edge, which a uniform mesh smooths over where a valley is narrow. So the levels were found on a 6×6×6 mesh. No band bends sharply enough near an edge to need a finer spacing there. The mesh has 112 distinct k-points. 57 valence and 4 conduction bands come within 1.2 eV of the edges, and BoltzTraP2 fitted each by a Fourier series that reaches 104 Å in real space. The density, the levels and the fit took 8314 s on 16 CPUs (AMD EPYC).

These are the levels in eV that VASP returned at those k-points, beginning with the nearest to either edge. V1 is the highest valence level and C1 the lowest conduction level.

| k | V3 | V2 | V1 | C1 | C2 | C3 |
| --- | --- | --- | --- | --- | --- | --- |
| (0.5, 0.5, 0) | −2.6634 | −2.6087 | −2.5850 | 0.5167 | 0.9097 | 0.9569 |
| (0, 0, 0) | −2.6516 | −2.6265 | −2.5937 | 0.1543 | 0.9493 | 0.9786 |
| (0.333, 0.333, 0) | −2.6652 | −2.6160 | −2.5865 | 0.4231 | 0.8391 | 1.0524 |
| (0.5, 0.333, 0) | −2.6663 | −2.6070 | −2.5865 | 0.5007 | 0.9021 | 0.9870 |
| (0.5, 0.333, −0.167) | −2.6629 | −2.6074 | −2.5874 | 0.5188 | 0.9102 | 0.9678 |
| (0.5, 0.5, 0.167) | −2.6608 | −2.6078 | −2.5875 | 0.5018 | 0.9316 | 0.9651 |
| (0.333, 0.5, 0.167) | −2.6612 | −2.6176 | −2.5878 | 0.4424 | 0.8701 | 1.0372 |
| (0.333, 0.5, 0) | −2.6653 | −2.6177 | −2.5879 | 0.4770 | 0.8325 | 1.0126 |
| (0.333, 0.333, 0.167) | −2.6655 | −2.6165 | −2.5881 | 0.3798 | 0.9018 | 1.0670 |
| (0.333, 0.5, 0.333) | −2.6569 | −2.6199 | −2.5886 | 0.4204 | 0.9203 | 1.0352 |
| (0.333, 0.167, 0) | −2.6692 | −2.6099 | −2.5887 | 0.3727 | 0.8707 | 1.0762 |
| (0.333, 0.333, −0.167) | −2.6627 | −2.6176 | −2.5888 | 0.4799 | 0.7907 | 1.0362 |
| (0.5, 0.167, −0.167) | −2.6664 | −2.6035 | −2.5892 | 0.5036 | 0.8955 | 1.0089 |
| (0.333, 0.167, −0.167) | −2.6657 | −2.6103 | −2.5894 | 0.4369 | 0.8043 | 1.0608 |
| (0.333, 0.5, 0.5) | −2.6558 | −2.6233 | −2.5897 | 0.4279 | 0.9612 | 0.9839 |
| (0.333, −0.333, 0.5) | −2.6521 | −2.6210 | −2.5897 | 0.4551 | 0.9042 | 1.0167 |
| (0.5, 0.167, 0) | −2.6692 | −2.6022 | −2.5899 | 0.4736 | 0.8898 | 1.0353 |
| (0.333, −0.333, −0.333) | −2.6578 | −2.6207 | −2.5902 | 0.4466 | 0.9169 | 1.0054 |
| (0.5, 0.333, 0.167) | −2.6651 | −2.6061 | −2.5903 | 0.4725 | 0.9166 | 1.0181 |
| (0.333, 0.5, −0.167) | −2.6632 | −2.6200 | −2.5904 | 0.4845 | 0.8474 | 0.9980 |
| (0.333, −0.333, 0.333) | −2.6548 | −2.6178 | −2.5905 | 0.4715 | 0.8746 | 1.0233 |
| (0.333, −0.333, 0.167) | −2.6627 | −2.6151 | −2.5908 | 0.4805 | 0.8624 | 1.0001 |
| (0.333, 0.333, 0.333) | −2.6634 | −2.6188 | −2.5911 | 0.3820 | 0.9471 | 1.0300 |
| (0.333, 0.5, −0.333) | −2.6579 | −2.6232 | −2.5911 | 0.4573 | 0.9114 | 0.9874 |
| (0.167, 0.167, 0) | −2.6576 | −2.6244 | −2.5914 | 0.2404 | 0.8692 | 1.0553 |
| (0.333, −0.167, −0.333) | −2.6572 | −2.6126 | −2.5916 | 0.4506 | 0.8588 | 1.0411 |
| (0.333, −0.333, 0) | −2.6673 | −2.6149 | −2.5917 | 0.4696 | 0.8928 | 0.9688 |
| (0.5, 0.167, −0.333) | −2.6587 | −2.6063 | −2.5917 | 0.5207 | 0.9275 | 0.9799 |
| (0.333, 0.167, 0.167) | −2.6687 | −2.6109 | −2.5918 | 0.3535 | 0.9256 | 1.0619 |
| (0.333, −0.333, −0.167) | −2.6652 | −2.6173 | −2.5918 | 0.4528 | 0.9186 | 0.9794 |
| (0.333, 0, −0.167) | −2.6661 | −2.6047 | −2.5920 | 0.4084 | 0.8468 | 1.0669 |
| (0.5, 0.333, −0.333) | −2.6561 | −2.6070 | −2.5922 | 0.5051 | 0.9485 | 0.9735 |
| (0.5, 0, 0.167) | −2.6661 | −2.6003 | −2.5924 | 0.4754 | 0.8934 | 1.0482 |
| (0.5, 0.167, 0.167) | −2.6674 | −2.6019 | −2.5925 | 0.4611 | 0.9013 | 1.0508 |
| (0.5, 0, 0) | −2.6687 | −2.5987 | −2.5926 | 0.4619 | 0.8836 | 1.0540 |
| (0.5, 0, 0.333) | −2.6594 | −2.6050 | −2.5926 | 0.5045 | 0.9196 | 1.0167 |
| (0.333, −0.167, −0.167) | −2.6636 | −2.6092 | −2.5927 | 0.4183 | 0.8893 | 1.0408 |
| (0.167, 0.167, 0.167) | −2.6574 | −2.6281 | −2.5928 | 0.2286 | 0.9513 | 0.9921 |
| (0.333, 0.333, −0.333) | −2.6577 | −2.6194 | −2.5930 | 0.4779 | 0.8236 | 1.0225 |
| (0.5, 0, 0.5) | −2.6545 | −2.6083 | −2.5930 | 0.5203 | 0.9489 | 0.9770 |
| (0.333, −0.167, 0.5) | −2.6519 | −2.6147 | −2.5931 | 0.4846 | 0.8380 | 1.0305 |
| (0.167, 0.167, −0.167) | −2.6557 | −2.6245 | −2.5932 | 0.3216 | 0.7583 | 1.0722 |
| (0.167, 0, −0.167) | −2.6596 | −2.6161 | −2.5934 | 0.2685 | 0.8294 | 1.0791 |
| (0.5, 0.5, 0.333) | −2.6567 | −2.6059 | −2.5936 | 0.4762 | 0.9392 | 1.0208 |
| (0.5, 0.167, 0.5) | −2.6543 | −2.6081 | −2.5938 | 0.5050 | 0.9452 | 1.0019 |
| (0.333, 0, 0) | −2.6678 | −2.6040 | −2.5939 | 0.3710 | 0.8994 | 1.0633 |
| (0.333, 0.333, 0.5) | −2.6578 | −2.6203 | −2.5940 | 0.4250 | 0.9176 | 1.0028 |
| (0.167, 0.333, 0.167) | −2.6566 | −2.6333 | −2.5941 | 0.2841 | 0.8963 | 1.0061 |
| (0.5, 0.167, 0.333) | −2.6600 | −2.6052 | −2.5941 | 0.4757 | 0.9231 | 1.0522 |
| (0.167, 0, 0) | −2.6609 | −2.6173 | −2.5942 | 0.2210 | 0.9231 | 1.0234 |
| (0.167, 0.333, 0.333) | −2.6546 | −2.6406 | −2.5943 | 0.2996 | 0.9316 | 0.9837 |
| (0.333, 0, −0.333) | −2.6599 | −2.6072 | −2.5944 | 0.4698 | 0.7991 | 1.0517 |
| (0.333, 0.167, −0.333) | −2.6599 | −2.6119 | −2.5945 | 0.4879 | 0.7741 | 1.0452 |
| (0.5, 0.333, 0.333) | −2.6608 | −2.6051 | −2.5946 | 0.4626 | 0.9297 | 1.0529 |
| (0.167, 0.333, 0) | −2.6589 | −2.6302 | −2.5951 | 0.3276 | 0.7989 | 1.0360 |
| (0.333, −0.167, 0.333) | −2.6546 | −2.6119 | −2.5951 | 0.4825 | 0.8524 | 1.0109 |
| (0, 0, 0.167) | −2.6493 | −2.6265 | −2.5952 | 0.1972 | 0.8475 | 1.0428 |
| (0.333, −0.167, 0) | −2.6643 | −2.6072 | −2.5952 | 0.4156 | 0.9272 | 0.9938 |
| (0.167, 0.167, 0.333) | −2.6532 | −2.6320 | −2.5956 | 0.2880 | 0.8597 | 1.0316 |
| (0.333, −0.167, 0.167) | −2.6609 | −2.6080 | −2.5957 | 0.4456 | 0.9139 | 0.9725 |
| (0.5, 0.333, 0.5) | −2.6547 | −2.6066 | −2.5957 | 0.4775 | 0.9405 | 1.0445 |
| (0.167, 0.333, 0.5) | −2.6535 | −2.6451 | −2.5958 | 0.3611 | 0.8272 | 1.0371 |
| (0.167, 0.5, 0.5) | −2.6546 | −2.6445 | −2.5962 | 0.3686 | 0.8847 | 1.0030 |
| (0.5, 0.5, 0.5) | −2.6550 | −2.6046 | −2.5965 | 0.4649 | 0.9379 | 1.0628 |
| (0.167, 0.167, −0.333) | −2.6524 | −2.6279 | −2.5966 | 0.4181 | 0.6666 | 1.0699 |
| (0.333, 0.167, 0.333) | −2.6611 | −2.6120 | −2.5967 | 0.3879 | 0.9372 | 1.0086 |
| (0.167, 0, −0.333) | −2.6551 | −2.6168 | −2.5968 | 0.3688 | 0.7165 | 1.0739 |
| (0, 0.167, 0.167) | −2.6533 | −2.6295 | −2.5969 | 0.1985 | 0.9167 | 0.9972 |
| (0.167, 0.5, 0.333) | −2.6543 | −2.6386 | −2.5972 | 0.3583 | 0.8833 | 0.9756 |
| (0.167, −0.167, −0.333) | −2.6569 | −2.6191 | −2.5973 | 0.3455 | 0.8042 | 1.0575 |
| (0.167, 0.333, −0.167) | −2.6593 | −2.6331 | −2.5975 | 0.4051 | 0.7175 | 1.0355 |
| (0.167, −0.167, −0.167) | −2.6591 | −2.6183 | −2.5976 | 0.2849 | 0.8872 | 1.0361 |
| (0.167, 0, 0.167) | −2.6550 | −2.6185 | −2.5979 | 0.2495 | 0.9041 | 0.9999 |
| (0.167, 0.333, −0.333) | −2.6566 | −2.6397 | −2.5980 | 0.4247 | 0.7255 | 1.0387 |
| (0.167, −0.333, 0.5) | −2.6533 | −2.6320 | −2.5980 | 0.3925 | 0.8262 | 1.0080 |
| (0.167, −0.333, −0.333) | −2.6565 | −2.6329 | −2.5980 | 0.3616 | 0.8662 | 1.0264 |
| (0.333, 0, 0.167) | −2.6622 | −2.6040 | −2.5981 | 0.3832 | 0.9409 | 1.0063 |
| (0.167, 0.167, 0.5) | −2.6502 | −2.6317 | −2.5982 | 0.3857 | 0.7239 | 1.0633 |
| (0, 0.167, 0.333) | −2.6537 | −2.6300 | −2.5984 | 0.2689 | 0.8030 | 1.0628 |
| (0.333, 0, 0.5) | −2.6540 | −2.6087 | −2.5984 | 0.4867 | 0.8064 | 1.0331 |
| (0, 0.167, 0) | −2.6498 | −2.6283 | −2.5986 | 0.2001 | 0.8872 | 0.9960 |
| (0.167, 0.5, −0.333) | −2.6587 | −2.6436 | −2.5986 | 0.3948 | 0.8372 | 1.0050 |
| (0, 0, 0.333) | −2.6454 | −2.6275 | −2.5987 | 0.3061 | 0.7076 | 1.0728 |
| (0.333, 0.167, 0.5) | −2.6560 | −2.6124 | −2.5988 | 0.4530 | 0.8434 | 1.0246 |
| (0.167, 0.5, 0.167) | −2.6575 | −2.6325 | −2.5999 | 0.3759 | 0.8074 | 0.9998 |
| (0.333, 0, 0.333) | −2.6559 | −2.6061 | −2.6007 | 0.4361 | 0.8866 | 1.0047 |
| (0, 0, 0.5) | −2.6435 | −2.6280 | −2.6008 | 0.3945 | 0.6115 | 1.0758 |
| (0.167, 0, 0.5) | −2.6502 | −2.6179 | −2.6012 | 0.4240 | 0.6672 | 1.0606 |
| (0.167, −0.167, 0.5) | −2.6525 | −2.6191 | −2.6014 | 0.4193 | 0.7216 | 1.0350 |
| (0.167, 0, 0.333) | −2.6496 | −2.6189 | −2.6017 | 0.3391 | 0.7722 | 1.0410 |
| (0, 0.167, −0.167) | −2.6475 | −2.6280 | −2.6019 | 0.2760 | 0.7621 | 1.0354 |
| (0, 0.167, 0.5) | −2.6507 | −2.6301 | −2.6020 | 0.3713 | 0.6758 | 1.0597 |
| (0.167, −0.333, 0.333) | −2.6523 | −2.6289 | −2.6021 | 0.4191 | 0.7747 | 0.9958 |
| (0.167, −0.167, 0) | −2.6554 | −2.6164 | −2.6022 | 0.2801 | 0.9337 | 0.9539 |
| (0.167, 0.5, −0.167) | −2.6625 | −2.6363 | −2.6023 | 0.4170 | 0.7766 | 0.9892 |
| (0.167, −0.333, −0.167) | −2.6577 | −2.6298 | −2.6025 | 0.3517 | 0.8880 | 0.9660 |
| (0, 0.333, 0.333) | −2.6553 | −2.6375 | −2.6026 | 0.2927 | 0.8699 | 1.0137 |
| (0.167, 0.5, 0) | −2.6620 | −2.6314 | −2.6026 | 0.4087 | 0.7562 | 1.0009 |
| (0, 0.167, −0.333) | −2.6477 | −2.6290 | −2.6038 | 0.3813 | 0.6509 | 1.0475 |
| (0, 0.333, 0.5) | −2.6581 | −2.6366 | −2.6042 | 0.3493 | 0.7892 | 1.0305 |
| (0, 0.5, 0.5) | −2.6566 | −2.6430 | −2.6051 | 0.3443 | 0.8460 | 1.0210 |
| (0, 0.333, 0.167) | −2.6499 | −2.6364 | −2.6052 | 0.2732 | 0.8907 | 0.9555 |
| (0.167, −0.167, 0.333) | −2.6500 | −2.6163 | −2.6063 | 0.4136 | 0.7234 | 1.0221 |
| (0.167, −0.333, 0.167) | −2.6542 | −2.6247 | −2.6066 | 0.4117 | 0.7610 | 0.9955 |
| (0, 0.5, 0.333) | −2.6530 | −2.6432 | −2.6074 | 0.3498 | 0.8320 | 0.9768 |
| (0.167, −0.167, 0.167) | −2.6511 | −2.6143 | −2.6074 | 0.3352 | 0.8177 | 1.0001 |
| (0.167, −0.333, 0) | −2.6565 | −2.6244 | −2.6075 | 0.3747 | 0.8196 | 0.9735 |
| (0, 0.333, −0.333) | −2.6556 | −2.6351 | −2.6083 | 0.3983 | 0.7099 | 1.0044 |
| (0, 0.333, 0) | −2.6496 | −2.6330 | −2.6098 | 0.3079 | 0.7870 | 0.9917 |
| (0, 0.333, −0.167) | −2.6521 | −2.6328 | −2.6115 | 0.3751 | 0.7067 | 1.0023 |
| (0, 0.5, 0.167) | −2.6481 | −2.6412 | −2.6135 | 0.3667 | 0.7656 | 0.9734 |
| (0, 0.5, 0) | −2.6478 | −2.6374 | −2.6178 | 0.3792 | 0.7241 | 0.9860 |

BoltzTraP2 returned −2.5850 eV for the valence band's top and 0.1543 eV for the conduction band's bottom. Their difference is a gap of 2.739 eV, against 2.732 eV in the run that relaxed the cell, which had rVV10 and other settings. A semilocal gap is too narrow, and a hybrid functional widens it by mixing in exact exchange. In separate runs in our DFT code, the dielectric-dependent hybrid of r²SCAN made this state's gap 3.802 eV wider than r²SCAN did, so for transport the two sides were moved that much further apart. That matters only for carriers that heat excites across it, and leaves the masses as they are.

A series can swing between its points, so 40 further k-points beside the edges were calculated and kept out of the fit:

| k | V1 calculated | V1 fitted | C1 calculated | C1 fitted |
| --- | --- | --- | --- | --- |
| (0.005, −0.012, −0.007) | −2.5937 | −2.5937 | 0.1546 | 0.1546 |
| (−0.026, −0.009, 0.019) | −2.5936 | −2.5937 | 0.1570 | 0.1571 |
| (−0.016, 0.032, −0.047) | −2.5942 | −2.5944 | 0.1629 | 0.1631 |
| (−0.068, 0.059, 0.038) | −2.5949 | −2.5951 | 0.1753 | 0.1755 |
| (0.005, −0.012, 0.159) | −2.5954 | −2.5954 | 0.1967 | 0.1966 |
| (−0.026, −0.009, 0.185) | −2.5953 | −2.5953 | 0.2127 | 0.2122 |
| (−0.016, 0.032, 0.12) | −2.5944 | −2.5942 | 0.1743 | 0.1746 |
| (−0.068, 0.059, 0.205) | −2.5951 | −2.5953 | 0.2239 | 0.2234 |
| (0.005, 0.155, −0.007) | −2.5979 | −2.5979 | 0.1953 | 0.1953 |
| (−0.026, 0.158, 0.019) | −2.5987 | −2.5989 | 0.1971 | 0.1972 |
| (−0.016, 0.199, −0.047) | −2.6024 | −2.6024 | 0.2368 | 0.2364 |
| (−0.068, 0.226, 0.038) | −2.6042 | −2.6041 | 0.2466 | 0.2464 |
| (0.005, 0.155, 0.159) | −2.5964 | −2.5964 | 0.1930 | 0.1931 |
| (−0.026, 0.158, 0.185) | −2.5971 | −2.5971 | 0.2079 | 0.2078 |
| (−0.016, 0.199, 0.12) | −2.5989 | −2.5990 | 0.2070 | 0.2070 |
| (−0.068, 0.226, 0.205) | −2.6003 | −2.6002 | 0.2496 | 0.2495 |
| (0.171, −0.012, −0.007) | −2.5945 | −2.5945 | 0.2269 | 0.2269 |
| (0.14, −0.009, 0.019) | −2.5946 | −2.5947 | 0.2036 | 0.2037 |
| (0.15, 0.032, −0.047) | −2.5928 | −2.5928 | 0.2151 | 0.2150 |
| (0.099, 0.059, 0.038) | −2.5931 | −2.5932 | 0.1763 | 0.1766 |
| (0.338, 0.322, −0.007) | −2.5864 | −2.5865 | 0.4243 | 0.4243 |
| (0.307, 0.325, 0.019) | −2.5871 | −2.5871 | 0.3954 | 0.3955 |
| (0.317, 0.365, −0.047) | −2.5871 | −2.5873 | 0.4429 | 0.4433 |
| (0.265, 0.392, 0.038) | −2.5893 | −2.5893 | 0.3943 | 0.3947 |
| (−0.495, 0.322, −0.007) | −2.5867 | −2.5867 | 0.5008 | 0.5008 |
| (0.474, 0.325, 0.019) | −2.5865 | −2.5866 | 0.4892 | 0.4892 |
| (0.484, 0.365, −0.047) | −2.5857 | −2.5857 | 0.5102 | 0.5101 |
| (0.432, 0.392, 0.038) | −2.5856 | −2.5856 | 0.4839 | 0.4838 |
| (−0.495, 0.322, −0.174) | −2.5875 | −2.5876 | 0.5190 | 0.5189 |
| (0.474, 0.325, −0.148) | −2.5870 | −2.5871 | 0.5167 | 0.5164 |
| (0.484, 0.365, −0.214) | −2.5885 | −2.5886 | 0.5159 | 0.5160 |
| (0.432, 0.392, −0.129) | −2.5864 | −2.5867 | 0.5123 | 0.5120 |
| (−0.495, 0.488, −0.007) | −2.5850 | −2.5850 | 0.5167 | 0.5167 |
| (0.474, 0.491, 0.019) | −2.5850 | −2.5850 | 0.5142 | 0.5142 |
| (0.484, −0.468, −0.047) | −2.5855 | −2.5855 | 0.5138 | 0.5138 |
| (0.432, −0.441, 0.038) | −2.5856 | −2.5857 | 0.5106 | 0.5107 |
| (−0.495, 0.488, 0.159) | −2.5875 | −2.5875 | 0.5016 | 0.5016 |
| (0.474, 0.491, 0.185) | −2.5879 | −2.5880 | 0.4916 | 0.4917 |
| (0.484, −0.468, 0.12) | −2.5860 | −2.5860 | 0.5106 | 0.5106 |
| (0.432, −0.441, 0.205) | −2.5874 | −2.5878 | 0.4922 | 0.4921 |

Over all the bands, weighted by how near each level is to its edge, the root mean square miss is 0.8 meV. The series doesn't overshoot the calculated edges.

#### Valleys and band edges

A valley is a minimum of a band's distance from the gap. Minima with a barrier of under 15 meV between them count as one valley, which is placed at a point of symmetry if it holds one, and its depth is that of its lowest point. These lie within 0.3 eV of their edge. Copies are those that symmetry makes, less any that are joined in that way, and more copies or bands hold more carriers at the same energy.

| Carriers | k | Depth (eV) | Copies | Bands |
| --- | --- | --- | --- | --- |
| holes | (0.5, 0.5, 0) | 0.000 | 1 | 1 |
| holes | (0.5, 0, 0) | 0.014 | 1 | 1 |
| holes | (0, 0, 0.5) | 0.059 | 1 | 1 |
| holes | (0.5, 0.5, 0.5) | 0.086 | 1 | 1 |
| holes | (0, 0, 0) | 0.115 | 1 | 1 |
| holes | (0.5, 0.5, 0) | 0.167 | 1 | 1 |
| holes | (0, 0.5, 0) | 0.180 | 1 | 1 |
| holes | (0, 0, 0) | 0.189 | 1 | 1 |
| holes | (0, 0, 0.5) | 0.212 | 1 | 1 |
| holes | (0, 0, 0) | 0.225 | 1 | 1 |
| electrons | (0, 0, 0) | 0.000 | 1 | 1 |

The highest valence band is 0.03 eV wide among the calculated points, and the lowest conduction band 0.37 eV.

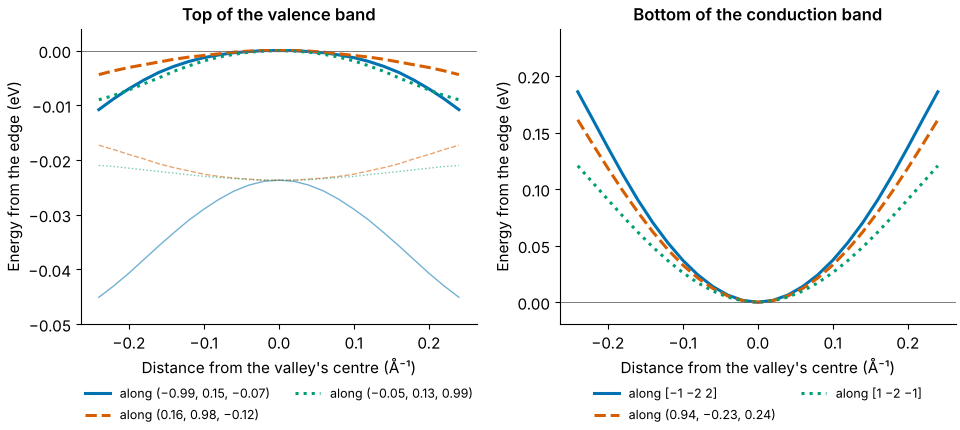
The interpolated bands of ordering F3-1 of TaBi6SbF40 (F3) near each edge, in r²SCAN, along the three principal axes of that side's conductivity. Thick lines are the band at the edge, and thin ones any of the next three that come into view. The two panels have their own scales.

The band at the holes' edge, in eV from that edge, through k = (0.5, 0.5, 0):

| Distance (Å⁻¹) | Along (−0.99, 0.15, −0.07) | Along (0.16, 0.98, −0.12) | Along (−0.05, 0.13, 0.99) |
| --- | --- | --- | --- |
| −0.24 | −0.0108 | −0.0044 | −0.0090 |
| −0.22 | −0.0088 | −0.0037 | −0.0082 |
| −0.20 | −0.0070 | −0.0031 | −0.0072 |
| −0.18 | −0.0054 | −0.0026 | −0.0061 |
| −0.16 | −0.0040 | −0.0021 | −0.0050 |
| −0.14 | −0.0029 | −0.0016 | −0.0038 |
| −0.12 | −0.0020 | −0.0012 | −0.0028 |
| −0.10 | −0.0013 | −0.0009 | −0.0019 |
| −0.08 | −0.0008 | −0.0006 | −0.0012 |
| −0.06 | −0.0004 | −0.0003 | −0.0007 |
| −0.04 | −0.0002 | −0.0001 | −0.0003 |
| −0.02 | 0.0000 | 0.0000 | −0.0001 |
| 0.00 | 0.0000 | 0.0000 | 0.0000 |
| 0.02 | 0.0000 | 0.0000 | −0.0001 |
| 0.04 | −0.0002 | −0.0001 | −0.0003 |
| 0.06 | −0.0004 | −0.0003 | −0.0007 |
| 0.08 | −0.0008 | −0.0006 | −0.0012 |
| 0.10 | −0.0013 | −0.0009 | −0.0019 |
| 0.12 | −0.0020 | −0.0012 | −0.0028 |
| 0.14 | −0.0029 | −0.0016 | −0.0038 |
| 0.16 | −0.0040 | −0.0021 | −0.0050 |
| 0.18 | −0.0054 | −0.0026 | −0.0061 |
| 0.20 | −0.0070 | −0.0031 | −0.0072 |
| 0.22 | −0.0088 | −0.0037 | −0.0082 |
| 0.24 | −0.0108 | −0.0044 | −0.0090 |

Its rise is its mean move away from the gap at ±0.04 Å⁻¹, and a parabola has m/mₑ = 3.81 eV Å² × k² over that rise. These masses are the fitted series' at this one point, and the next section's average over all the warm carriers. A rise that is smaller than the fit's miss of 0.8 meV gives only a rough one.

| Along | Rise (meV) | Mass (mₑ) |
| --- | --- | --- |
| (−0.99, 0.15, −0.07) | 0.20 | flat |
| (0.16, 0.98, −0.12) | 0.10 | flat |
| (−0.05, 0.13, 0.99) | 0.30 | 20 |

The band at the electrons' edge, in eV from that edge, through k = (0, 0, 0):

| Distance (Å⁻¹) | Along [−1 −2 2] | Along (0.94, −0.23, 0.24) | Along [1 −2 −1] |
| --- | --- | --- | --- |
| −0.24 | 0.1860 | 0.1612 | 0.1206 |
| −0.22 | 0.1616 | 0.1396 | 0.1057 |
| −0.20 | 0.1369 | 0.1186 | 0.0908 |
| −0.18 | 0.1130 | 0.0985 | 0.0761 |
| −0.16 | 0.0906 | 0.0797 | 0.0620 |
| −0.14 | 0.0704 | 0.0622 | 0.0488 |
| −0.12 | 0.0526 | 0.0466 | 0.0368 |
| −0.10 | 0.0371 | 0.0329 | 0.0262 |
| −0.08 | 0.0242 | 0.0214 | 0.0171 |
| −0.06 | 0.0139 | 0.0122 | 0.0099 |
| −0.04 | 0.0063 | 0.0055 | 0.0045 |
| −0.02 | 0.0016 | 0.0014 | 0.0011 |
| 0.00 | 0.0000 | 0.0000 | 0.0000 |
| 0.02 | 0.0016 | 0.0014 | 0.0011 |
| 0.04 | 0.0063 | 0.0055 | 0.0045 |
| 0.06 | 0.0139 | 0.0122 | 0.0099 |
| 0.08 | 0.0242 | 0.0214 | 0.0171 |
| 0.10 | 0.0371 | 0.0329 | 0.0262 |
| 0.12 | 0.0526 | 0.0466 | 0.0368 |
| 0.14 | 0.0704 | 0.0622 | 0.0488 |
| 0.16 | 0.0906 | 0.0797 | 0.0620 |
| 0.18 | 0.1130 | 0.0985 | 0.0761 |
| 0.20 | 0.1369 | 0.1186 | 0.0908 |
| 0.22 | 0.1616 | 0.1396 | 0.1057 |
| 0.24 | 0.1860 | 0.1612 | 0.1206 |

Its rises and masses are found in the same way.

| Along | Rise (meV) | Mass (mₑ) |
| --- | --- | --- |
| [−1 −2 2] | 6.30 | 0.97 |
| (0.94, −0.23, 0.24) | 5.50 | 1.1 |
| [1 −2 −1] | 4.50 | 1.4 |

#### Effective masses

The mass that counts for conduction averages over every valley and band that the carriers occupy. With one time τ between collisions, σ = ne²τ/m, so the calculated σ/τ and n give the tensor 1/m without any knowledge of τ.

For holes at 300 K, BoltzTraP2 returned these densities and conductivities, with σ/τ in 10¹⁶ S/(m s):

| Fermi level into the band (eV) | Holes per cm³ | xx | xy | xz | yy | yz | zz |
| --- | --- | --- | --- | --- | --- | --- | --- |
| −0.320 | 1.31×10¹⁶ | 0.0006 | −0.0001 | 0.0000 | 0.0003 | 0.0000 | 0.0001 |
| −0.300 | 2.84×10¹⁶ | 0.0013 | −0.0001 | 0.0001 | 0.0006 | −0.0001 | 0.0003 |
| −0.280 | 6.15×10¹⁶ | 0.0029 | −0.0003 | 0.0001 | 0.0013 | −0.0001 | 0.0006 |
| −0.260 | 1.33×10¹⁷ | 0.0062 | −0.0005 | 0.0003 | 0.0027 | −0.0002 | 0.0012 |
| −0.240 | 2.89×10¹⁷ | 0.0135 | −0.0012 | 0.0007 | 0.0060 | −0.0005 | 0.0026 |
| −0.220 | 6.26×10¹⁷ | 0.0293 | −0.0026 | 0.0015 | 0.0129 | −0.0011 | 0.0057 |
| −0.200 | 1.36×10¹⁸ | 0.0636 | −0.0056 | 0.0032 | 0.0280 | −0.0024 | 0.0124 |
| −0.180 | 2.94×10¹⁸ | 0.1378 | −0.0120 | 0.0069 | 0.0607 | −0.0052 | 0.0269 |
| −0.160 | 6.37×10¹⁸ | 0.2985 | −0.0261 | 0.0149 | 0.1314 | −0.0112 | 0.0584 |
| −0.140 | 1.38×10¹⁹ | 0.6457 | −0.0563 | 0.0322 | 0.2843 | −0.0243 | 0.1262 |
| −0.120 | 2.98×10¹⁹ | 1.3938 | −0.1210 | 0.0693 | 0.6137 | −0.0523 | 0.2722 |
| −0.100 | 6.43×10¹⁹ | 2.9939 | −0.2577 | 0.1480 | 1.3192 | −0.1118 | 0.5836 |

Between those rows, the 1.0×10¹⁷ holes per cm³ of a net doping of 10¹⁷ have this σ/τ, in the same unit:

```
    0.004685    -0.000410     0.000234
   -0.000410     0.002062    -0.000176
    0.000234    -0.000176     0.000916
```

Dividing by ne²/mₑ = 0.2818, also in that unit, gives 1/m in 1/mₑ:

```
    0.01663    -0.00145     0.00083
   -0.00145     0.00732    -0.00063
    0.00083    -0.00063     0.00325
```

Its principal masses are over 30 along (0.99, −0.15, 0.07), over 30 along (0.16, 0.98, −0.12) and over 30 along (−0.05, 0.13, 0.99). The conductivity mass of grains side by side is their harmonic mean, 110 mₑ, which says only that the band is flat and its carriers are localised. The Fermi level lies 0.267 eV from the edge, inside the gap, where one parabolic band of free electrons would hold 8.07×10¹⁴ per cm³. The density-of-states mass is therefore (1.00×10¹⁷/8.07×10¹⁴)^(2/3) = 24.9 mₑ.

With four different tenths of the k-points left out of the fit, though never the two at the edges, the conductivity mass is 110.9, 111.4, 110.5 and 110.7. Its largest change, 1.1 mₑ, is taken as the error from the sampling.

For electrons at 300 K, BoltzTraP2 returned these densities and conductivities, with σ/τ in 10¹⁶ S/(m s):

| Fermi level into the band (eV) | Electrons per cm³ | xx | xy | xz | yy | yz | zz |
| --- | --- | --- | --- | --- | --- | --- | --- |
| −0.210 | 1.05×10¹⁶ | 0.0229 | −0.0001 | −0.0012 | 0.0185 | −0.0035 | 0.0240 |
| −0.190 | 2.28×10¹⁶ | 0.0496 | −0.0003 | −0.0026 | 0.0401 | −0.0076 | 0.0520 |
| −0.170 | 4.95×10¹⁶ | 0.1076 | −0.0006 | −0.0056 | 0.0869 | −0.0164 | 0.1128 |
| −0.150 | 1.07×10¹⁷ | 0.2330 | −0.0013 | −0.0121 | 0.1883 | −0.0355 | 0.2443 |
| −0.130 | 2.32×10¹⁷ | 0.5044 | −0.0027 | −0.0262 | 0.4076 | −0.0768 | 0.5288 |
| −0.110 | 5.02×10¹⁷ | 1.0905 | −0.0059 | −0.0567 | 0.8812 | −0.1661 | 1.1432 |
| −0.090 | 1.08×10¹⁸ | 2.3502 | −0.0128 | −0.1223 | 1.8986 | −0.3583 | 2.4637 |
| −0.070 | 2.32×10¹⁸ | 5.0322 | −0.0273 | −0.2623 | 4.0632 | −0.7680 | 5.2748 |
| −0.050 | 4.91×10¹⁸ | 10.6323 | −0.0579 | −0.5563 | 8.5761 | −1.6269 | 11.1430 |
| −0.030 | 1.01×10¹⁹ | 21.8940 | −0.1196 | −1.1539 | 17.6222 | −3.3672 | 22.9383 |
| −0.010 | 2.01×10¹⁹ | 43.1061 | −0.2366 | −2.3027 | 34.5552 | −6.6937 | 45.1372 |
| +0.010 | 3.75×10¹⁹ | 79.3756 | −0.4367 | −4.3352 | 63.1804 | −12.5313 | 83.0494 |
| +0.030 | 6.48×10¹⁹ | 134.6090 | −0.7360 | −7.5894 | 105.9470 | −21.7956 | 140.6960 |

Between those rows, the 1.0×10¹⁷ electrons per cm³ of a net doping of 10¹⁷ have this σ/τ, in the same unit:

```
    0.2174    -0.0012    -0.0113
   -0.0012     0.1757    -0.0331
   -0.0113    -0.0331     0.2279
```

Dividing by ne²/mₑ = 0.2818, also in that unit, gives 1/m in 1/mₑ:

```
    0.771    -0.004    -0.040
   -0.004     0.623    -0.117
   -0.040    -0.117     0.809
```

Its principal masses are 1.1 along (−0.31, −0.40, 0.86), 1.3 along (0.94, −0.23, 0.24) and 1.8 along [−1 2 1]. The conductivity mass of grains side by side is their harmonic mean, 1.36 mₑ. The Fermi level lies 0.152 eV from the edge, inside the gap, where one parabolic band of free electrons would hold 7.06×10¹⁶ per cm³. The density-of-states mass is therefore (1.00×10¹⁷/7.06×10¹⁶)^(2/3) = 1.26 mₑ.

With four different tenths of the k-points left out of the fit, though never the two at the edges, the conductivity mass is 1.361, 1.361, 1.355 and 1.361. Its largest change, 0.0070 mₑ, is taken as the error from the sampling. BoltzTraP2's four fits and sums, for both carriers, took 21 s on 4 CPUs (AMD EPYC).

Hotter carriers reach further from the edge, where a band is no longer a parabola and other valleys begin:

| Carriers | T (K) | Lightest | Middle | Heaviest | Conductivity mass | Density-of-states mass |
| --- | --- | --- | --- | --- | --- | --- |
| holes | 300 | over 30 | over 30 | over 30 | over 30 | 24.9 |
| holes | 600 | over 30 | over 30 | over 30 | over 30 | 18.6 |
| holes | 900 | over 30 | over 30 | over 30 | over 30 | 16.3 |
| electrons | 300 | 1.14 | 1.31 | 1.77 | 1.36 | 1.26 |
| electrons | 600 | 1.49 | 1.68 | 2.65 | 1.82 | 1.43 |
| electrons | 900 | 2.05 | 2.29 | 4.13 | 2.57 | 1.57 |

#### The undoped crystal

A band holds carriers as N = 2(m kT/2πħ²)^(3/2) levels at its edge would, with m the density-of-states mass above. Heat then excites nᵢ = √(N_c N_v) exp(−E_g/2kT) of each kind. The gap is 2.739 + 3.802 = 6.541 eV, with the correction from the dielectric-dependent hybrid of r²SCAN, and is kept at its value for atoms at rest. Hybrids differ in how much exact exchange they mix in, and so in the gap. In the calculation of this polymorph's optics, HSE06 widens it by 4.213 − 2.788 = 1.425 eV. That would multiply nᵢ at 300 K by exp((3.802 − 1.425) eV/2kT), which is about 9.2×10¹⁹, and shows how uncertain nᵢ is.

| T (K) | N_c (per cm³) | N_v (per cm³) | E_g/2kT | nᵢ (per cm³) | Fermi level above the valence top (eV) |
| --- | --- | --- | --- | --- | --- |
| 300 | 3.55×10¹⁹ | 3.11×10²¹ | 126.51 | 3.78×10⁻³⁵ | 3.328 |
| 600 | 1.21×10²⁰ | 5.70×10²¹ | 63.26 | 2.80×10⁻⁷ | 3.370 |
| 900 | 2.56×10²⁰ | 8.58×10²¹ | 42.17 | 718 | 3.407 |

#### The Hall effect

With one kind of carrier alone, a Hall measurement gives n/r in place of the carriers' density n. With one time between collisions, the factor r is 1 for a single parabolic band, and departs from it where bands are warped or where light and heavy carriers conduct together. The sums were taken on a mesh of 75×55×55. For each carrier, S is the sum of v²(−∂f/∂E) along an axis, in 1/mₑ, and A is that of the slopes times the band's curvature in the plane of two axes, in 1/mₑ². For a field along axis 3, r₃ = A₁₂/(S₁S₂), and likewise for the others. None is given where the carriers would have to move along an axis with a mass over 3, since they would hop. A time that changes with energy would raise r. The fit and these sums took 31 s on 16 CPUs (AMD EPYC).

For electrons, axes 1, 2 and 3 lie along [−1 −2 2], (0.94, −0.23, 0.24) and [1 −2 −1].

| T (K) | Per cm³ | S₁ | S₂ | S₃ | A₂₃ | A₁₃ | A₁₂ | r₁ | r₂ | r₃ |
| --- | --- | --- | --- | --- | --- | --- | --- | --- | --- | --- |
| 300 | 10¹⁷ | 0.8769 | 0.7623 | 0.5642 | 0.4389 | 0.5046 | 0.6759 | 1.02 | 1.02 | 1.01 |
| 300 | 10¹⁹ | 0.8708 | 0.7565 | 0.5571 | 0.4304 | 0.4952 | 0.6664 | 1.02 | 1.02 | 1.01 |
| 300 | 10²⁰ | 0.8220 | 0.7089 | 0.4984 | 0.3639 | 0.4225 | 0.5921 | 1.03 | 1.03 | 1.02 |
| 600 | 10¹⁷ | 0.6708 | 0.5970 | 0.3768 | 0.2656 | 0.3082 | 0.4514 | 1.18 | 1.22 | 1.13 |
| 600 | 10¹⁹ | 0.6659 | 0.5930 | 0.3724 | 0.2615 | 0.3035 | 0.4460 | 1.18 | 1.22 | 1.13 |
| 600 | 10²⁰ | 0.6225 | 0.5589 | 0.3341 | 0.2273 | 0.2645 | 0.4006 | 1.22 | 1.27 | 1.15 |
| 900 | 10¹⁷ | 0.4787 | 0.4454 | 0.2426 | 0.1610 | 0.1872 | 0.2911 | 1.49 | 1.61 | 1.37 |
| 900 | 10¹⁹ | 0.4754 | 0.4428 | 0.2401 | 0.1590 | 0.1849 | 0.2881 | 1.50 | 1.62 | 1.37 |
| 900 | 10²⁰ | 0.4467 | 0.4204 | 0.2191 | 0.1423 | 0.1656 | 0.2632 | 1.55 | 1.69 | 1.40 |

### Ordering F3-4

#### The bands

The cell, in Å, is the one relaxed in r²SCAN+rVV10, with 48 atoms. Tensors below are in its Cartesian frame, directions in square brackets are the nearest short multiples of its vectors, within 8°, and k-points are fractions of its reciprocal vectors.

```
    7.6396    -0.0387    -0.0443
    3.3216     9.2466    -0.0601
    2.3149     3.5688     9.3843
```

The density was found in r²SCAN without spin–orbit coupling, in VASP, with plane waves to 500 eV on a 4×3×3 mesh. rVV10, which serves the forces, is left out.

VASP printed these iterations, with the energy, its change and the residuals:

```
       N       E                     dE             d eps       ncg     rms          rms(c)
DAV:   1    -0.655948530355E+03   -0.65595E+03   -0.67231E+00 15016   0.248E+01    0.310E+01
DAV:   2    -0.655839237364E+03    0.10929E+00   -0.86479E-01 18888   0.962E+00    0.236E+01
DAV:   3    -0.655892090518E+03   -0.52853E-01   -0.41792E-01 18424   0.840E+00    0.998E+00
DAV:   4    -0.655844519200E+03    0.47571E-01   -0.19677E-01 18992   0.635E+00    0.140E+00
DAV:   5    -0.655845456802E+03   -0.93760E-03   -0.30053E-02 18352   0.829E-01    0.293E-01
DAV:   6    -0.655844982980E+03    0.47382E-03   -0.22523E-03 16824   0.558E-01    0.298E-01
DAV:   7    -0.655845287896E+03   -0.30492E-03   -0.13161E-04  7552   0.198E-01    0.900E-02
DAV:   8    -0.655845271872E+03    0.16024E-04   -0.67216E-05  6480   0.924E-02    0.241E-02
DAV:   9    -0.655845250432E+03    0.21440E-04   -0.46889E-05  5928   0.893E-02    0.101E-02
DAV:  10    -0.655845233763E+03    0.16669E-04   -0.24382E-05  5824   0.670E-02    0.102E-02
DAV:  11    -0.655845223774E+03    0.99894E-05   -0.19196E-05  5688   0.629E-02    0.646E-03
DAV:  12    -0.655845221869E+03    0.19053E-05   -0.13034E-05  5648   0.509E-02
   1 F= -.65584522E+03 E0= -.65584522E+03  d E =-.127809E-38
```

Transport needs the bands' slopes within a few kT of each edge, which a uniform mesh smooths over where a valley is narrow. So the levels were found on a 6×6×6 mesh. No band bends sharply enough near an edge to need a finer spacing there. The mesh has 112 distinct k-points. 57 valence and 5 conduction bands come within 1.2 eV of the edges, and BoltzTraP2 fitted each by a Fourier series that reaches 104 Å in real space. The density, the levels and the fit took 6359 s on 16 CPUs (AMD EPYC).

These are the levels in eV that VASP returned at those k-points, beginning with the nearest to either edge. V1 is the highest valence level and C1 the lowest conduction level.

| k | V3 | V2 | V1 | C1 | C2 | C3 |
| --- | --- | --- | --- | --- | --- | --- |
| (0.5, 0, 0) | −2.6560 | −2.6038 | −2.5786 | 0.5446 | 0.8141 | 0.9007 |
| (0, 0, 0) | −2.6506 | −2.6103 | −2.6048 | 0.2035 | 0.7836 | 0.9791 |
| (0.5, 0, 0.167) | −2.6561 | −2.6043 | −2.5793 | 0.5524 | 0.8130 | 0.9188 |
| (0.5, 0.167, 0.167) | −2.6552 | −2.6046 | −2.5805 | 0.5428 | 0.8014 | 0.9347 |
| (0.5, 0.167, 0) | −2.6583 | −2.6033 | −2.5806 | 0.5543 | 0.8126 | 0.9158 |
| (0.5, 0, 0.333) | −2.6560 | −2.6059 | −2.5811 | 0.5686 | 0.8110 | 0.9545 |
| (0.5, 0.167, 0.333) | −2.6529 | −2.6072 | −2.5817 | 0.5500 | 0.7967 | 0.9675 |
| (0.5, 0.167, −0.167) | −2.6592 | −2.6025 | −2.5819 | 0.5734 | 0.8184 | 0.9313 |
| (0.333, −0.333, −0.333) | −2.6510 | −2.6199 | −2.5821 | 0.5356 | 0.7721 | 0.9424 |
| (0.5, 0, 0.5) | −2.6552 | −2.6069 | −2.5823 | 0.5771 | 0.8097 | 0.9710 |
| (0.333, −0.167, −0.167) | −2.6539 | −2.6109 | −2.5827 | 0.5011 | 0.7671 | 0.9448 |
| (0.333, −0.167, −0.333) | −2.6537 | −2.6113 | −2.5828 | 0.5351 | 0.7655 | 0.9234 |
| (0.333, −0.333, 0.5) | −2.6471 | −2.6183 | −2.5831 | 0.5319 | 0.7870 | 0.9396 |
| (0.5, 0.167, 0.5) | −2.6528 | −2.6070 | −2.5834 | 0.5687 | 0.8010 | 0.9821 |
| (0.333, 0.5, 0.5) | −2.6499 | −2.6208 | −2.5835 | 0.5053 | 0.7819 | 0.9785 |
| (0.333, −0.333, −0.167) | −2.6545 | −2.6190 | −2.5836 | 0.5319 | 0.7769 | 0.9509 |
| (0.5, 0.167, −0.333) | −2.6563 | −2.6040 | −2.5839 | 0.5805 | 0.8114 | 0.9661 |
| (0.333, −0.167, 0) | −2.6527 | −2.6114 | −2.5841 | 0.4812 | 0.7878 | 0.9620 |
| (0.333, 0.5, −0.333) | −2.6538 | −2.6223 | −2.5842 | 0.5368 | 0.7731 | 0.9724 |
| (0.5, 0.333, 0) | −2.6586 | −2.6023 | −2.5844 | 0.5753 | 0.8134 | 0.9479 |
| (0.5, 0.333, 0.167) | −2.6565 | −2.6037 | −2.5847 | 0.5539 | 0.7962 | 0.9626 |
| (0.5, 0.333, 0.333) | −2.6525 | −2.6053 | −2.5847 | 0.5442 | 0.7824 | 0.9903 |
| (0.333, 0, −0.167) | −2.6620 | −2.6033 | −2.5849 | 0.4862 | 0.7560 | 0.9473 |
| (0.333, 0, 0) | −2.6574 | −2.6051 | −2.5851 | 0.4397 | 0.7768 | 0.9743 |
| (0.333, 0.5, 0.333) | −2.6479 | −2.6172 | −2.5851 | 0.4877 | 0.7888 | 0.9774 |
| (0.333, −0.333, 0) | −2.6547 | −2.6174 | −2.5851 | 0.5264 | 0.7972 | 0.9427 |
| (0.333, −0.167, 0.5) | −2.6510 | −2.6114 | −2.5854 | 0.5452 | 0.7875 | 0.9242 |
| (0.333, 0.5, 0) | −2.6566 | −2.6169 | −2.5858 | 0.5299 | 0.7862 | 0.9428 |
| (0.333, 0.5, −0.167) | −2.6579 | −2.6198 | −2.5858 | 0.5505 | 0.7747 | 0.9541 |
| (0.333, −0.333, 0.333) | −2.6469 | −2.6157 | −2.5858 | 0.5269 | 0.8001 | 0.9434 |
| (0.333, −0.167, 0.167) | −2.6512 | −2.6115 | −2.5858 | 0.4927 | 0.8063 | 0.9578 |
| (0.5, 0.333, 0.5) | −2.6493 | −2.6061 | −2.5858 | 0.5540 | 0.7827 | 1.0034 |
| (0.5, 0.5, 0) | −2.6571 | −2.6013 | −2.5860 | 0.5868 | 0.8159 | 0.9701 |
| (0.333, 0.5, 0.167) | −2.6505 | −2.6159 | −2.5861 | 0.4989 | 0.7909 | 0.9599 |
| (0.333, −0.333, 0.167) | −2.6508 | −2.6157 | −2.5862 | 0.5253 | 0.8062 | 0.9386 |
| (0.5, 0.333, −0.167) | −2.6562 | −2.6012 | −2.5863 | 0.5855 | 0.8144 | 0.9639 |
| (0.333, 0, 0.167) | −2.6532 | −2.6072 | −2.5864 | 0.4391 | 0.7960 | 0.9875 |
| (0.5, 0.5, 0.5) | −2.6482 | −2.6050 | −2.5866 | 0.5475 | 0.7730 | 1.0138 |
| (0.333, 0, −0.333) | −2.6621 | −2.6039 | −2.5869 | 0.5397 | 0.7499 | 0.9332 |
| (0.5, 0.5, 0.167) | −2.6544 | −2.6013 | −2.5869 | 0.5758 | 0.8034 | 0.9806 |
| (0.333, 0.333, 0.333) | −2.6539 | −2.6146 | −2.5870 | 0.4473 | 0.7882 | 1.0045 |
| (0.333, −0.167, 0.333) | −2.6495 | −2.6113 | −2.5871 | 0.5231 | 0.8060 | 0.9439 |
| (0.333, 0.333, 0) | −2.6585 | −2.6104 | −2.5872 | 0.4844 | 0.7717 | 0.9640 |
| (0.333, 0.333, 0.5) | −2.6540 | −2.6174 | −2.5872 | 0.4905 | 0.7832 | 0.9987 |
| (0.333, 0.333, 0.167) | −2.6544 | −2.6116 | −2.5873 | 0.4433 | 0.7839 | 0.9896 |
| (0.5, 0.333, −0.333) | −2.6512 | −2.6027 | −2.5876 | 0.5739 | 0.7974 | 0.9908 |
| (0.5, 0.5, 0.333) | −2.6503 | −2.6032 | −2.5876 | 0.5563 | 0.7825 | 1.0025 |
| (0.333, 0.167, 0) | −2.6625 | −2.6037 | −2.5877 | 0.4400 | 0.7705 | 0.9763 |
| (0.333, 0.333, −0.167) | −2.6596 | −2.6124 | −2.5877 | 0.5393 | 0.7546 | 0.9545 |
| (0.333, 0.333, −0.333) | −2.6558 | −2.6163 | −2.5878 | 0.5405 | 0.7633 | 0.9745 |
| (0.333, 0, 0.333) | −2.6526 | −2.6085 | −2.5880 | 0.4803 | 0.8014 | 0.9764 |
| (0.333, 0.167, 0.167) | −2.6581 | −2.6065 | −2.5881 | 0.4156 | 0.7872 | 1.0001 |
| (0.333, 0, 0.5) | −2.6566 | −2.6065 | −2.5884 | 0.5319 | 0.7792 | 0.9489 |
| (0.333, 0.167, −0.167) | −2.6646 | −2.6030 | −2.5888 | 0.5050 | 0.7476 | 0.9535 |
| (0.333, 0.167, 0.333) | −2.6558 | −2.6094 | −2.5891 | 0.4438 | 0.7948 | 1.0034 |
| (0.333, 0.167, 0.5) | −2.6569 | −2.6097 | −2.5900 | 0.5034 | 0.7813 | 0.9822 |
| (0.333, 0.167, −0.333) | −2.6620 | −2.6061 | −2.5901 | 0.5444 | 0.7462 | 0.9551 |
| (0.167, 0.333, 0.5) | −2.6576 | −2.6382 | −2.5923 | 0.4323 | 0.7182 | 0.9627 |
| (0.167, 0.167, −0.333) | −2.6615 | −2.6225 | −2.5928 | 0.4645 | 0.6599 | 0.9398 |
| (0.167, 0.333, −0.333) | −2.6624 | −2.6404 | −2.5928 | 0.4850 | 0.6846 | 0.9284 |
| (0.167, 0.5, 0.5) | −2.6478 | −2.6395 | −2.5936 | 0.4563 | 0.7171 | 0.9481 |
| (0.167, 0.5, −0.333) | −2.6520 | −2.6452 | −2.5936 | 0.4797 | 0.7026 | 0.9364 |
| (0.167, 0.167, 0.5) | −2.6586 | −2.6250 | −2.5937 | 0.4359 | 0.6941 | 0.9571 |
| (0.167, 0.167, −0.167) | −2.6626 | −2.6168 | −2.5944 | 0.3701 | 0.7236 | 0.9485 |
| (0.167, −0.333, −0.333) | −2.6483 | −2.6292 | −2.5944 | 0.4523 | 0.7017 | 0.9485 |
| (0.167, 0.333, −0.167) | −2.6627 | −2.6350 | −2.5945 | 0.4409 | 0.7247 | 0.9111 |
| (0.167, 0.333, 0.333) | −2.6532 | −2.6316 | −2.5946 | 0.3625 | 0.7668 | 0.9700 |
| (0.167, −0.167, −0.167) | −2.6511 | −2.6146 | −2.5954 | 0.3509 | 0.7418 | 0.9681 |
| (0.167, 0.167, 0.333) | −2.6555 | −2.6218 | −2.5956 | 0.3406 | 0.7626 | 0.9820 |
| (0.167, −0.167, −0.333) | −2.6537 | −2.6121 | −2.5957 | 0.4246 | 0.6949 | 0.9477 |
| (0.167, 0.333, 0) | −2.6601 | −2.6288 | −2.5960 | 0.3685 | 0.7727 | 0.9287 |
| (0.167, 0, −0.333) | −2.6610 | −2.6075 | −2.5962 | 0.4301 | 0.6728 | 0.9462 |
| (0.167, −0.333, 0.5) | −2.6467 | −2.6255 | −2.5962 | 0.4789 | 0.7065 | 0.9205 |
| (0.167, 0, 0.5) | −2.6562 | −2.6116 | −2.5963 | 0.4642 | 0.6696 | 0.9400 |
| (0.167, 0.5, −0.167) | −2.6557 | −2.6438 | −2.5965 | 0.4647 | 0.7438 | 0.8950 |
| (0.167, 0.167, 0) | −2.6610 | −2.6140 | −2.5966 | 0.2915 | 0.7734 | 0.9728 |
| (0.167, 0.333, 0.167) | −2.6549 | −2.6274 | −2.5967 | 0.3359 | 0.7884 | 0.9543 |
| (0.167, −0.333, −0.167) | −2.6493 | −2.6312 | −2.5968 | 0.4164 | 0.7457 | 0.9345 |
| (0.167, 0, −0.167) | −2.6612 | −2.6057 | −2.5969 | 0.3283 | 0.7345 | 0.9702 |
| (0.167, 0.5, 0.333) | −2.6467 | −2.6341 | −2.5970 | 0.4226 | 0.7668 | 0.9225 |
| (0, 0, 0.5) | −2.6526 | −2.6202 | −2.5975 | 0.4371 | 0.6126 | 0.9350 |
| (0.167, 0.167, 0.167) | −2.6569 | −2.6163 | −2.5975 | 0.2809 | 0.7883 | 0.9872 |
| (0.167, 0, 0.333) | −2.6510 | −2.6130 | −2.5982 | 0.3767 | 0.7505 | 0.9575 |
| (0.167, −0.167, 0) | −2.6478 | −2.6160 | −2.5982 | 0.3295 | 0.7823 | 0.9573 |
| (0.167, 0, 0) | −2.6560 | −2.6075 | −2.5985 | 0.2745 | 0.7772 | 0.9852 |
| (0.167, 0.5, 0) | −2.6547 | −2.6384 | −2.5990 | 0.4346 | 0.7837 | 0.8822 |
| (0, 0, 0.333) | −2.6520 | −2.6172 | −2.5991 | 0.3520 | 0.6835 | 0.9469 |
| (0.167, −0.167, 0.5) | −2.6521 | −2.6112 | −2.5993 | 0.4823 | 0.6832 | 0.9181 |
| (0.167, 0.5, 0.167) | −2.6497 | −2.6339 | −2.5994 | 0.4147 | 0.7934 | 0.8988 |
| (0.167, 0, 0.167) | −2.6505 | −2.6101 | −2.5998 | 0.2955 | 0.7891 | 0.9786 |
| (0, 0.167, −0.333) | −2.6531 | −2.6248 | −2.6004 | 0.4131 | 0.6682 | 0.9162 |
| (0.167, −0.333, 0) | −2.6484 | −2.6303 | −2.6004 | 0.4107 | 0.7893 | 0.9001 |
| (0, 0.167, 0.5) | −2.6541 | −2.6217 | −2.6007 | 0.4319 | 0.6376 | 0.9302 |
| (0.167, −0.167, 0.167) | −2.6463 | −2.6160 | −2.6008 | 0.3683 | 0.7902 | 0.9335 |
| (0.167, −0.333, 0.333) | −2.6456 | −2.6242 | −2.6009 | 0.4646 | 0.7623 | 0.8865 |
| (0.167, −0.167, 0.333) | −2.6482 | −2.6135 | −2.6012 | 0.4403 | 0.7463 | 0.9134 |
| (0.167, −0.333, 0.167) | −2.6463 | −2.6272 | −2.6024 | 0.4338 | 0.7959 | 0.8842 |
| (0, 0.167, −0.167) | −2.6510 | −2.6213 | −2.6031 | 0.3120 | 0.7501 | 0.9311 |
| (0, 0, 0.167) | −2.6511 | −2.6115 | −2.6032 | 0.2459 | 0.7582 | 0.9698 |
| (0, 0.167, 0.333) | −2.6529 | −2.6153 | −2.6041 | 0.3313 | 0.7064 | 0.9600 |
| (0, 0.167, 0) | −2.6494 | −2.6158 | −2.6065 | 0.2458 | 0.7835 | 0.9553 |
| (0, 0.333, −0.333) | −2.6572 | −2.6290 | −2.6071 | 0.4500 | 0.6875 | 0.8884 |
| (0, 0.167, 0.167) | −2.6500 | −2.6129 | −2.6073 | 0.2531 | 0.7640 | 0.9701 |
| (0, 0.333, −0.167) | −2.6568 | −2.6319 | −2.6083 | 0.3955 | 0.7538 | 0.8751 |
| (0, 0.333, 0.5) | −2.6558 | −2.6216 | −2.6085 | 0.4360 | 0.6650 | 0.9308 |
| (0, 0.333, 0) | −2.6540 | −2.6275 | −2.6105 | 0.3400 | 0.7857 | 0.8953 |
| (0, 0.333, 0.333) | −2.6527 | −2.6173 | −2.6119 | 0.3676 | 0.7115 | 0.9492 |
| (0, 0.333, 0.167) | −2.6515 | −2.6213 | −2.6120 | 0.3264 | 0.7666 | 0.9251 |
| (0, 0.5, 0.333) | −2.6582 | −2.6236 | −2.6134 | 0.4257 | 0.7053 | 0.9101 |
| (0, 0.5, 0.167) | −2.6600 | −2.6303 | −2.6139 | 0.4026 | 0.7695 | 0.8643 |
| (0, 0.5, 0) | −2.6619 | −2.6331 | −2.6148 | 0.3950 | 0.7915 | 0.8527 |
| (0, 0.5, 0.5) | −2.6583 | −2.6186 | −2.6148 | 0.4438 | 0.6673 | 0.9374 |

BoltzTraP2 returned −2.5786 eV for the valence band's top and 0.2035 eV for the conduction band's bottom. Their difference is a gap of 2.782 eV, against 2.777 eV in the run that relaxed the cell, which had rVV10 and other settings. A semilocal gap is too narrow, and a hybrid functional widens it by mixing in exact exchange. In separate runs in our DFT code, the dielectric-dependent hybrid of r²SCAN made this state's gap 3.807 eV wider than r²SCAN did, so for transport the two sides were moved that much further apart. That matters only for carriers that heat excites across it, and leaves the masses as they are.

A series can swing between its points, so 40 further k-points beside the edges were calculated and kept out of the fit:

| k | V1 calculated | V1 fitted | C1 calculated | C1 fitted |
| --- | --- | --- | --- | --- |
| (0.005, −0.012, −0.007) | −2.6049 | −2.6048 | 0.2038 | 0.2038 |
| (−0.026, −0.009, 0.019) | −2.6046 | −2.6046 | 0.2064 | 0.2064 |
| (−0.016, 0.032, −0.047) | −2.6048 | −2.6048 | 0.2114 | 0.2115 |
| (−0.068, 0.059, 0.038) | −2.6038 | −2.6044 | 0.2260 | 0.2261 |
| (0.005, −0.012, 0.159) | −2.6033 | −2.6032 | 0.2446 | 0.2446 |
| (−0.026, −0.009, 0.185) | −2.6022 | −2.6023 | 0.2619 | 0.2615 |
| (−0.016, 0.032, 0.12) | −2.6045 | −2.6044 | 0.2248 | 0.2251 |
| (−0.068, 0.059, 0.205) | −2.6024 | −2.6025 | 0.2797 | 0.2791 |
| (0.005, 0.155, −0.007) | −2.6060 | −2.6061 | 0.2413 | 0.2412 |
| (−0.026, 0.158, 0.019) | −2.6069 | −2.6069 | 0.2443 | 0.2443 |
| (−0.016, 0.199, −0.047) | −2.6068 | −2.6066 | 0.2774 | 0.2774 |
| (−0.068, 0.226, 0.038) | −2.6071 | −2.6070 | 0.2928 | 0.2928 |
| (0.005, 0.155, 0.159) | −2.6069 | −2.6069 | 0.2468 | 0.2470 |
| (−0.026, 0.158, 0.185) | −2.6067 | −2.6068 | 0.2645 | 0.2643 |
| (−0.016, 0.199, 0.12) | −2.6081 | −2.6083 | 0.2595 | 0.2595 |
| (−0.068, 0.226, 0.205) | −2.6052 | −2.6065 | 0.3121 | 0.3118 |
| (0.171, −0.012, −0.007) | −2.5979 | −2.5980 | 0.2809 | 0.2809 |
| (0.14, −0.009, 0.019) | −2.6006 | −2.6006 | 0.2550 | 0.2552 |
| (0.15, 0.032, −0.047) | −2.5992 | −2.5989 | 0.2689 | 0.2687 |
| (0.099, 0.059, 0.038) | −2.6027 | −2.6023 | 0.2265 | 0.2268 |
| (−0.495, −0.012, −0.007) | −2.5787 | −2.5786 | 0.5444 | 0.5444 |
| (0.474, −0.009, 0.019) | −2.5788 | −2.5788 | 0.5413 | 0.5413 |
| (0.484, 0.032, −0.047) | −2.5789 | −2.5789 | 0.5463 | 0.5459 |
| (0.432, 0.059, 0.038) | −2.5805 | −2.5806 | 0.5166 | 0.5167 |
| (−0.495, −0.012, 0.159) | −2.5793 | −2.5793 | 0.5539 | 0.5538 |
| (0.474, −0.009, 0.185) | −2.5797 | −2.5797 | 0.5471 | 0.5474 |
| (0.484, 0.032, 0.12) | −2.5792 | −2.5791 | 0.5421 | 0.5421 |
| (0.432, 0.059, 0.205) | −2.5817 | −2.5815 | 0.5147 | 0.5153 |
| (−0.495, −0.012, 0.326) | −2.5811 | −2.5811 | 0.5702 | 0.5703 |
| (0.474, −0.009, 0.352) | −2.5816 | −2.5816 | 0.5646 | 0.5646 |
| (0.484, 0.032, 0.286) | −2.5806 | −2.5806 | 0.5550 | 0.5551 |
| (0.432, 0.059, 0.371) | −2.5834 | −2.5832 | 0.5392 | 0.5394 |
| (−0.495, 0.155, −0.007) | −2.5803 | −2.5803 | 0.5544 | 0.5544 |
| (0.474, 0.158, 0.019) | −2.5810 | −2.5810 | 0.5441 | 0.5439 |
| (0.484, 0.199, −0.047) | −2.5820 | −2.5820 | 0.5614 | 0.5610 |
| (0.432, 0.226, 0.038) | −2.5841 | −2.5841 | 0.5248 | 0.5245 |
| (−0.495, 0.155, 0.159) | −2.5802 | −2.5802 | 0.5444 | 0.5443 |
| (0.474, 0.158, 0.185) | −2.5813 | −2.5812 | 0.5312 | 0.5315 |
| (0.484, 0.199, 0.12) | −2.5815 | −2.5816 | 0.5397 | 0.5398 |
| (0.432, 0.226, 0.205) | −2.5847 | −2.5844 | 0.5037 | 0.5043 |

Over all the bands, weighted by how near each level is to its edge, the root mean square miss is 0.8 meV. The series doesn't overshoot the calculated edges.

#### Valleys and band edges

A valley is a minimum of a band's distance from the gap. Minima with a barrier of under 15 meV between them count as one valley, which is placed at a point of symmetry if it holds one, and its depth is that of its lowest point. These lie within 0.3 eV of their edge. Copies are those that symmetry makes, less any that are joined in that way, and more copies or bands hold more carriers at the same energy.

| Carriers | k | Depth (eV) | Copies | Bands |
| --- | --- | --- | --- | --- |
| holes | (0.5, 0, 0) | 0.000 | 1 | 1 |
| holes | (0.5, 0.5, 0) | 0.022 | 1 | 1 |
| holes | (0.5, 0.5, 0.5) | 0.065 | 1 | 1 |
| holes | (0, 0.5, 0) | 0.084 | 1 | 1 |
| holes | (0, 0, 0) | 0.141 | 1 | 1 |
| holes | (0, 0, 0) | 0.165 | 1 | 1 |
| holes | (0, 0, 0) | 0.185 | 1 | 1 |
| holes | (0, 0, 0) | 0.202 | 1 | 1 |
| holes | (0, 0, 0.5) | 0.220 | 1 | 2 |
| holes | (0, 0, 0) | 0.245 | 1 | 2 |
| electrons | (0, 0, 0) | 0.000 | 1 | 1 |

The highest valence band is 0.04 eV wide among the calculated points, and the lowest conduction band 0.38 eV.

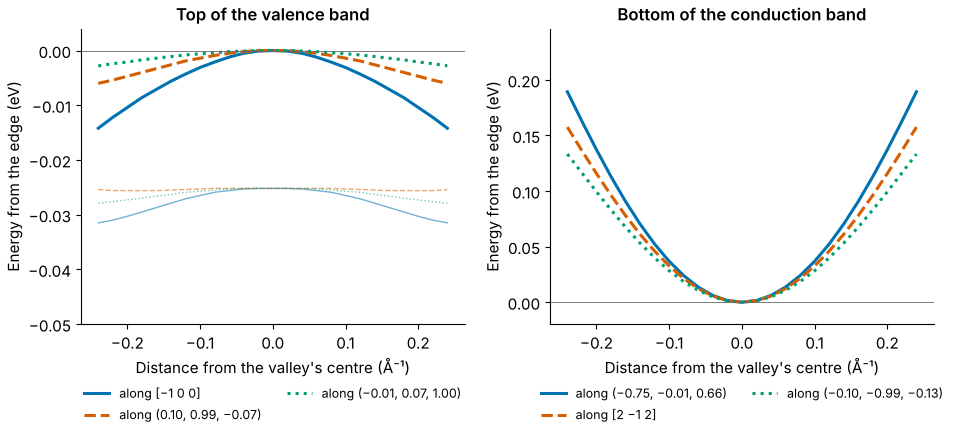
The interpolated bands of ordering F3-4 of TaBi6SbF40 (F3) near each edge, in r²SCAN, along the three principal axes of that side's conductivity. Thick lines are the band at the edge, and thin ones any of the next three that come into view. The two panels have their own scales.

The band at the holes' edge, in eV from that edge, through k = (0.5, 0, 0):

| Distance (Å⁻¹) | Along [−1 0 0] | Along (0.10, 0.99, −0.07) | Along (−0.01, 0.07, 1.00) |
| --- | --- | --- | --- |
| −0.24 | −0.0142 | −0.0060 | −0.0028 |
| −0.22 | −0.0122 | −0.0054 | −0.0024 |
| −0.20 | −0.0104 | −0.0047 | −0.0021 |
| −0.18 | −0.0086 | −0.0040 | −0.0017 |
| −0.16 | −0.0071 | −0.0033 | −0.0014 |
| −0.14 | −0.0056 | −0.0026 | −0.0011 |
| −0.12 | −0.0043 | −0.0019 | −0.0008 |
| −0.10 | −0.0031 | −0.0014 | −0.0006 |
| −0.08 | −0.0021 | −0.0009 | −0.0004 |
| −0.06 | −0.0012 | −0.0005 | −0.0002 |
| −0.04 | −0.0005 | −0.0002 | −0.0001 |
| −0.02 | −0.0001 | 0.0000 | 0.0000 |
| 0.00 | 0.0000 | 0.0000 | 0.0000 |
| 0.02 | −0.0001 | 0.0000 | 0.0000 |
| 0.04 | −0.0005 | −0.0002 | −0.0001 |
| 0.06 | −0.0012 | −0.0005 | −0.0002 |
| 0.08 | −0.0021 | −0.0009 | −0.0004 |
| 0.10 | −0.0031 | −0.0014 | −0.0006 |
| 0.12 | −0.0043 | −0.0019 | −0.0008 |
| 0.14 | −0.0056 | −0.0026 | −0.0011 |
| 0.16 | −0.0071 | −0.0033 | −0.0014 |
| 0.18 | −0.0086 | −0.0040 | −0.0017 |
| 0.20 | −0.0104 | −0.0047 | −0.0021 |
| 0.22 | −0.0122 | −0.0054 | −0.0024 |
| 0.24 | −0.0142 | −0.0060 | −0.0028 |

Its rise is its mean move away from the gap at ±0.04 Å⁻¹, and a parabola has m/mₑ = 3.81 eV Å² × k² over that rise. These masses are the fitted series' at this one point, and the next section's average over all the warm carriers. A rise that is smaller than the fit's miss of 0.8 meV gives only a rough one.

| Along | Rise (meV) | Mass (mₑ) |
| --- | --- | --- |
| [−1 0 0] | 0.50 | 12 |
| (0.10, 0.99, −0.07) | 0.20 | flat |
| (−0.01, 0.07, 1.00) | 0.10 | flat |

The band at the electrons' edge, in eV from that edge, through k = (0, 0, 0):

| Distance (Å⁻¹) | Along (−0.75, −0.01, 0.66) | Along [2 −1 2] | Along (−0.10, −0.99, −0.13) |
| --- | --- | --- | --- |
| −0.24 | 0.1893 | 0.1575 | 0.1333 |
| −0.22 | 0.1628 | 0.1363 | 0.1163 |
| −0.20 | 0.1372 | 0.1158 | 0.0994 |
| −0.18 | 0.1130 | 0.0962 | 0.0831 |
| −0.16 | 0.0906 | 0.0779 | 0.0675 |
| −0.14 | 0.0703 | 0.0611 | 0.0531 |
| −0.12 | 0.0523 | 0.0459 | 0.0399 |
| −0.10 | 0.0368 | 0.0326 | 0.0283 |
| −0.08 | 0.0239 | 0.0213 | 0.0185 |
| −0.06 | 0.0136 | 0.0122 | 0.0106 |
| −0.04 | 0.0061 | 0.0055 | 0.0048 |
| −0.02 | 0.0015 | 0.0014 | 0.0012 |
| 0.00 | 0.0000 | 0.0000 | 0.0000 |
| 0.02 | 0.0015 | 0.0014 | 0.0012 |
| 0.04 | 0.0061 | 0.0055 | 0.0048 |
| 0.06 | 0.0136 | 0.0122 | 0.0106 |
| 0.08 | 0.0239 | 0.0213 | 0.0185 |
| 0.10 | 0.0368 | 0.0326 | 0.0283 |
| 0.12 | 0.0523 | 0.0459 | 0.0399 |
| 0.14 | 0.0703 | 0.0611 | 0.0531 |
| 0.16 | 0.0906 | 0.0779 | 0.0675 |
| 0.18 | 0.1130 | 0.0962 | 0.0831 |
| 0.20 | 0.1372 | 0.1158 | 0.0994 |
| 0.22 | 0.1628 | 0.1363 | 0.1163 |
| 0.24 | 0.1893 | 0.1575 | 0.1333 |

Its rises and masses are found in the same way.

| Along | Rise (meV) | Mass (mₑ) |
| --- | --- | --- |
| (−0.75, −0.01, 0.66) | 6.10 | 1.0 |
| [2 −1 2] | 5.50 | 1.1 |
| (−0.10, −0.99, −0.13) | 4.80 | 1.3 |

#### Effective masses

The mass that counts for conduction averages over every valley and band that the carriers occupy. With one time τ between collisions, σ = ne²τ/m, so the calculated σ/τ and n give the tensor 1/m without any knowledge of τ.

For holes at 300 K, BoltzTraP2 returned these densities and conductivities, with σ/τ in 10¹⁶ S/(m s):

| Fermi level into the band (eV) | Holes per cm³ | xx | xy | xz | yy | yz | zz |
| --- | --- | --- | --- | --- | --- | --- | --- |
| −0.320 | 1.19×10¹⁶ | 0.0008 | −0.0001 | 0.0000 | 0.0002 | 0.0000 | 0.0001 |
| −0.300 | 2.57×10¹⁶ | 0.0018 | −0.0001 | 0.0000 | 0.0005 | 0.0000 | 0.0001 |
| −0.280 | 5.58×10¹⁶ | 0.0039 | −0.0003 | 0.0000 | 0.0012 | −0.0001 | 0.0003 |
| −0.260 | 1.21×10¹⁷ | 0.0084 | −0.0006 | 0.0001 | 0.0025 | −0.0001 | 0.0007 |
| −0.240 | 2.62×10¹⁷ | 0.0182 | −0.0013 | 0.0002 | 0.0055 | −0.0003 | 0.0014 |
| −0.220 | 5.68×10¹⁷ | 0.0395 | −0.0028 | 0.0005 | 0.0118 | −0.0006 | 0.0031 |
| −0.200 | 1.23×10¹⁸ | 0.0856 | −0.0060 | 0.0011 | 0.0256 | −0.0014 | 0.0067 |
| −0.180 | 2.67×10¹⁸ | 0.1855 | −0.0130 | 0.0023 | 0.0555 | −0.0030 | 0.0145 |
| −0.160 | 5.78×10¹⁸ | 0.4017 | −0.0280 | 0.0050 | 0.1202 | −0.0066 | 0.0315 |
| −0.140 | 1.25×10¹⁹ | 0.8690 | −0.0606 | 0.0107 | 0.2602 | −0.0143 | 0.0682 |
| −0.120 | 2.71×10¹⁹ | 1.8755 | −0.1305 | 0.0233 | 0.5624 | −0.0308 | 0.1473 |
| −0.100 | 5.83×10¹⁹ | 4.0275 | −0.2790 | 0.0504 | 1.2113 | −0.0663 | 0.3168 |

Between those rows, the 1.0×10¹⁷ holes per cm³ of a net doping of 10¹⁷ have this σ/τ, in the same unit:

```
    0.006950    -0.000485     0.000086
   -0.000485     0.002078    -0.000114
    0.000086    -0.000114     0.000545
```

Dividing by ne²/mₑ = 0.2818, also in that unit, gives 1/m in 1/mₑ:

```
    0.02466    -0.00172     0.00030
   -0.00172     0.00738    -0.00040
    0.00030    -0.00040     0.00193
```

Its principal masses are over 30 along [1 0 0], over 30 along (0.10, 0.99, −0.07) and over 30 along (−0.01, 0.07, 1.00). The conductivity mass of grains side by side is their harmonic mean, 88.3 mₑ, which says only that the band is flat and its carriers are localised. The Fermi level lies 0.265 eV from the edge, inside the gap, where one parabolic band of free electrons would hold 8.89×10¹⁴ per cm³. The density-of-states mass is therefore (1.00×10¹⁷/8.89×10¹⁴)^(2/3) = 23.3 mₑ.

With four different tenths of the k-points left out of the fit, though never the two at the edges, the conductivity mass is 88.71, 88.82, 88.45 and 89.06. Its largest change, 0.76 mₑ, is taken as the error from the sampling.

For electrons at 300 K, BoltzTraP2 returned these densities and conductivities, with σ/τ in 10¹⁶ S/(m s):

| Fermi level into the band (eV) | Electrons per cm³ | xx | xy | xz | yy | yz | zz |
| --- | --- | --- | --- | --- | --- | --- | --- |
| −0.210 | 1.02×10¹⁶ | 0.0235 | −0.0003 | −0.0020 | 0.0181 | −0.0005 | 0.0230 |
| −0.190 | 2.22×10¹⁶ | 0.0510 | −0.0007 | −0.0043 | 0.0392 | −0.0010 | 0.0499 |
| −0.170 | 4.80×10¹⁶ | 0.1106 | −0.0014 | −0.0093 | 0.0849 | −0.0022 | 0.1081 |
| −0.150 | 1.04×10¹⁷ | 0.2395 | −0.0031 | −0.0201 | 0.1839 | −0.0049 | 0.2341 |
| −0.130 | 2.25×10¹⁷ | 0.5186 | −0.0067 | −0.0435 | 0.3980 | −0.0105 | 0.5068 |
| −0.110 | 4.87×10¹⁷ | 1.1212 | −0.0145 | −0.0942 | 0.8604 | −0.0227 | 1.0956 |
| −0.090 | 1.05×10¹⁸ | 2.4164 | −0.0313 | −0.2032 | 1.8538 | −0.0488 | 2.3609 |
| −0.070 | 2.25×10¹⁸ | 5.1743 | −0.0671 | −0.4358 | 3.9674 | −0.1041 | 5.0544 |
| −0.050 | 4.76×10¹⁸ | 10.9344 | −0.1426 | −0.9246 | 8.3734 | −0.2181 | 10.6760 |
| −0.030 | 9.84×10¹⁸ | 22.5238 | −0.2966 | −1.9192 | 17.2040 | −0.4414 | 21.9704 |
| −0.010 | 1.95×10¹⁹ | 44.3747 | −0.5947 | −3.8339 | 33.7282 | −0.8386 | 43.2095 |
| +0.010 | 3.63×10¹⁹ | 81.8061 | −1.1284 | −7.2278 | 61.6435 | −1.4405 | 79.4333 |
| +0.030 | 6.27×10¹⁹ | 138.9940 | −1.9978 | −12.6686 | 103.2960 | −2.1426 | 134.4040 |

Between those rows, the 1.0×10¹⁷ electrons per cm³ of a net doping of 10¹⁷ have this σ/τ, in the same unit:

```
    0.2303    -0.0030    -0.0193
   -0.0030     0.1768    -0.0047
   -0.0193    -0.0047     0.2251
```

Dividing by ne²/mₑ = 0.2818, also in that unit, gives 1/m in 1/mₑ:

```
    0.817    -0.011    -0.069
   -0.011     0.627    -0.017
   -0.069    -0.017     0.799
```

Its principal masses are 1.1 along (0.75, 0.01, −0.66), 1.3 along [2 −1 2] and 1.6 along (0.10, 0.99, 0.13). The conductivity mass of grains side by side is their harmonic mean, 1.34 mₑ. The Fermi level lies 0.151 eV from the edge, inside the gap, where one parabolic band of free electrons would hold 7.28×10¹⁶ per cm³. The density-of-states mass is therefore (1.00×10¹⁷/7.28×10¹⁶)^(2/3) = 1.24 mₑ.

With four different tenths of the k-points left out of the fit, though never the two at the edges, the conductivity mass is 1.337, 1.337, 1.337 and 1.337. Its largest change, 4.3×10⁻⁴ mₑ, is taken as the error from the sampling. BoltzTraP2's four fits and sums, for both carriers, took 40 s on 4 CPUs (AMD EPYC).

Hotter carriers reach further from the edge, where a band is no longer a parabola and other valleys begin:

| Carriers | T (K) | Lightest | Middle | Heaviest | Conductivity mass | Density-of-states mass |
| --- | --- | --- | --- | --- | --- | --- |
| holes | 300 | over 30 | over 30 | over 30 | over 30 | 23.3 |
| holes | 600 | over 30 | over 30 | over 30 | over 30 | 17.9 |
| holes | 900 | over 30 | over 30 | over 30 | over 30 | 15.8 |
| electrons | 300 | 1.14 | 1.35 | 1.60 | 1.34 | 1.24 |
| electrons | 600 | 1.41 | 1.77 | 2.30 | 1.75 | 1.39 |
| electrons | 900 | 1.83 | 2.51 | 3.49 | 2.44 | 1.52 |

#### The undoped crystal

A band holds carriers as N = 2(m kT/2πħ²)^(3/2) levels at its edge would, with m the density-of-states mass above. Heat then excites nᵢ = √(N_c N_v) exp(−E_g/2kT) of each kind. The gap is 2.782 + 3.807 = 6.589 eV, with the correction from the dielectric-dependent hybrid of r²SCAN, and is kept at its value for atoms at rest. Hybrids differ in how much exact exchange they mix in, and so in the gap. In the calculation of this polymorph's optics, HSE06 widens it by 4.213 − 2.788 = 1.425 eV. That would multiply nᵢ at 300 K by exp((3.807 − 1.425) eV/2kT), which is about 1.0×10²⁰, and shows how uncertain nᵢ is.

| T (K) | N_c (per cm³) | N_v (per cm³) | E_g/2kT | nᵢ (per cm³) | Fermi level above the valence top (eV) |
| --- | --- | --- | --- | --- | --- |
| 300 | 3.45×10¹⁹ | 2.82×10²¹ | 127.44 | 1.41×10⁻³⁵ | 3.351 |
| 600 | 1.16×10²⁰ | 5.37×10²¹ | 63.72 | 1.67×10⁻⁷ | 3.394 |
| 900 | 2.45×10²⁰ | 8.19×10²¹ | 42.48 | 504 | 3.431 |

#### The Hall effect

With one kind of carrier alone, a Hall measurement gives n/r in place of the carriers' density n. With one time between collisions, the factor r is 1 for a single parabolic band, and departs from it where bands are warped or where light and heavy carriers conduct together. The sums were taken on a mesh of 75×55×55. For each carrier, S is the sum of v²(−∂f/∂E) along an axis, in 1/mₑ, and A is that of the slopes times the band's curvature in the plane of two axes, in 1/mₑ². For a field along axis 3, r₃ = A₁₂/(S₁S₂), and likewise for the others. None is given where the carriers would have to move along an axis with a mass over 3, since they would hop. A time that changes with energy would raise r. The fit and these sums took 40 s on 16 CPUs (AMD EPYC).

For electrons, axes 1, 2 and 3 lie along (−0.75, −0.01, 0.66), [2 −1 2] and (−0.10, −0.99, −0.13).

| T (K) | Per cm³ | S₁ | S₂ | S₃ | A₂₃ | A₁₃ | A₁₂ | r₁ | r₂ | r₃ |
| --- | --- | --- | --- | --- | --- | --- | --- | --- | --- | --- |
| 300 | 10¹⁷ | 0.8775 | 0.7421 | 0.6243 | 0.4723 | 0.5559 | 0.6581 | 1.02 | 1.01 | 1.01 |
| 300 | 10¹⁹ | 0.8721 | 0.7353 | 0.6173 | 0.4630 | 0.5467 | 0.6484 | 1.02 | 1.02 | 1.01 |
| 300 | 10²⁰ | 0.8286 | 0.6820 | 0.5591 | 0.3921 | 0.4739 | 0.5737 | 1.03 | 1.02 | 1.02 |
| 600 | 10¹⁷ | 0.7052 | 0.5678 | 0.4379 | 0.2931 | 0.3581 | 0.4450 | 1.18 | 1.16 | 1.11 |
| 600 | 10¹⁹ | 0.7008 | 0.5634 | 0.4331 | 0.2885 | 0.3531 | 0.4397 | 1.18 | 1.16 | 1.12 |
| 600 | 10²⁰ | 0.6623 | 0.5254 | 0.3925 | 0.2510 | 0.3110 | 0.3941 | 1.22 | 1.20 | 1.14 |
| 900 | 10¹⁷ | 0.5275 | 0.4120 | 0.2906 | 0.1794 | 0.2240 | 0.2886 | 1.50 | 1.46 | 1.34 |
| 900 | 10¹⁹ | 0.5245 | 0.4092 | 0.2878 | 0.1772 | 0.2214 | 0.2857 | 1.51 | 1.47 | 1.35 |
| 900 | 10²⁰ | 0.4974 | 0.3850 | 0.2642 | 0.1584 | 0.1995 | 0.2604 | 1.56 | 1.52 | 1.38 |

### Ordering F3-9

#### The bands

The cell, in Å, is the one relaxed in r²SCAN+rVV10, with 48 atoms. Tensors below are in its Cartesian frame, directions in square brackets are the nearest short multiples of its vectors, within 8°, and k-points are fractions of its reciprocal vectors.

```
    7.6377    -0.0396    -0.0463
    3.2764     9.2529    -0.0657
    2.2879     3.5621     9.3756
```

The density was found in r²SCAN without spin–orbit coupling, in VASP, with plane waves to 500 eV on a 4×3×3 mesh. rVV10, which serves the forces, is left out.

VASP printed these iterations, with the energy, its change and the residuals:

```
       N       E                     dE             d eps       ncg     rms          rms(c)
DAV:   1    -0.655961139620E+03   -0.65596E+03   -0.67300E+00 15184   0.249E+01    0.319E+01
DAV:   2    -0.655843448869E+03    0.11769E+00   -0.85542E-01 18856   0.959E+00    0.232E+01
DAV:   3    -0.655882187433E+03   -0.38739E-01   -0.35479E-01 18440   0.760E+00    0.654E+00
DAV:   4    -0.655849304755E+03    0.32883E-01   -0.15801E-01 18992   0.554E+00    0.123E+00
DAV:   5    -0.655849929374E+03   -0.62462E-03   -0.22452E-02 18312   0.749E-01    0.241E-01
DAV:   6    -0.655849516480E+03    0.41289E-03   -0.17716E-03 16728   0.492E-01    0.219E-01
DAV:   7    -0.655849734373E+03   -0.21789E-03   -0.88606E-05  7056   0.188E-01    0.857E-02
DAV:   8    -0.655849720928E+03    0.13445E-04   -0.63806E-05  6376   0.861E-02    0.137E-02
DAV:   9    -0.655849706574E+03    0.14354E-04   -0.40154E-05  5688   0.836E-02    0.530E-03
DAV:  10    -0.655849692821E+03    0.13753E-04   -0.21376E-05  5776   0.605E-02    0.840E-03
DAV:  11    -0.655849684218E+03    0.86025E-05   -0.15336E-05  5640   0.586E-02
   1 F= -.65584968E+03 E0= -.65584968E+03  d E =-.298240E-42
```

Transport needs the bands' slopes within a few kT of each edge, which a uniform mesh smooths over where a valley is narrow. So the levels were found on a 6×6×6 mesh. No band bends sharply enough near an edge to need a finer spacing there. The mesh has 112 distinct k-points. 58 valence and 6 conduction bands come within 1.2 eV of the edges, and BoltzTraP2 fitted each by a Fourier series that reaches 104 Å in real space. The density, the levels and the fit took 8091 s on 16 CPUs (AMD EPYC).

These are the levels in eV that VASP returned at those k-points, beginning with the nearest to either edge. V1 is the highest valence level and C1 the lowest conduction level.

| k | V3 | V2 | V1 | C1 | C2 | C3 |
| --- | --- | --- | --- | --- | --- | --- |
| (0, 0, 0) | −2.6556 | −2.6090 | −2.5946 | 0.2426 | 0.8171 | 1.0709 |
| (0.5, 0.167, −0.167) | −2.6598 | −2.5973 | −2.5813 | 0.6322 | 0.8657 | 0.9053 |
| (0.5, 0, 0.5) | −2.6383 | −2.6045 | −2.5818 | 0.6359 | 0.8696 | 0.9592 |
| (0.5, 0, 0) | −2.6655 | −2.5987 | −2.5820 | 0.5943 | 0.8593 | 0.8921 |
| (0.5, 0, 0.333) | −2.6436 | −2.6028 | −2.5820 | 0.6254 | 0.8668 | 0.9387 |
| (0.5, 0.333, 0) | −2.6697 | −2.5960 | −2.5820 | 0.6415 | 0.8433 | 0.9225 |
| (0.5, 0.5, 0) | −2.6659 | −2.5949 | −2.5820 | 0.6624 | 0.8376 | 0.9360 |
| (0.5, 0, 0.167) | −2.6561 | −2.5996 | −2.5821 | 0.6045 | 0.8615 | 0.9059 |
| (0.5, 0.167, 0) | −2.6690 | −2.5978 | −2.5821 | 0.6082 | 0.8533 | 0.9026 |
| (0.333, −0.167, −0.333) | −2.6447 | −2.6088 | −2.5825 | 0.5971 | 0.8050 | 0.9098 |
| (0.5, 0.167, −0.333) | −2.6486 | −2.5985 | −2.5828 | 0.6432 | 0.8627 | 0.9433 |
| (0.333, 0, −0.167) | −2.6585 | −2.6006 | −2.5832 | 0.5278 | 0.8185 | 0.9321 |
| (0.5, 0.333, −0.167) | −2.6635 | −2.5945 | −2.5832 | 0.6565 | 0.8470 | 0.9299 |
| (0.333, −0.167, −0.167) | −2.6562 | −2.6079 | −2.5833 | 0.5519 | 0.8130 | 0.9420 |
| (0.333, −0.333, −0.333) | −2.6490 | −2.6151 | −2.5835 | 0.6094 | 0.7922 | 0.9411 |
| (0.5, 0.167, 0.167) | −2.6624 | −2.5988 | −2.5838 | 0.5970 | 0.8433 | 0.9255 |
| (0.333, −0.333, 0.5) | −2.6458 | −2.6101 | −2.5839 | 0.6162 | 0.7855 | 0.9502 |
| (0.333, −0.167, 0.5) | −2.6382 | −2.6080 | −2.5842 | 0.6199 | 0.8010 | 0.9273 |
| (0.5, 0.167, 0.5) | −2.6413 | −2.6021 | −2.5842 | 0.6306 | 0.8509 | 0.9761 |
| (0.5, 0.167, 0.333) | −2.6464 | −2.6024 | −2.5844 | 0.6083 | 0.8425 | 0.9605 |
| (0.333, 0, −0.333) | −2.6472 | −2.6008 | −2.5848 | 0.5900 | 0.8078 | 0.9089 |
| (0.5, 0.5, 0.167) | −2.6595 | −2.5943 | −2.5849 | 0.6499 | 0.8238 | 0.9641 |
| (0.333, −0.333, −0.167) | −2.6605 | −2.6119 | −2.5851 | 0.5997 | 0.7976 | 0.9660 |
| (0.5, 0.333, 0.167) | −2.6628 | −2.5969 | −2.5851 | 0.6175 | 0.8252 | 0.9523 |
| (0.333, 0.5, 0.5) | −2.6488 | −2.6131 | −2.5855 | 0.5781 | 0.7986 | 0.9935 |
| (0.333, 0, 0) | −2.6635 | −2.6010 | −2.5856 | 0.4809 | 0.8318 | 0.9809 |
| (0.333, −0.333, 0.333) | −2.6507 | −2.6050 | −2.5856 | 0.6182 | 0.7702 | 0.9920 |
| (0.333, 0.5, −0.333) | −2.6490 | −2.6156 | −2.5857 | 0.6084 | 0.8012 | 0.9784 |
| (0.333, −0.167, 0) | −2.6589 | −2.6064 | −2.5858 | 0.5322 | 0.8224 | 0.9867 |
| (0.333, −0.333, 0.167) | −2.6578 | −2.6048 | −2.5861 | 0.6130 | 0.7697 | 1.0169 |
| (0.333, 0.167, 0) | −2.6718 | −2.5982 | −2.5862 | 0.4824 | 0.8233 | 0.9794 |
| (0.333, 0.333, 0) | −2.6653 | −2.6011 | −2.5862 | 0.5401 | 0.7998 | 0.9796 |
| (0.333, −0.167, 0.333) | −2.6383 | −2.6071 | −2.5862 | 0.5940 | 0.8059 | 0.9848 |
| (0.333, 0.167, −0.167) | −2.6616 | −2.5972 | −2.5864 | 0.5482 | 0.8099 | 0.9319 |
| (0.333, 0.5, 0) | −2.6620 | −2.6047 | −2.5864 | 0.6115 | 0.7715 | 0.9878 |
| (0.333, −0.333, 0) | −2.6650 | −2.6072 | −2.5865 | 0.6009 | 0.7900 | 0.9992 |
| (0.333, 0.5, 0.167) | −2.6625 | −2.6033 | −2.5867 | 0.5773 | 0.7737 | 1.0325 |
| (0.333, 0.5, 0.333) | −2.6560 | −2.6054 | −2.5869 | 0.5624 | 0.7878 | 1.0229 |
| (0.333, −0.167, 0.167) | −2.6471 | −2.6059 | −2.5870 | 0.5519 | 0.8190 | 1.0135 |
| (0.333, 0.5, −0.167) | −2.6564 | −2.6092 | −2.5871 | 0.6263 | 0.7910 | 0.9668 |
| (0.5, 0.333, 0.333) | −2.6508 | −2.5985 | −2.5876 | 0.6103 | 0.8122 | 0.9923 |
| (0.5, 0.333, −0.333) | −2.6508 | −2.5936 | −2.5879 | 0.6454 | 0.8284 | 0.9821 |
| (0.333, 0.333, −0.167) | −2.6562 | −2.6020 | −2.5880 | 0.5979 | 0.7986 | 0.9368 |
| (0.333, 0, 0.5) | −2.6371 | −2.6034 | −2.5883 | 0.5878 | 0.8270 | 0.9370 |
| (0.5, 0.333, 0.5) | −2.6444 | −2.5983 | −2.5883 | 0.6235 | 0.8130 | 1.0150 |
| (0.333, 0.333, 0.167) | −2.6661 | −2.6014 | −2.5885 | 0.4987 | 0.8089 | 1.0366 |
| (0.333, 0.333, −0.333) | −2.6473 | −2.6072 | −2.5893 | 0.5990 | 0.8208 | 0.9469 |
| (0.333, 0, 0.167) | −2.6511 | −2.6019 | −2.5895 | 0.4843 | 0.8422 | 1.0206 |
| (0.333, 0.333, 0.5) | −2.6466 | −2.6103 | −2.5898 | 0.5486 | 0.8280 | 1.0090 |
| (0.5, 0.5, 0.5) | −2.6449 | −2.5963 | −2.5899 | 0.6220 | 0.7933 | 1.0470 |
| (0.5, 0.5, 0.333) | −2.6497 | −2.5939 | −2.5901 | 0.6301 | 0.8026 | 1.0149 |
| (0.167, 0, −0.167) | −2.6548 | −2.6042 | −2.5902 | 0.3649 | 0.8053 | 0.9804 |
| (0.333, 0, 0.333) | −2.6371 | −2.6050 | −2.5905 | 0.5314 | 0.8435 | 1.0004 |
| (0.333, 0.333, 0.333) | −2.6569 | −2.6051 | −2.5905 | 0.5041 | 0.8195 | 1.0548 |
| (0.167, −0.167, −0.333) | −2.6462 | −2.6102 | −2.5907 | 0.4677 | 0.7697 | 0.9376 |
| (0.167, −0.167, −0.167) | −2.6505 | −2.6141 | −2.5907 | 0.3949 | 0.7907 | 1.0157 |
| (0.333, 0.167, 0.167) | −2.6660 | −2.5981 | −2.5914 | 0.4607 | 0.8341 | 1.0304 |
| (0.333, 0.167, −0.333) | −2.6488 | −2.5966 | −2.5916 | 0.5931 | 0.8135 | 0.9204 |
| (0.167, 0, 0) | −2.6588 | −2.6065 | −2.5918 | 0.3140 | 0.8206 | 1.0516 |
| (0.167, −0.333, −0.333) | −2.6490 | −2.6244 | −2.5932 | 0.5161 | 0.7345 | 0.9890 |
| (0.167, 0.167, 0) | −2.6605 | −2.6066 | −2.5940 | 0.3340 | 0.8080 | 1.0332 |
| (0.167, 0, −0.333) | −2.6444 | −2.6013 | −2.5943 | 0.4616 | 0.7718 | 0.9125 |
| (0.167, 0.333, 0.5) | −2.6539 | −2.6285 | −2.5944 | 0.4859 | 0.7773 | 0.9832 |
| (0.167, 0.5, 0.5) | −2.6595 | −2.6257 | −2.5947 | 0.5309 | 0.7343 | 0.9940 |
| (0.333, 0.167, 0.5) | −2.6411 | −2.6007 | −2.5947 | 0.5539 | 0.8438 | 0.9650 |
| (0.167, −0.333, 0.5) | −2.6472 | −2.6172 | −2.5948 | 0.5588 | 0.7210 | 0.9316 |
| (0.167, −0.167, 0) | −2.6464 | −2.6162 | −2.5948 | 0.3778 | 0.7954 | 1.0532 |
| (0.167, 0.5, −0.333) | −2.6547 | −2.6349 | −2.5952 | 0.5573 | 0.7190 | 0.9840 |
| (0.167, −0.167, 0.5) | −2.6384 | −2.6082 | −2.5952 | 0.5360 | 0.7461 | 0.8948 |
| (0.333, 0.167, 0.333) | −2.6488 | −2.5997 | −2.5957 | 0.4920 | 0.8443 | 1.0312 |
| (0.167, 0.167, −0.167) | −2.6500 | −2.6059 | −2.5959 | 0.4105 | 0.7851 | 0.9545 |
| (0.167, −0.333, −0.167) | −2.6513 | −2.6284 | −2.5960 | 0.4817 | 0.7477 | 1.0204 |
| (0.167, 0.167, 0.167) | −2.6630 | −2.6080 | −2.5962 | 0.3244 | 0.8218 | 1.0692 |
| (0.167, 0.333, 0.333) | −2.6634 | −2.6191 | −2.5962 | 0.4178 | 0.7936 | 1.0335 |
| (0.167, 0.333, −0.333) | −2.6444 | −2.6306 | −2.5965 | 0.5414 | 0.7452 | 0.9172 |
| (0.167, 0.167, −0.333) | −2.6410 | −2.6115 | −2.5966 | 0.4977 | 0.7561 | 0.9061 |
| (0.167, 0.167, 0.5) | −2.6395 | −2.6175 | −2.5967 | 0.4742 | 0.7874 | 0.9285 |
| (0, 0, 0.167) | −2.6490 | −2.6072 | −2.5973 | 0.2845 | 0.8091 | 1.0184 |
| (0.167, 0.167, 0.333) | −2.6516 | −2.6128 | −2.5975 | 0.3839 | 0.8206 | 1.0118 |
| (0.167, 0, 0.167) | −2.6470 | −2.6062 | −2.5977 | 0.3376 | 0.8235 | 1.0449 |
| (0.167, 0.333, 0.167) | −2.6609 | −2.6145 | −2.5978 | 0.3929 | 0.7824 | 1.0474 |
| (0.167, 0.5, 0.333) | −2.6606 | −2.6183 | −2.5980 | 0.5029 | 0.7416 | 0.9839 |
| (0, 0.167, 0.167) | −2.6550 | −2.6114 | −2.5982 | 0.2960 | 0.8004 | 1.0566 |
| (0.167, 0, 0.5) | −2.6348 | −2.6038 | −2.5991 | 0.4993 | 0.7625 | 0.9055 |
| (0.167, 0.333, 0) | −2.6546 | −2.6140 | −2.5993 | 0.4292 | 0.7565 | 1.0149 |
| (0.167, −0.333, 0.333) | −2.6445 | −2.6154 | −2.5993 | 0.5655 | 0.7048 | 0.9450 |
| (0.167, −0.167, 0.333) | −2.6311 | −2.6119 | −2.5997 | 0.5037 | 0.7557 | 0.9417 |
| (0.167, 0.333, −0.167) | −2.6485 | −2.6191 | −2.5998 | 0.5057 | 0.7362 | 0.9414 |
| (0.167, 0.5, −0.167) | −2.6555 | −2.6294 | −2.5998 | 0.5593 | 0.7013 | 0.9623 |
| (0.167, −0.167, 0.167) | −2.6344 | −2.6154 | −2.5999 | 0.4240 | 0.7795 | 1.0207 |
| (0, 0, 0.5) | −2.6335 | −2.6105 | −2.6000 | 0.4582 | 0.7336 | 0.8915 |
| (0, 0.167, 0) | −2.6476 | −2.6139 | −2.6005 | 0.2909 | 0.7936 | 1.0540 |
| (0, 0.167, 0.333) | −2.6507 | −2.6085 | −2.6005 | 0.3715 | 0.7839 | 0.9713 |
| (0, 0, 0.333) | −2.6384 | −2.6064 | −2.6011 | 0.3861 | 0.7766 | 0.9282 |
| (0.167, −0.333, 0) | −2.6501 | −2.6232 | −2.6012 | 0.4892 | 0.7275 | 1.0237 |
| (0.167, 0, 0.333) | −2.6343 | −2.6067 | −2.6013 | 0.4198 | 0.8068 | 0.9681 |
| (0.167, 0.5, 0.167) | −2.6593 | −2.6171 | −2.6014 | 0.5060 | 0.7109 | 1.0200 |
| (0, 0.167, 0.5) | −2.6414 | −2.6125 | −2.6018 | 0.4656 | 0.7434 | 0.8940 |
| (0.167, −0.333, 0.167) | −2.6450 | −2.6177 | −2.6026 | 0.5316 | 0.6988 | 1.0105 |
| (0.167, 0.5, 0) | −2.6592 | −2.6199 | −2.6034 | 0.5380 | 0.6841 | 1.0087 |
| (0, 0.167, −0.333) | −2.6341 | −2.6149 | −2.6050 | 0.4572 | 0.7390 | 0.9022 |
| (0, 0.333, 0.333) | −2.6579 | −2.6162 | −2.6053 | 0.4246 | 0.7459 | 1.0291 |
| (0, 0.333, 0.5) | −2.6551 | −2.6169 | −2.6057 | 0.4953 | 0.7185 | 0.9439 |
| (0, 0.333, 0.167) | −2.6514 | −2.6218 | −2.6064 | 0.3876 | 0.7502 | 1.0240 |
| (0, 0.167, −0.167) | −2.6374 | −2.6119 | −2.6072 | 0.3593 | 0.7712 | 0.9846 |
| (0, 0.333, −0.333) | −2.6466 | −2.6223 | −2.6081 | 0.5307 | 0.6936 | 0.9068 |
| (0, 0.5, 0.5) | −2.6662 | −2.6184 | −2.6084 | 0.5218 | 0.6855 | 1.0143 |
| (0, 0.5, 0.333) | −2.6631 | −2.6229 | −2.6086 | 0.5104 | 0.6943 | 0.9661 |
| (0, 0.333, 0) | −2.6429 | −2.6237 | −2.6121 | 0.4106 | 0.7208 | 1.0318 |
| (0, 0.5, 0.167) | −2.6539 | −2.6289 | −2.6124 | 0.5051 | 0.6707 | 0.9823 |
| (0, 0.333, −0.167) | −2.6410 | −2.6220 | −2.6147 | 0.4796 | 0.6919 | 0.9683 |
| (0, 0.5, 0) | −2.6505 | −2.6281 | −2.6173 | 0.5120 | 0.6420 | 1.0231 |

BoltzTraP2 returned −2.5813 eV for the valence band's top and 0.2426 eV for the conduction band's bottom. Their difference is a gap of 2.824 eV, against 2.817 eV in the run that relaxed the cell, which had rVV10 and other settings. A semilocal gap is too narrow, and a hybrid functional widens it by mixing in exact exchange. In separate runs in our DFT code, the dielectric-dependent hybrid of r²SCAN made this state's gap 3.814 eV wider than r²SCAN did, so for transport the two sides were moved that much further apart. That matters only for carriers that heat excites across it, and leaves the masses as they are.

A series can swing between its points, so 40 further k-points beside the edges were calculated and kept out of the fit:

| k | V1 calculated | V1 fitted | C1 calculated | C1 fitted |
| --- | --- | --- | --- | --- |
| (0.005, −0.012, −0.007) | −2.5945 | −2.5946 | 0.2430 | 0.2430 |
| (−0.026, −0.009, 0.019) | −2.5944 | −2.5945 | 0.2455 | 0.2455 |
| (−0.016, 0.032, −0.047) | −2.5953 | −2.5956 | 0.2508 | 0.2511 |
| (−0.068, 0.059, 0.038) | −2.5940 | −2.5943 | 0.2659 | 0.2663 |
| (0.005, −0.012, 0.159) | −2.5976 | −2.5976 | 0.2834 | 0.2835 |
| (−0.026, −0.009, 0.185) | −2.5974 | −2.5974 | 0.2999 | 0.2997 |
| (−0.016, 0.032, 0.12) | −2.5952 | −2.5952 | 0.2637 | 0.2638 |
| (−0.068, 0.059, 0.205) | −2.5944 | −2.5950 | 0.3173 | 0.3170 |
| (0.005, 0.155, −0.007) | −2.5998 | −2.5999 | 0.2854 | 0.2856 |
| (−0.026, 0.158, 0.019) | −2.5992 | −2.5994 | 0.2888 | 0.2890 |
| (−0.016, 0.199, −0.047) | −2.6044 | −2.6049 | 0.3268 | 0.3257 |
| (−0.068, 0.226, 0.038) | −2.6012 | −2.6020 | 0.3443 | 0.3433 |
| (0.005, 0.155, 0.159) | −2.5979 | −2.5978 | 0.2892 | 0.2894 |
| (−0.026, 0.158, 0.185) | −2.5972 | −2.5976 | 0.3068 | 0.3065 |
| (−0.016, 0.199, 0.12) | −2.5994 | −2.5996 | 0.3054 | 0.3050 |
| (−0.068, 0.226, 0.205) | −2.5976 | −2.5987 | 0.3594 | 0.3585 |
| (0.171, −0.012, −0.007) | −2.5915 | −2.5915 | 0.3205 | 0.3205 |
| (0.14, −0.009, 0.019) | −2.5931 | −2.5932 | 0.2948 | 0.2951 |
| (0.15, 0.032, −0.047) | −2.5916 | −2.5915 | 0.3075 | 0.3076 |
| (0.099, 0.059, 0.038) | −2.5944 | −2.5944 | 0.2662 | 0.2667 |
| (0.338, −0.178, −0.341) | −2.5824 | −2.5824 | 0.6023 | 0.6022 |
| (0.307, −0.175, −0.315) | −2.5833 | −2.5831 | 0.5757 | 0.5766 |
| (0.317, −0.135, −0.38) | −2.5834 | −2.5834 | 0.5977 | 0.5977 |
| (0.265, −0.108, −0.295) | −2.5850 | −2.5847 | 0.5259 | 0.5272 |
| (−0.495, −0.012, −0.007) | −2.5821 | −2.5820 | 0.5940 | 0.5941 |
| (0.474, −0.009, 0.019) | −2.5822 | −2.5822 | 0.5905 | 0.5907 |
| (0.484, 0.032, −0.047) | −2.5819 | −2.5819 | 0.5961 | 0.5957 |
| (0.432, 0.059, 0.038) | −2.5835 | −2.5834 | 0.5626 | 0.5638 |
| (−0.495, −0.012, 0.159) | −2.5818 | −2.5819 | 0.6061 | 0.6059 |
| (0.474, −0.009, 0.185) | −2.5827 | −2.5827 | 0.5985 | 0.5996 |
| (0.484, 0.032, 0.12) | −2.5827 | −2.5827 | 0.5922 | 0.5927 |
| (0.432, 0.059, 0.205) | −2.5855 | −2.5856 | 0.5631 | 0.5650 |
| (−0.495, −0.012, 0.493) | −2.5818 | −2.5818 | 0.6359 | 0.6358 |
| (0.474, −0.009, −0.481) | −2.5818 | −2.5819 | 0.6356 | 0.6355 |
| (0.484, 0.032, 0.453) | −2.5823 | −2.5823 | 0.6305 | 0.6306 |
| (0.432, 0.059, −0.462) | −2.5839 | −2.5841 | 0.6259 | 0.6258 |
| (−0.495, 0.155, −0.174) | −2.5813 | −2.5813 | 0.6306 | 0.6307 |
| (0.474, 0.158, −0.148) | −2.5813 | −2.5814 | 0.6263 | 0.6251 |
| (0.484, 0.199, −0.214) | −2.5821 | −2.5822 | 0.6427 | 0.6422 |
| (0.432, 0.226, −0.129) | −2.5827 | −2.5829 | 0.6196 | 0.6179 |

Over all the bands, weighted by how near each level is to its edge, the root mean square miss is 0.8 meV. The series doesn't overshoot the calculated edges.

#### Valleys and band edges

A valley is a minimum of a band's distance from the gap. Minima with a barrier of under 15 meV between them count as one valley, which is placed at a point of symmetry if it holds one, and its depth is that of its lowest point. These lie within 0.3 eV of their edge. Copies are those that symmetry makes, less any that are joined in that way, and more copies or bands hold more carriers at the same energy.

| Carriers | k | Depth (eV) | Copies | Bands |
| --- | --- | --- | --- | --- |
| holes | (0.5, 0, 0.5) | 0.000 | 1 | 1 |
| holes | (0.5, 0.5, 0) | 0.012 | 1 | 1 |
| holes | (0, 0, 0.5) | 0.049 | 1 | 1 |
| holes | (0, 0.5, 0) | 0.086 | 1 | 1 |
| holes | (0.5, 0.5, 0.5) | 0.131 | 1 | 1 |
| holes | (0, 0, 0) | 0.141 | 1 | 1 |
| holes | (0.5, 0.5, 0) | 0.180 | 1 | 1 |
| holes | (0, 0, 0) | 0.192 | 1 | 3 |
| holes | (0, 0, 0) | 0.235 | 1 | 1 |
| holes | (0, 0, 0) | 0.255 | 1 | 1 |
| electrons | (0, 0, 0) | 0.000 | 1 | 1 |

The highest valence band is 0.04 eV wide among the calculated points, and the lowest conduction band 0.42 eV.

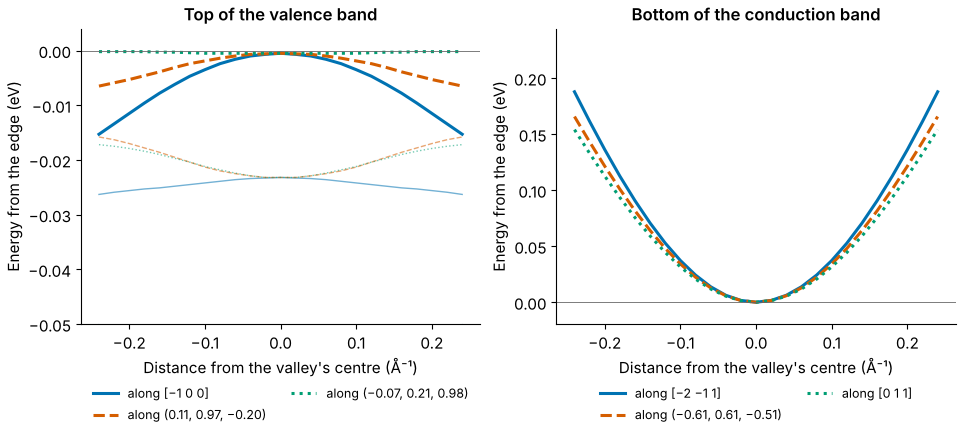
The interpolated bands of ordering F3-9 of TaBi6SbF40 (F3) near each edge, in r²SCAN, along the three principal axes of that side's conductivity. Thick lines are the band at the edge, and thin ones any of the next three that come into view. The two panels have their own scales.

The band at the holes' edge, in eV from that edge, through k = (0.5, 0, 0.5):

| Distance (Å⁻¹) | Along [−1 0 0] | Along (0.11, 0.97, −0.20) | Along (−0.07, 0.21, 0.98) |
| --- | --- | --- | --- |
| −0.24 | −0.0153 | −0.0065 | −0.0002 |
| −0.22 | −0.0134 | −0.0059 | −0.0002 |
| −0.20 | −0.0115 | −0.0053 | −0.0002 |
| −0.18 | −0.0096 | −0.0046 | −0.0002 |
| −0.16 | −0.0078 | −0.0039 | −0.0003 |
| −0.14 | −0.0062 | −0.0031 | −0.0003 |
| −0.12 | −0.0047 | −0.0024 | −0.0004 |
| −0.10 | −0.0035 | −0.0019 | −0.0005 |
| −0.08 | −0.0024 | −0.0014 | −0.0005 |
| −0.06 | −0.0016 | −0.0010 | −0.0005 |
| −0.04 | −0.0010 | −0.0007 | −0.0005 |
| −0.02 | −0.0007 | −0.0006 | −0.0005 |
| 0.00 | −0.0005 | −0.0005 | −0.0005 |
| 0.02 | −0.0007 | −0.0006 | −0.0005 |
| 0.04 | −0.0010 | −0.0007 | −0.0005 |
| 0.06 | −0.0016 | −0.0010 | −0.0005 |
| 0.08 | −0.0024 | −0.0014 | −0.0005 |
| 0.10 | −0.0035 | −0.0019 | −0.0005 |
| 0.12 | −0.0047 | −0.0024 | −0.0004 |
| 0.14 | −0.0062 | −0.0031 | −0.0003 |
| 0.16 | −0.0078 | −0.0039 | −0.0003 |
| 0.18 | −0.0096 | −0.0046 | −0.0002 |
| 0.20 | −0.0115 | −0.0053 | −0.0002 |
| 0.22 | −0.0134 | −0.0059 | −0.0002 |
| 0.24 | −0.0153 | −0.0065 | −0.0002 |

Its rise is its mean move away from the gap at ±0.04 Å⁻¹, and a parabola has m/mₑ = 3.81 eV Å² × k² over that rise. These masses are the fitted series' at this one point, and the next section's average over all the warm carriers. A rise that is smaller than the fit's miss of 0.8 meV gives only a rough one.

| Along | Rise (meV) | Mass (mₑ) |
| --- | --- | --- |
| [−1 0 0] | 0.50 | 12 |
| (0.11, 0.97, −0.20) | 0.20 | flat |
| (−0.07, 0.21, 0.98) | 0.00 | flat |

The band at the electrons' edge, in eV from that edge, through k = (0, 0, 0):

| Distance (Å⁻¹) | Along [−2 −1 1] | Along (−0.61, 0.61, −0.51) | Along [0 1 1] |
| --- | --- | --- | --- |
| −0.24 | 0.1878 | 0.1657 | 0.1540 |
| −0.22 | 0.1614 | 0.1431 | 0.1329 |
| −0.20 | 0.1362 | 0.1214 | 0.1126 |
| −0.18 | 0.1125 | 0.1009 | 0.0934 |
| −0.16 | 0.0906 | 0.0816 | 0.0755 |
| −0.14 | 0.0706 | 0.0640 | 0.0591 |
| −0.12 | 0.0527 | 0.0480 | 0.0444 |
| −0.10 | 0.0372 | 0.0341 | 0.0315 |
| −0.08 | 0.0242 | 0.0223 | 0.0206 |
| −0.06 | 0.0138 | 0.0128 | 0.0118 |
| −0.04 | 0.0062 | 0.0058 | 0.0054 |
| −0.02 | 0.0016 | 0.0015 | 0.0014 |
| 0.00 | 0.0000 | 0.0000 | 0.0000 |
| 0.02 | 0.0016 | 0.0015 | 0.0014 |
| 0.04 | 0.0062 | 0.0058 | 0.0054 |
| 0.06 | 0.0138 | 0.0128 | 0.0118 |
| 0.08 | 0.0242 | 0.0223 | 0.0206 |
| 0.10 | 0.0372 | 0.0341 | 0.0315 |
| 0.12 | 0.0527 | 0.0480 | 0.0444 |
| 0.14 | 0.0706 | 0.0640 | 0.0591 |
| 0.16 | 0.0906 | 0.0816 | 0.0755 |
| 0.18 | 0.1125 | 0.1009 | 0.0934 |
| 0.20 | 0.1362 | 0.1214 | 0.1126 |
| 0.22 | 0.1614 | 0.1431 | 0.1329 |
| 0.24 | 0.1878 | 0.1657 | 0.1540 |

Its rises and masses are found in the same way.

| Along | Rise (meV) | Mass (mₑ) |
| --- | --- | --- |
| [−2 −1 1] | 6.20 | 0.98 |
| (−0.61, 0.61, −0.51) | 5.80 | 1.1 |
| [0 1 1] | 5.40 | 1.1 |

#### Effective masses

The mass that counts for conduction averages over every valley and band that the carriers occupy. With one time τ between collisions, σ = ne²τ/m, so the calculated σ/τ and n give the tensor 1/m without any knowledge of τ.

For holes at 300 K, BoltzTraP2 returned these densities and conductivities, with σ/τ in 10¹⁶ S/(m s):

| Fermi level into the band (eV) | Holes per cm³ | xx | xy | xz | yy | yz | zz |
| --- | --- | --- | --- | --- | --- | --- | --- |
| −0.320 | 1.42×10¹⁶ | 0.0008 | 0.0000 | 0.0001 | 0.0003 | 0.0000 | 0.0002 |
| −0.300 | 3.08×10¹⁶ | 0.0017 | −0.0001 | 0.0001 | 0.0007 | −0.0001 | 0.0004 |
| −0.280 | 6.68×10¹⁶ | 0.0038 | −0.0002 | 0.0002 | 0.0015 | −0.0001 | 0.0010 |
| −0.260 | 1.45×10¹⁷ | 0.0081 | −0.0005 | 0.0005 | 0.0032 | −0.0003 | 0.0021 |
| −0.240 | 3.14×10¹⁷ | 0.0176 | −0.0010 | 0.0011 | 0.0069 | −0.0006 | 0.0045 |
| −0.220 | 6.80×10¹⁷ | 0.0382 | −0.0022 | 0.0025 | 0.0149 | −0.0013 | 0.0098 |
| −0.200 | 1.47×10¹⁸ | 0.0828 | −0.0047 | 0.0053 | 0.0323 | −0.0029 | 0.0212 |
| −0.180 | 3.20×10¹⁸ | 0.1794 | −0.0102 | 0.0116 | 0.0700 | −0.0063 | 0.0460 |
| −0.160 | 6.92×10¹⁸ | 0.3884 | −0.0221 | 0.0251 | 0.1516 | −0.0136 | 0.0997 |
| −0.140 | 1.50×10¹⁹ | 0.8400 | −0.0477 | 0.0543 | 0.3280 | −0.0294 | 0.2158 |
| −0.120 | 3.24×10¹⁹ | 1.8116 | −0.1026 | 0.1174 | 0.7085 | −0.0636 | 0.4661 |
| −0.100 | 6.98×10¹⁹ | 3.8841 | −0.2186 | 0.2529 | 1.5240 | −0.1367 | 1.0028 |

Between those rows, the 1.0×10¹⁷ holes per cm³ of a net doping of 10¹⁷ have this σ/τ, in the same unit:

```
    0.005617    -0.000320     0.000363
   -0.000320     0.002191    -0.000197
    0.000363    -0.000197     0.001441
```

Dividing by ne²/mₑ = 0.2818, also in that unit, gives 1/m in 1/mₑ:

```
    0.01993    -0.00113     0.00129
   -0.00113     0.00777    -0.00070
    0.00129    -0.00070     0.00511
```

Its principal masses are over 30 along [1 0 0], over 30 along (0.11, 0.97, −0.20) and over 30 along (−0.07, 0.21, 0.98). The conductivity mass of grains side by side is their harmonic mean, 91.4 mₑ, which says only that the band is flat and its carriers are localised. The Fermi level lies 0.270 eV from the edge, inside the gap, where one parabolic band of free electrons would hold 7.43×10¹⁴ per cm³. The density-of-states mass is therefore (1.00×10¹⁷/7.43×10¹⁴)^(2/3) = 26.3 mₑ.

With four different tenths of the k-points left out of the fit, though never the two at the edges, the conductivity mass is 92.62, 92.24, 91.62 and 91.83. Its largest change, 1.2 mₑ, is taken as the error from the sampling.

For electrons at 300 K, BoltzTraP2 returned these densities and conductivities, with σ/τ in 10¹⁶ S/(m s):

| Fermi level into the band (eV) | Electrons per cm³ | xx | xy | xz | yy | yz | zz |
| --- | --- | --- | --- | --- | --- | --- | --- |
| −0.200 | 1.38×10¹⁶ | 0.0324 | 0.0003 | −0.0020 | 0.0293 | −0.0017 | 0.0308 |
| −0.180 | 2.98×10¹⁶ | 0.0702 | 0.0006 | −0.0044 | 0.0635 | −0.0036 | 0.0668 |
| −0.160 | 6.46×10¹⁶ | 0.1521 | 0.0013 | −0.0095 | 0.1375 | −0.0079 | 0.1448 |
| −0.140 | 1.40×10¹⁷ | 0.3294 | 0.0028 | −0.0205 | 0.2979 | −0.0171 | 0.3136 |
| −0.120 | 3.03×10¹⁷ | 0.7126 | 0.0062 | −0.0443 | 0.6445 | −0.0370 | 0.6784 |
| −0.100 | 6.54×10¹⁷ | 1.5387 | 0.0133 | −0.0958 | 1.3915 | −0.0799 | 1.4647 |
| −0.080 | 1.41×10¹⁸ | 3.3074 | 0.0286 | −0.2061 | 2.9907 | −0.1716 | 3.1480 |
| −0.060 | 3.00×10¹⁸ | 7.0430 | 0.0609 | −0.4402 | 6.3671 | −0.3655 | 6.7021 |
| −0.040 | 6.28×10¹⁸ | 14.7209 | 0.1275 | −0.9251 | 13.3014 | −0.7637 | 14.0014 |
| −0.020 | 1.27×10¹⁹ | 29.7267 | 0.2584 | −1.8882 | 26.8349 | −1.5415 | 28.2456 |
| 0.000 | 2.45×10¹⁹ | 56.7640 | 0.4975 | −3.6730 | 51.1649 | −2.9432 | 53.8363 |
| +0.020 | 4.40×10¹⁹ | 100.4730 | 0.8964 | −6.6879 | 90.3791 | −5.2151 | 94.9900 |
| +0.040 | 7.29×10¹⁹ | 163.4120 | 1.5067 | −11.2945 | 146.6620 | −8.5144 | 153.7140 |

Between those rows, the 1.0×10¹⁷ electrons per cm³ of a net doping of 10¹⁷ have this σ/τ, in the same unit:

```
    0.2353     0.0020    -0.0146
    0.0020     0.2128    -0.0122
   -0.0146    -0.0122     0.2240
```

Dividing by ne²/mₑ = 0.2818, also in that unit, gives 1/m in 1/mₑ:

```
    0.835     0.007    -0.052
    0.007     0.755    -0.043
   -0.052    -0.043     0.795
```

Its principal masses are 1.1 along [2 1 −1], 1.3 along (0.61, −0.61, 0.51) and 1.4 along [0 1 1]. The conductivity mass of grains side by side is their harmonic mean, 1.26 mₑ. The Fermi level lies 0.149 eV from the edge, inside the gap, where one parabolic band of free electrons would hold 7.96×10¹⁶ per cm³. The density-of-states mass is therefore (1.00×10¹⁷/7.96×10¹⁶)^(2/3) = 1.16 mₑ.

With four different tenths of the k-points left out of the fit, though never the two at the edges, the conductivity mass is 1.259, 1.258, 1.258 and 1.256. Its largest change, 0.0022 mₑ, is taken as the error from the sampling. BoltzTraP2's four fits and sums, for both carriers, took 27 s on 4 CPUs (AMD EPYC).

Hotter carriers reach further from the edge, where a band is no longer a parabola and other valleys begin:

| Carriers | T (K) | Lightest | Middle | Heaviest | Conductivity mass | Density-of-states mass |
| --- | --- | --- | --- | --- | --- | --- |
| holes | 300 | over 30 | over 30 | over 30 | over 30 | 26.3 |
| holes | 600 | over 30 | over 30 | over 30 | over 30 | 19.2 |
| holes | 900 | over 30 | over 30 | over 30 | over 30 | 16.7 |
| electrons | 300 | 1.14 | 1.27 | 1.38 | 1.26 | 1.16 |
| electrons | 600 | 1.36 | 1.59 | 1.76 | 1.55 | 1.28 |
| electrons | 900 | 1.74 | 2.15 | 2.45 | 2.07 | 1.40 |

#### The undoped crystal

A band holds carriers as N = 2(m kT/2πħ²)^(3/2) levels at its edge would, with m the density-of-states mass above. Heat then excites nᵢ = √(N_c N_v) exp(−E_g/2kT) of each kind. The gap is 2.824 + 3.814 = 6.638 eV, with the correction from the dielectric-dependent hybrid of r²SCAN, and is kept at its value for atoms at rest. Hybrids differ in how much exact exchange they mix in, and so in the gap. In the calculation of this polymorph's optics, HSE06 widens it by 4.213 − 2.788 = 1.425 eV. That would multiply nᵢ at 300 K by exp((3.814 − 1.425) eV/2kT), which is about 1.2×10²⁰, and shows how uncertain nᵢ is.

| T (K) | N_c (per cm³) | N_v (per cm³) | E_g/2kT | nᵢ (per cm³) | Fermi level above the valence top (eV) |
| --- | --- | --- | --- | --- | --- |
| 300 | 3.15×10¹⁹ | 3.38×10²¹ | 128.38 | 5.73×10⁻³⁶ | 3.379 |
| 600 | 1.03×10²⁰ | 5.99×10²¹ | 64.19 | 1.04×10⁻⁷ | 3.424 |
| 900 | 2.16×10²⁰ | 8.90×10²¹ | 42.79 | 360 | 3.463 |

#### The Hall effect

With one kind of carrier alone, a Hall measurement gives n/r in place of the carriers' density n. With one time between collisions, the factor r is 1 for a single parabolic band, and departs from it where bands are warped or where light and heavy carriers conduct together. The sums were taken on a mesh of 75×55×55. For each carrier, S is the sum of v²(−∂f/∂E) along an axis, in 1/mₑ, and A is that of the slopes times the band's curvature in the plane of two axes, in 1/mₑ². For a field along axis 3, r₃ = A₁₂/(S₁S₂), and likewise for the others. None is given where the carriers would have to move along an axis with a mass over 3, since they would hop. A time that changes with energy would raise r. The fit and these sums took 37 s on 16 CPUs (AMD EPYC).

For electrons, axes 1, 2 and 3 lie along (−0.76, −0.25, 0.60), (−0.61, 0.61, −0.51) and [0 1 1].

| T (K) | Per cm³ | S₁ | S₂ | S₃ | A₂₃ | A₁₃ | A₁₂ | r₁ | r₂ | r₃ |
| --- | --- | --- | --- | --- | --- | --- | --- | --- | --- | --- |
| 300 | 10¹⁷ | 0.8788 | 0.7845 | 0.7220 | 0.5724 | 0.6401 | 0.6951 | 1.01 | 1.01 | 1.01 |
| 300 | 10¹⁹ | 0.8728 | 0.7776 | 0.7156 | 0.5624 | 0.6302 | 0.6844 | 1.01 | 1.01 | 1.01 |
| 300 | 10²⁰ | 0.8262 | 0.7254 | 0.6668 | 0.4901 | 0.5573 | 0.6055 | 1.01 | 1.01 | 1.01 |
| 600 | 10¹⁷ | 0.7270 | 0.6320 | 0.5722 | 0.3989 | 0.4553 | 0.4965 | 1.10 | 1.10 | 1.08 |
| 600 | 10¹⁹ | 0.7226 | 0.6275 | 0.5678 | 0.3938 | 0.4499 | 0.4906 | 1.11 | 1.10 | 1.08 |
| 600 | 10²⁰ | 0.6832 | 0.5887 | 0.5294 | 0.3512 | 0.4040 | 0.4414 | 1.13 | 1.12 | 1.10 |
| 900 | 10¹⁷ | 0.5565 | 0.4739 | 0.4177 | 0.2643 | 0.3047 | 0.3335 | 1.34 | 1.31 | 1.27 |
| 900 | 10¹⁹ | 0.5532 | 0.4708 | 0.4146 | 0.2614 | 0.3015 | 0.3301 | 1.34 | 1.32 | 1.28 |
| 900 | 10²⁰ | 0.5239 | 0.4433 | 0.3876 | 0.2369 | 0.2743 | 0.3006 | 1.38 | 1.36 | 1.30 |

### The polymorph's means

Each ordering counts by the share that it stands for at 300 K, among those that have the value.

| Ordering | Share | Holes' mass | Electrons' mass |
| --- | --- | --- | --- |
| F3-1 | 0.099 | 110 | 1.36 |
| F3-4 | 0.571 | 88.3 | 1.34 |
| F3-9 | 0.330 | 91.4 | 1.26 |
| Mean | 1.000 | none | 1.31 |

#### Limits

A mass's error bar is its largest change when a tenth of the k-points is left out of the fit. That covers the sampling alone, and not the functional or the model. No Boltzmann mobility of F3-1 is given for holes. The holes' conductivity mass is over 3 electron masses, so they would go only about an atomic spacing between collisions, and band transport doesn't describe them. No Boltzmann mobility of F3-1 is given for electrons. It would need the static permittivity and the elastic constants of this cell from DFT. Whether the crystal can be doped is a question for its defects.

## Thermoelectric transport

The bands are VASP's, in r²SCAN, with a Hubbard U where the polymorph has one.

### Thermoelectric transport in TaBi6SbF40 (F3)

The values are means over the orderings F3-1 (10%), F3-4 (57%) and F3-9 (33%), by the shares that they stand for at 300 K. Each is treated as a perfect crystal, so the scattering by disorder among them is left out. The bands, and any rates of scattering, are those of the calculation of the carriers.

### Ordering F3-1

#### From the bands alone

The Seebeck coefficient S is the mean entropy that a carrier takes with it, over its charge. It depends on how the time between collisions changes with energy, and not on its size, so with few carriers, all of one kind, the bands nearly settle it. Rigid bands are filled to each doping. Two simple models show how much it hangs on the scattering: one time for all carriers, and a rate in proportion to the density of states, as sound waves give. σ/τ is the conductivity for each second of that one time. A mean S is tr(σS)/tr σ, in which each direction counts by its conductivity, so off-diagonal terms can put it outside the three entries shown. The second model's rate can turn the sign of S, which is that model's doing and no prediction. Where heat excites about as many carriers as the doping gives, electrons and holes cancel in S, which then hangs on the gap and on the ratio of their times.

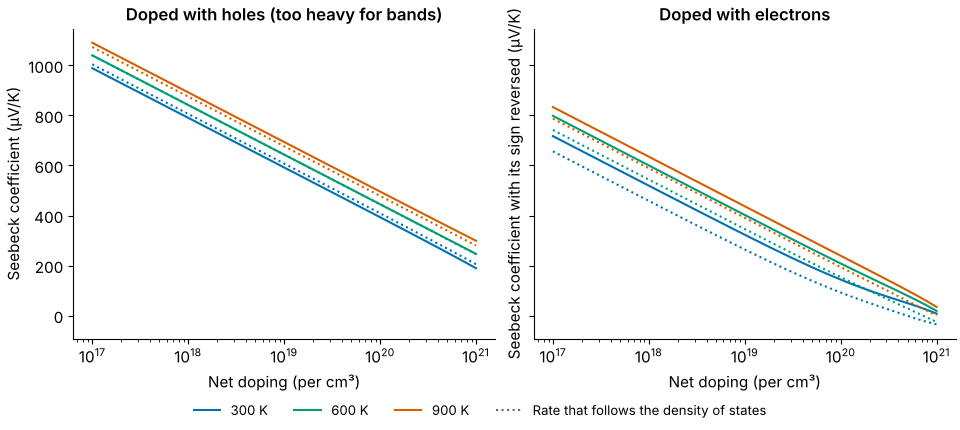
The Seebeck coefficient of ordering F3-1 of TaBi6SbF40 (F3) from its bands alone, for grains side by side. Solid lines give every carrier the same time between collisions, and dotted ones a rate of scattering in proportion to the density of states. Where the carriers are too heavy for bands, the values are only formal.

With holes, which are too heavy for band transport, so that these are formal values, BoltzTraP2's sums give the following, with S in μV/K:

| T (K) | Net doping per cm³ | Fermi level into the band (eV) | S xx | S yy | S zz | Mean S | Mean S in the second model | σ/τ (S/(m s)) |
| --- | --- | --- | --- | --- | --- | --- | --- | --- |
| 300 | 10¹⁷ | −0.267 | +987 | +1003 | +989 | +989 | +1005 | 2.55×10¹³ |
| 300 | 3×10¹⁷ | −0.239 | +892 | +909 | +894 | +894 | +910 | 7.66×10¹³ |
| 300 | 10¹⁸ | −0.208 | +788 | +805 | +790 | +791 | +806 | 2.55×10¹⁴ |
| 300 | 3×10¹⁸ | −0.179 | +694 | +710 | +696 | +696 | +711 | 7.66×10¹⁴ |
| 300 | 10¹⁹ | −0.148 | +590 | +606 | +592 | +592 | +608 | 2.55×10¹⁵ |
| 300 | 3×10¹⁹ | −0.120 | +495 | +512 | +497 | +497 | +513 | 7.64×10¹⁵ |
| 300 | 10²⁰ | −0.088 | +391 | +407 | +394 | +393 | +409 | 2.53×10¹⁶ |
| 300 | 3×10²⁰ | −0.059 | +294 | +312 | +299 | +297 | +313 | 7.46×10¹⁶ |
| 300 | 10²¹ | −0.025 | +184 | +204 | +197 | +189 | +205 | 2.32×10¹⁷ |
| 600 | 10¹⁷ | −0.566 | +1022 | +1055 | +1085 | +1040 | +1040 | 1.48×10¹³ |
| 600 | 3×10¹⁷ | −0.509 | +927 | +961 | +990 | +946 | +946 | 4.44×10¹³ |
| 600 | 10¹⁸ | −0.447 | +823 | +857 | +886 | +842 | +842 | 1.48×10¹⁴ |
| 600 | 3×10¹⁸ | −0.390 | +728 | +762 | +792 | +747 | +747 | 4.44×10¹⁴ |
| 600 | 10¹⁹ | −0.328 | +625 | +658 | +688 | +644 | +643 | 1.48×10¹⁵ |
| 600 | 3×10¹⁹ | −0.271 | +530 | +564 | +593 | +549 | +549 | 4.43×10¹⁵ |
| 600 | 10²⁰ | −0.209 | +426 | +460 | +490 | +445 | +445 | 1.47×10¹⁶ |
| 600 | 3×10²⁰ | −0.151 | +331 | +365 | +396 | +350 | +350 | 4.35×10¹⁶ |
| 600 | 10²¹ | −0.085 | +225 | +262 | +296 | +247 | +245 | 1.38×10¹⁷ |
| 900 | 10¹⁷ | −0.881 | +1066 | +1100 | +1142 | +1091 | +1074 | 1.07×10¹³ |
| 900 | 3×10¹⁷ | −0.796 | +971 | +1006 | +1048 | +996 | +979 | 3.21×10¹³ |
| 900 | 10¹⁸ | −0.702 | +867 | +902 | +944 | +892 | +875 | 1.07×10¹⁴ |
| 900 | 3×10¹⁸ | −0.617 | +773 | +807 | +849 | +798 | +781 | 3.21×10¹⁴ |
| 900 | 10¹⁹ | −0.524 | +669 | +704 | +745 | +694 | +677 | 1.07×10¹⁵ |
| 900 | 3×10¹⁹ | −0.439 | +574 | +609 | +651 | +599 | +582 | 3.20×10¹⁵ |
| 900 | 10²⁰ | −0.345 | +471 | +505 | +547 | +496 | +479 | 1.06×10¹⁶ |
| 900 | 3×10²⁰ | −0.259 | +376 | +411 | +453 | +401 | +384 | 3.16×10¹⁶ |
| 900 | 10²¹ | −0.162 | +273 | +308 | +351 | +299 | +280 | 1.02×10¹⁷ |

With four different tenths of the k-points left out of the fit, the mean S at 300 K and 10¹⁹ holes per cm³ is +592.1, +591.8, +591.9 and +592.0.

With electrons, BoltzTraP2's sums give the following, with S in μV/K:

| T (K) | Net doping per cm³ | Fermi level into the band (eV) | S xx | S yy | S zz | Mean S | Mean S in the second model | σ/τ (S/(m s)) |
| --- | --- | --- | --- | --- | --- | --- | --- | --- |
| 300 | 10¹⁷ | −0.152 | −721 | −711 | −718 | −717 | −657 | 2.07×10¹⁵ |
| 300 | 3×10¹⁷ | −0.123 | −626 | −616 | −624 | −623 | −562 | 6.21×10¹⁵ |
| 300 | 10¹⁸ | −0.092 | −522 | −513 | −520 | −519 | −459 | 2.07×10¹⁶ |
| 300 | 3×10¹⁸ | −0.063 | −428 | −419 | −426 | −425 | −365 | 6.19×10¹⁶ |
| 300 | 10¹⁹ | −0.030 | −326 | −316 | −324 | −323 | −264 | 2.05×10¹⁷ |
| 300 | 3×10¹⁹ | +0.003 | −237 | −226 | −234 | −233 | −177 | 6.05×10¹⁷ |
| 300 | 10²⁰ | +0.048 | −148 | −135 | −144 | −144 | −92 | 1.91×10¹⁸ |
| 300 | 3×10²⁰ | +0.110 | −86 | −62 | −75 | −77 | −27 | 4.88×10¹⁸ |
| 300 | 10²¹ | +0.208 | −32 | +29 | +11 | −7 | +36 | 8.99×10¹⁸ |
| 600 | 10¹⁷ | −0.367 | −810 | −783 | −795 | −799 | −742 | 1.54×10¹⁵ |
| 600 | 3×10¹⁷ | −0.310 | −716 | −688 | −701 | −704 | −647 | 4.63×10¹⁵ |
| 600 | 10¹⁸ | −0.248 | −612 | −584 | −597 | −600 | −544 | 1.54×10¹⁶ |
| 600 | 3×10¹⁸ | −0.191 | −517 | −490 | −502 | −506 | −449 | 4.62×10¹⁶ |
| 600 | 10¹⁹ | −0.128 | −414 | −386 | −399 | −402 | −346 | 1.53×10¹⁷ |
| 600 | 3×10¹⁹ | −0.068 | −321 | −292 | −305 | −309 | −253 | 4.52×10¹⁷ |
| 600 | 10²⁰ | +0.002 | −221 | −190 | −204 | −208 | −153 | 1.42×10¹⁸ |
| 600 | 3×10²⁰ | +0.079 | −136 | −98 | −113 | −120 | −67 | 3.63×10¹⁸ |
| 600 | 10²¹ | +0.194 | −38 | +15 | −3 | −18 | +26 | 6.94×10¹⁸ |
| 900 | 10¹⁷ | −0.609 | −846 | −815 | −829 | −834 | −787 | 1.10×10¹⁵ |
| 900 | 3×10¹⁷ | −0.523 | −752 | −721 | −734 | −739 | −693 | 3.29×10¹⁵ |
| 900 | 10¹⁸ | −0.430 | −648 | −617 | −630 | −635 | −589 | 1.10×10¹⁶ |
| 900 | 3×10¹⁸ | −0.345 | −553 | −522 | −535 | −541 | −494 | 3.28×10¹⁶ |
| 900 | 10¹⁹ | −0.251 | −450 | −419 | −432 | −437 | −391 | 1.09×10¹⁷ |
| 900 | 3×10¹⁹ | −0.164 | −355 | −324 | −337 | −342 | −296 | 3.22×10¹⁷ |
| 900 | 10²⁰ | −0.065 | −252 | −220 | −233 | −239 | −194 | 1.02×10¹⁸ |
| 900 | 3×10²⁰ | +0.036 | −159 | −123 | −138 | −145 | −101 | 2.66×10¹⁸ |
| 900 | 10²¹ | +0.177 | −47 | −7 | −26 | −34 | 0 | 5.42×10¹⁸ |

With four different tenths of the k-points left out of the fit, the mean S at 300 K and 10¹⁹ electrons per cm³ is −323.0, −323.2, −322.4 and −323.2.

### Ordering F3-4

#### From the bands alone

The Seebeck coefficient S is the mean entropy that a carrier takes with it, over its charge. It depends on how the time between collisions changes with energy, and not on its size, so with few carriers, all of one kind, the bands nearly settle it. Rigid bands are filled to each doping. Two simple models show how much it hangs on the scattering: one time for all carriers, and a rate in proportion to the density of states, as sound waves give. σ/τ is the conductivity for each second of that one time. A mean S is tr(σS)/tr σ, in which each direction counts by its conductivity, so off-diagonal terms can put it outside the three entries shown. The second model's rate can turn the sign of S, which is that model's doing and no prediction. Where heat excites about as many carriers as the doping gives, electrons and holes cancel in S, which then hangs on the gap and on the ratio of their times.

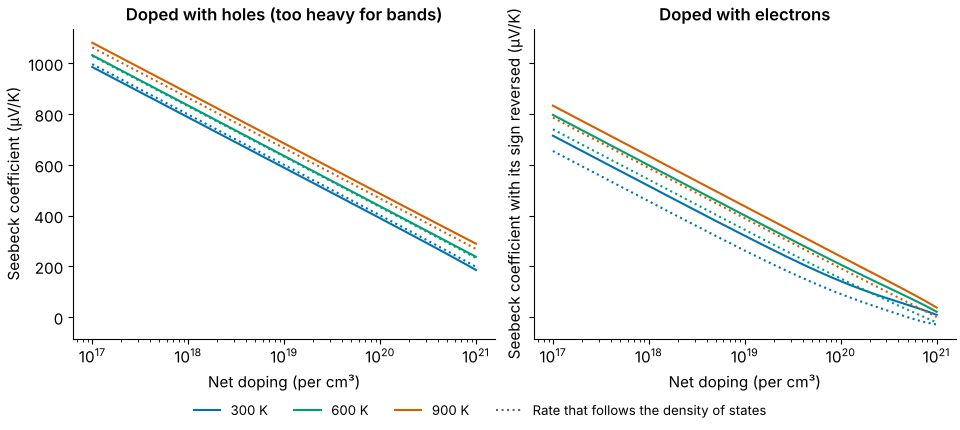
The Seebeck coefficient of ordering F3-4 of TaBi6SbF40 (F3) from its bands alone, for grains side by side. Solid lines give every carrier the same time between collisions, and dotted ones a rate of scattering in proportion to the density of states. Where the carriers are too heavy for bands, the values are only formal.

With holes, which are too heavy for band transport, so that these are formal values, BoltzTraP2's sums give the following, with S in μV/K:

| T (K) | Net doping per cm³ | Fermi level into the band (eV) | S xx | S yy | S zz | Mean S | Mean S in the second model | σ/τ (S/(m s)) |
| --- | --- | --- | --- | --- | --- | --- | --- | --- |
| 300 | 10¹⁷ | −0.265 | +974 | +1022 | +1011 | +986 | +997 | 3.19×10¹³ |
| 300 | 3×10¹⁷ | −0.237 | +879 | +927 | +917 | +891 | +902 | 9.57×10¹³ |
| 300 | 10¹⁸ | −0.205 | +776 | +823 | +813 | +787 | +799 | 3.19×10¹⁴ |
| 300 | 3×10¹⁸ | −0.177 | +681 | +729 | +718 | +693 | +704 | 9.57×10¹⁴ |
| 300 | 10¹⁹ | −0.146 | +577 | +625 | +614 | +589 | +600 | 3.19×10¹⁵ |
| 300 | 3×10¹⁹ | −0.117 | +482 | +530 | +520 | +494 | +505 | 9.55×10¹⁵ |
| 300 | 10²⁰ | −0.086 | +378 | +426 | +416 | +390 | +401 | 3.16×10¹⁶ |
| 300 | 3×10²⁰ | −0.056 | +282 | +330 | +321 | +294 | +306 | 9.30×10¹⁶ |
| 300 | 10²¹ | −0.022 | +172 | +221 | +217 | +186 | +198 | 2.89×10¹⁷ |
| 600 | 10¹⁷ | −0.563 | +1012 | +1059 | +1101 | +1032 | +1029 | 1.79×10¹³ |
| 600 | 3×10¹⁷ | −0.506 | +917 | +964 | +1007 | +938 | +935 | 5.38×10¹³ |
| 600 | 10¹⁸ | −0.444 | +814 | +861 | +903 | +834 | +831 | 1.79×10¹⁴ |
| 600 | 3×10¹⁸ | −0.387 | +719 | +766 | +808 | +739 | +736 | 5.38×10¹⁴ |
| 600 | 10¹⁹ | −0.325 | +615 | +662 | +704 | +635 | +632 | 1.79×10¹⁵ |
| 600 | 3×10¹⁹ | −0.268 | +520 | +567 | +610 | +541 | +538 | 5.37×10¹⁵ |
| 600 | 10²⁰ | −0.205 | +416 | +464 | +506 | +437 | +434 | 1.78×10¹⁶ |
| 600 | 3×10²⁰ | −0.148 | +321 | +369 | +412 | +342 | +338 | 5.26×10¹⁶ |
| 600 | 10²¹ | −0.082 | +216 | +264 | +311 | +238 | +233 | 1.66×10¹⁷ |
| 900 | 10¹⁷ | −0.877 | +1054 | +1100 | +1165 | +1081 | +1063 | 1.25×10¹³ |
| 900 | 3×10¹⁷ | −0.792 | +959 | +1005 | +1071 | +987 | +968 | 3.76×10¹³ |
| 900 | 10¹⁸ | −0.699 | +855 | +901 | +967 | +883 | +864 | 1.25×10¹⁴ |
| 900 | 3×10¹⁸ | −0.614 | +761 | +806 | +872 | +788 | +770 | 3.75×10¹⁴ |
| 900 | 10¹⁹ | −0.520 | +657 | +703 | +769 | +685 | +666 | 1.25×10¹⁵ |
| 900 | 3×10¹⁹ | −0.435 | +562 | +608 | +674 | +590 | +571 | 3.75×10¹⁵ |
| 900 | 10²⁰ | −0.341 | +459 | +504 | +570 | +486 | +467 | 1.25×10¹⁶ |
| 900 | 3×10²⁰ | −0.255 | +364 | +410 | +476 | +392 | +373 | 3.70×10¹⁶ |
| 900 | 10²¹ | −0.158 | +261 | +307 | +374 | +289 | +269 | 1.19×10¹⁷ |

With four different tenths of the k-points left out of the fit, the mean S at 300 K and 10¹⁹ holes per cm³ is +588.5, +588.6, +588.5 and +588.4.

With electrons, BoltzTraP2's sums give the following, with S in μV/K:

| T (K) | Net doping per cm³ | Fermi level into the band (eV) | S xx | S yy | S zz | Mean S | Mean S in the second model | σ/τ (S/(m s)) |
| --- | --- | --- | --- | --- | --- | --- | --- | --- |
| 300 | 10¹⁷ | −0.151 | −719 | −709 | −715 | −715 | −655 | 2.11×10¹⁵ |
| 300 | 3×10¹⁷ | −0.123 | −625 | −614 | −621 | −620 | −560 | 6.32×10¹⁵ |
| 300 | 10¹⁸ | −0.091 | −521 | −510 | −517 | −517 | −457 | 2.11×10¹⁶ |
| 300 | 3×10¹⁸ | −0.062 | −427 | −416 | −423 | −423 | −363 | 6.31×10¹⁶ |
| 300 | 10¹⁹ | −0.030 | −325 | −314 | −321 | −321 | −262 | 2.09×10¹⁷ |
| 300 | 3×10¹⁹ | +0.004 | −236 | −224 | −231 | −231 | −175 | 6.16×10¹⁷ |
| 300 | 10²⁰ | +0.050 | −148 | −133 | −142 | −142 | −91 | 1.94×10¹⁸ |
| 300 | 3×10²⁰ | +0.113 | −87 | −60 | −72 | −75 | −27 | 4.99×10¹⁸ |
| 300 | 10²¹ | +0.215 | −37 | +29 | +17 | −9 | +29 | 9.27×10¹⁸ |
| 600 | 10¹⁷ | −0.365 | −812 | −780 | −792 | −797 | −740 | 1.61×10¹⁵ |
| 600 | 3×10¹⁷ | −0.308 | −718 | −685 | −697 | −702 | −646 | 4.82×10¹⁵ |
| 600 | 10¹⁸ | −0.246 | −614 | −582 | −593 | −599 | −542 | 1.61×10¹⁶ |
| 600 | 3×10¹⁸ | −0.188 | −519 | −487 | −499 | −504 | −448 | 4.81×10¹⁶ |
| 600 | 10¹⁹ | −0.125 | −416 | −384 | −395 | −401 | −344 | 1.59×10¹⁷ |
| 600 | 3×10¹⁹ | −0.066 | −323 | −290 | −301 | −307 | −251 | 4.71×10¹⁷ |
| 600 | 10²⁰ | +0.005 | −224 | −188 | −200 | −207 | −152 | 1.48×10¹⁸ |
| 600 | 3×10²⁰ | +0.083 | −140 | −96 | −109 | −119 | −67 | 3.80×10¹⁸ |
| 600 | 10²¹ | +0.201 | −46 | +16 | +1 | −21 | +21 | 7.37×10¹⁸ |
| 900 | 10¹⁷ | −0.605 | −851 | −813 | −825 | −833 | −786 | 1.16×10¹⁵ |
| 900 | 3×10¹⁷ | −0.520 | −756 | −719 | −731 | −739 | −691 | 3.47×10¹⁵ |
| 900 | 10¹⁸ | −0.427 | −652 | −615 | −627 | −635 | −588 | 1.15×10¹⁶ |
| 900 | 3×10¹⁸ | −0.341 | −558 | −520 | −532 | −540 | −493 | 3.46×10¹⁶ |
| 900 | 10¹⁹ | −0.247 | −454 | −416 | −428 | −437 | −390 | 1.15×10¹⁷ |
| 900 | 3×10¹⁹ | −0.160 | −360 | −322 | −334 | −342 | −295 | 3.39×10¹⁷ |
| 900 | 10²⁰ | −0.061 | −257 | −218 | −230 | −239 | −193 | 1.08×10¹⁸ |
| 900 | 3×10²⁰ | +0.040 | −164 | −121 | −135 | −145 | −101 | 2.81×10¹⁸ |
| 900 | 10²¹ | +0.182 | −56 | −6 | −24 | −38 | 0 | 5.81×10¹⁸ |

With four different tenths of the k-points left out of the fit, the mean S at 300 K and 10¹⁹ electrons per cm³ is −320.8, −320.7, −320.7 and −321.1.

### Ordering F3-9

#### From the bands alone

The Seebeck coefficient S is the mean entropy that a carrier takes with it, over its charge. It depends on how the time between collisions changes with energy, and not on its size, so with few carriers, all of one kind, the bands nearly settle it. Rigid bands are filled to each doping. Two simple models show how much it hangs on the scattering: one time for all carriers, and a rate in proportion to the density of states, as sound waves give. σ/τ is the conductivity for each second of that one time. A mean S is tr(σS)/tr σ, in which each direction counts by its conductivity, so off-diagonal terms can put it outside the three entries shown. The second model's rate can turn the sign of S, which is that model's doing and no prediction. Where heat excites about as many carriers as the doping gives, electrons and holes cancel in S, which then hangs on the gap and on the ratio of their times.

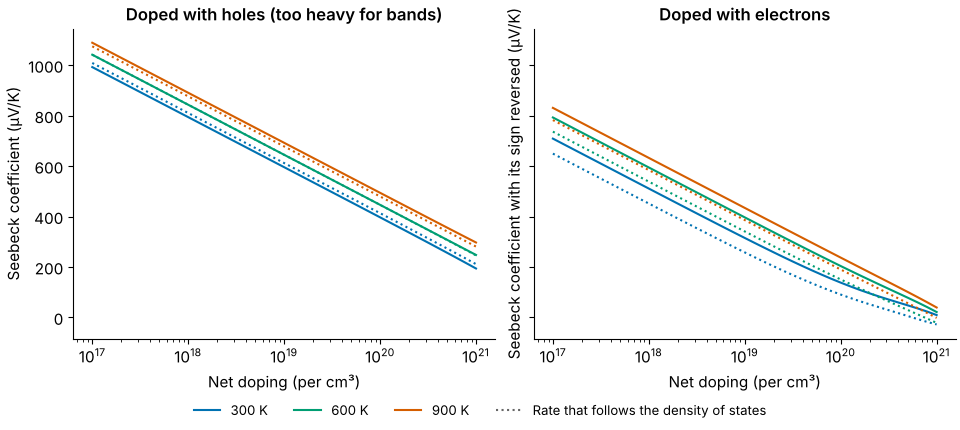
The Seebeck coefficient of ordering F3-9 of TaBi6SbF40 (F3) from its bands alone, for grains side by side. Solid lines give every carrier the same time between collisions, and dotted ones a rate of scattering in proportion to the density of states. Where the carriers are too heavy for bands, the values are only formal.

With holes, which are too heavy for band transport, so that these are formal values, BoltzTraP2's sums give the following, with S in μV/K:

| T (K) | Net doping per cm³ | Fermi level into the band (eV) | S xx | S yy | S zz | Mean S | Mean S in the second model | σ/τ (S/(m s)) |
| --- | --- | --- | --- | --- | --- | --- | --- | --- |
| 300 | 10¹⁷ | −0.270 | +971 | +1020 | +1034 | +993 | +1009 | 3.08×10¹³ |
| 300 | 3×10¹⁷ | −0.241 | +876 | +926 | +939 | +898 | +914 | 9.25×10¹³ |
| 300 | 10¹⁸ | −0.210 | +773 | +822 | +835 | +794 | +811 | 3.08×10¹⁴ |
| 300 | 3×10¹⁸ | −0.182 | +678 | +727 | +741 | +699 | +716 | 9.25×10¹⁴ |
| 300 | 10¹⁹ | −0.150 | +574 | +623 | +637 | +596 | +612 | 3.08×10¹⁵ |
| 300 | 3×10¹⁹ | −0.122 | +479 | +529 | +542 | +501 | +517 | 9.22×10¹⁵ |
| 300 | 10²⁰ | −0.091 | +375 | +425 | +438 | +397 | +413 | 3.05×10¹⁶ |
| 300 | 3×10²⁰ | −0.061 | +278 | +329 | +344 | +301 | +318 | 8.99×10¹⁶ |
| 300 | 10²¹ | −0.027 | +168 | +222 | +239 | +194 | +211 | 2.80×10¹⁷ |
| 600 | 10¹⁷ | −0.569 | +1011 | +1066 | +1078 | +1042 | +1042 | 1.81×10¹³ |
| 600 | 3×10¹⁷ | −0.512 | +917 | +971 | +983 | +947 | +947 | 5.43×10¹³ |
| 600 | 10¹⁸ | −0.450 | +813 | +867 | +879 | +843 | +843 | 1.81×10¹⁴ |
| 600 | 3×10¹⁸ | −0.393 | +718 | +772 | +785 | +749 | +749 | 5.43×10¹⁴ |
| 600 | 10¹⁹ | −0.331 | +614 | +669 | +681 | +645 | +645 | 1.81×10¹⁵ |
| 600 | 3×10¹⁹ | −0.274 | +520 | +574 | +586 | +550 | +550 | 5.42×10¹⁵ |
| 600 | 10²⁰ | −0.211 | +416 | +470 | +482 | +446 | +446 | 1.80×10¹⁶ |
| 600 | 3×10²⁰ | −0.153 | +321 | +375 | +388 | +352 | +351 | 5.32×10¹⁶ |
| 600 | 10²¹ | −0.088 | +215 | +271 | +283 | +248 | +246 | 1.69×10¹⁷ |
| 900 | 10¹⁷ | −0.884 | +1060 | +1108 | +1116 | +1089 | +1075 | 1.30×10¹³ |
| 900 | 3×10¹⁷ | −0.799 | +966 | +1013 | +1021 | +994 | +980 | 3.90×10¹³ |
| 900 | 10¹⁸ | −0.705 | +862 | +909 | +917 | +891 | +876 | 1.30×10¹⁴ |
| 900 | 3×10¹⁸ | −0.620 | +767 | +815 | +823 | +796 | +782 | 3.90×10¹⁴ |
| 900 | 10¹⁹ | −0.527 | +664 | +711 | +719 | +692 | +678 | 1.30×10¹⁵ |
| 900 | 3×10¹⁹ | −0.441 | +569 | +616 | +624 | +598 | +583 | 3.89×10¹⁵ |
| 900 | 10²⁰ | −0.348 | +465 | +513 | +520 | +494 | +480 | 1.29×10¹⁶ |
| 900 | 3×10²⁰ | −0.262 | +371 | +418 | +426 | +400 | +385 | 3.85×10¹⁶ |
| 900 | 10²¹ | −0.165 | +268 | +315 | +322 | +297 | +281 | 1.24×10¹⁷ |

With four different tenths of the k-points left out of the fit, the mean S at 300 K and 10¹⁹ holes per cm³ is +596.1, +595.3, +595.4 and +595.1.

With electrons, BoltzTraP2's sums give the following, with S in μV/K:

| T (K) | Net doping per cm³ | Fermi level into the band (eV) | S xx | S yy | S zz | Mean S | Mean S in the second model | σ/τ (S/(m s)) |
| --- | --- | --- | --- | --- | --- | --- | --- | --- |
| 300 | 10¹⁷ | −0.149 | −711 | −709 | −707 | −709 | −649 | 2.24×10¹⁵ |
| 300 | 3×10¹⁷ | −0.120 | −616 | −614 | −612 | −614 | −555 | 6.72×10¹⁵ |
| 300 | 10¹⁸ | −0.089 | −513 | −511 | −509 | −511 | −451 | 2.24×10¹⁶ |
| 300 | 3×10¹⁸ | −0.060 | −419 | −417 | −415 | −417 | −358 | 6.71×10¹⁶ |
| 300 | 10¹⁹ | −0.027 | −317 | −315 | −313 | −315 | −258 | 2.22×10¹⁷ |
| 300 | 3×10¹⁹ | +0.007 | −228 | −226 | −223 | −226 | −172 | 6.56×10¹⁷ |
| 300 | 10²⁰ | +0.055 | −141 | −139 | −134 | −138 | −91 | 2.08×10¹⁸ |
| 300 | 3×10²⁰ | +0.122 | −80 | −75 | −64 | −73 | −31 | 5.50×10¹⁸ |
| 300 | 10²¹ | +0.236 | −33 | +3 | +20 | −9 | +28 | 1.08×10¹⁹ |
| 600 | 10¹⁷ | −0.359 | −803 | −792 | −782 | −793 | −737 | 1.81×10¹⁵ |
| 600 | 3×10¹⁷ | −0.302 | −708 | −697 | −687 | −698 | −642 | 5.44×10¹⁵ |
| 600 | 10¹⁸ | −0.239 | −605 | −593 | −583 | −594 | −538 | 1.81×10¹⁶ |
| 600 | 3×10¹⁸ | −0.182 | −510 | −499 | −489 | −500 | −444 | 5.43×10¹⁶ |
| 600 | 10¹⁹ | −0.119 | −407 | −396 | −385 | −397 | −341 | 1.80×10¹⁷ |
| 600 | 3×10¹⁹ | −0.059 | −314 | −302 | −292 | −303 | −248 | 5.33×10¹⁷ |
| 600 | 10²⁰ | +0.013 | −216 | −202 | −190 | −204 | −150 | 1.69×10¹⁸ |
| 600 | 3×10²⁰ | +0.095 | −133 | −114 | −100 | −117 | −67 | 4.41×10¹⁸ |
| 600 | 10²¹ | +0.221 | −44 | −9 | +7 | −21 | +22 | 8.74×10¹⁸ |
| 900 | 10¹⁷ | −0.595 | −845 | −828 | −816 | −831 | −782 | 1.36×10¹⁵ |
| 900 | 3×10¹⁷ | −0.510 | −750 | −733 | −721 | −736 | −688 | 4.08×10¹⁵ |
| 900 | 10¹⁸ | −0.417 | −646 | −629 | −618 | −632 | −584 | 1.36×10¹⁶ |
| 900 | 3×10¹⁸ | −0.331 | −552 | −535 | −523 | −538 | −489 | 4.07×10¹⁶ |
| 900 | 10¹⁹ | −0.237 | −448 | −431 | −419 | −434 | −386 | 1.35×10¹⁷ |
| 900 | 3×10¹⁹ | −0.150 | −354 | −337 | −325 | −340 | −292 | 4.00×10¹⁷ |
| 900 | 10²⁰ | −0.050 | −252 | −233 | −221 | −237 | −190 | 1.27×10¹⁸ |
| 900 | 3×10²⁰ | +0.054 | −160 | −139 | −126 | −144 | −99 | 3.34×10¹⁸ |
| 900 | 10²¹ | +0.200 | −56 | −31 | −16 | −39 | +2 | 6.98×10¹⁸ |

With four different tenths of the k-points left out of the fit, the mean S at 300 K and 10¹⁹ electrons per cm³ is −315.2, −315.0, −315.1 and −315.7.

#### Limits

The error bar on a Seebeck coefficient from the bands alone is its largest change when a tenth of the k-points is left out of the fit. That covers the sampling alone, and not the functional or the model. No power factor of F3-1 is given for holes. The holes' conductivity mass is over 3 electron masses, so they would go only about an atomic spacing between collisions, and band transport doesn't describe them. No power factor of F3-1 is given for electrons. It would need the static permittivity and the elastic constants of this cell from DFT. The holes are so heavy that they may hop, and the Seebeck coefficient of a band then doesn't apply. The bands are taken as rigid, and as they are at 0 K. Whether the crystal can be doped so far, or survives these temperatures, isn't decided here.
